# Simulated properties of MoXeO3, polymorph S227 (part 1 of 2)

The nominal charges in MoXeO3 are Mo +4, Xe +2 and O -2. A structure search gave the polymorphs and their orderings their names. “The learned potential” is the interatomic potential of that search. PET-MAD and PET-OMat are open learned potentials, and are named wherever they're used. Our DFT code, like VASP, is a plane-wave DFT code. These logs supplement a report on the compound, whose other calculations supply the inputs that aren't derived here.

S227, an ordered state, as relaxed in r²SCAN+rVV10 with no U, in fractional coordinates:
P21/c; a 16.425, b 6.826, c 7.908, α 90.0, β 95.9, γ 90.0
Mo 4e 0.085 0.757 0.224
Mo 4e 0.841 0.755 0.175
Xe 4e 0.547 0.741 0.882
Xe 4e 0.309 0.767 0.074
O 4e 0.862 0.477 0.188
O 4e 0.138 0.979 0.749
O 4e 0.739 0.751 0.175
O 4e 0.911 0.203 0.989
O 4e 0.144 0.216 0.039
O 4e 0.019 0.251 0.759
Mo has 4 O at 1.67–1.93 Å.
By those neighbours, the Mo polyhedra share corners with one another and form chains; no two Xe share an anion. All the bonds between cations and anions together form isolated groups and chains.

A calculation below may use another cell or other axes, or relax the structure again.

## Magnetism of MoXeO3, polymorph S227

The report has this polymorph's magnetic study, which fixed its Hubbard U as follows.

Our DFT code, linear response in r²SCAN+U, polymorph S227, in a first state, with U in = Mo 4.0 eV, cell repeated 1×1×1
Crystal: 40 atoms, lattice volume = 881.847 Å³
Mo (atom 24 and its equivalents): n₀ = 3.8587, χ₀ = -0.4642 eV⁻¹, χ = -0.1746 eV⁻¹, U = 3.573 eV
Mo (atom 26 and its equivalents): n₀ = 3.8459, χ₀ = -0.4775 eV⁻¹, χ = -0.1702 eV⁻¹, U = 3.781 eV

U by element, polymorph S227. The U used comes from the state before the last search, as the mean over that element's sites, and the last column is how far it moves when recalculated in that search's lowest state
element  U used (eV)  from             change (eV)
Mo       3.68         linear response  no usable value

## Elastic constants of MoXeO3, polymorph S227

The elastic tensor says how hard the crystal is to deform in each way, and so whether it is mechanically stable, how stiff a polycrystal or a film of it would be, and how fast sound travels in it. It is found here by straining the cell a little, relaxing the atoms and reading the stress.

### The set-up

The calculations are in VASP, with the projector augmented-wave method, plane waves up to 600 eV and r²SCAN+rVV10. The cell has 40 atoms, and its k-mesh is 3×3×2, centred on Γ. There is no spin polarisation or spin–orbit coupling. Every distorted cell keeps that mesh and the same Fourier grids, of which the finer is 100×120×240, so that the errors of the grids cancel between cells. VASP calculates one fixed geometry at a time, which is called a point, and a quasi-Newton optimiser outside it moves the atoms between points, with a first guess at the curvatures that it corrects as it goes. The first point of a run starts from rough orbitals in PBE.

These settings move the minimum a little, so the cell was relaxed again, from where an earlier relaxation had ended, and then the atoms alone. The points' volumes were 881.85, 864.31, 880.80, 880.80, 880.80, 880.80, 880.80, 880.80 and 880.80 Å³. The second is a deliberate change, which tests the stress against the energy. A soft crystal's stress depends strongly on where its atoms sit, so the limit on forces is 3 meV/Å, or 6 after eight points. VASP's input for the last of these points was:

```
ENCUT = 600
PREC = Normal
LASPH = True
GGA_COMPAT = False
LMAXMIX = 6
LREAL = False
ISIF = 2
ALGO = Normal
EDIFF = 2e-06
NELM = 100
NELMIN = 14
NBANDS = 196
ISMEAR = 0
SIGMA = 0.03
NGXF = 100
NGYF = 120
NGZF = 240
NGX = 48
NGY = 50
NGZ = 108
AMIX = 0.4
AMIX_MAG = 0.6
BMIX_MAG = 0.3
AMIN = 0.1
METAGGA = R2SCAN
LUSE_VDW = True
IVDW_NL = 2
BPARAM = 11.95
CPARAM = 0.0093
```

At the first point the electrons settled in these cycles, whose columns are the step, the energy in eV, its change, the change of the band energy, the number of evaluations, and the residuals of the orbitals and of the density:

```
DAV:   1    -0.605946231931E+03   -0.60595E+03   -0.10614E+01  5220   0.175E+01    0.826E+00
DAV:   2    -0.604946130334E+03    0.10001E+01   -0.75913E+00  5480   0.206E+01    0.622E+00
DAV:   3    -0.604435299049E+03    0.51083E+00   -0.11281E+00  5220   0.750E+00    0.133E+00
DAV:   4    -0.604445491521E+03   -0.10192E-01   -0.21337E-01  4656   0.193E+00    0.681E-01
DAV:   5    -0.604445205461E+03    0.28606E-03   -0.18939E-02  4824   0.789E-01    0.296E-01
DAV:   6    -0.604445145002E+03    0.60459E-04   -0.31712E-03  4832   0.332E-01    0.139E-01
DAV:   7    -0.604445003779E+03    0.14122E-03   -0.94114E-04  4848   0.162E-01    0.592E-02
DAV:   8    -0.604444976209E+03    0.27570E-04   -0.16177E-04  4944   0.678E-02    0.388E-02
DAV:   9    -0.604444963112E+03    0.13097E-04   -0.47953E-05  4248   0.322E-02    0.237E-02
DAV:  10    -0.604444948624E+03    0.14488E-04   -0.25374E-05  4336   0.256E-02    0.459E-03
DAV:  11    -0.604444947485E+03    0.11389E-05   -0.16886E-05  3032   0.131E-02
```

For each point the next listing has VASP's last cycle, its energy in eV and its stress, and then the largest force. The stress is in kbar, in the order xx, yy, zz, xy, yz, zx, and is positive in compression. Below, stresses are multiplied by −0.1, to be in GPa and positive in tension, and are put in the order xx, yy, zz, yz, xz, xy.

```
point 1
DAV:  11    -0.604444947485E+03    0.11389E-05   -0.16886E-05  3032   0.131E-02
   1 F= -.60444495E+03 E0= -.60444495E+03  d E =-.454007E-18
  in kB      -2.11748    -1.86889    -2.61333     0.00000     0.00000     0.06089
  largest force 30.2 meV/Å
point 2
DAV:  13    -0.604431195439E+03    0.15862E-05   -0.25266E-06  2064   0.751E-03
   1 F= -.60443120E+03 E0= -.60443120E+03  d E =-.577475E-13
  in kB       0.45225     0.53253    -0.20553     0.00000     0.00000     0.20615
  largest force 35.6 meV/Å
point 3
DAV:  11    -0.604446104587E+03   -0.11796E-05   -0.45806E-06  2656   0.130E-02
   1 F= -.60444610E+03 E0= -.60444610E+03  d E =-.140680E-12
  in kB      -1.92186    -2.09164    -2.30460     0.00000     0.00000     0.04709
  largest force 13.9 meV/Å
point 4
DAV:   5    -0.604446106391E+03   -0.86991E-07   -0.71408E-07  1840   0.546E-03
   1 F= -.60444611E+03 E0= -.60444611E+03  d E =-.147466E-11
  in kB      -1.97066    -2.10778    -2.32114    -0.00000     0.00000     0.04203
  largest force 14.0 meV/Å
point 5
DAV:   7    -0.604446283995E+03   -0.92486E-06   -0.33996E-06  2432   0.954E-03
   1 F= -.60444628E+03 E0= -.60444628E+03  d E =-.562839E-52
  in kB      -1.88612    -1.99901    -1.80018     0.00000     0.00000    -0.00343
  largest force 5.1 meV/Å
point 6
DAV:   7    -0.604446348351E+03    0.43717E-06   -0.16381E-06  1820   0.686E-03
   1 F= -.60444635E+03 E0= -.60444635E+03  d E =-.513370E-50
  in kB      -1.91238    -1.98568    -1.86084     0.00000     0.00000     0.01546
  largest force 2.4 meV/Å
point 7
DAV:   7    -0.604446153641E+03    0.83442E-06   -0.12803E-05  2952   0.140E-02
   1 F= -.60444615E+03 E0= -.60444615E+03  d E =-.136273E-47
  in kB      -1.94127    -2.10294    -2.38911    -0.00000     0.00000     0.09504
  largest force 8.0 meV/Å
point 8
DAV:  14    -0.604446379939E+03   -0.45329E-08   -0.37527E-08  1652   0.111E-03
   1 F= -.60444638E+03 E0= -.60444638E+03  d E =-.116081E-45
  in kB      -1.91545    -2.05044    -2.07735     0.00000     0.00000     0.00350
  largest force 2.7 meV/Å
point 9
DAV:  14    -0.604446379936E+03   -0.18699E-08   -0.52230E-10  1652   0.116E-04
   1 F= -.60444638E+03 E0= -.60444638E+03  d E =-.807500E-45
  in kB      -1.91532    -2.05071    -2.07746     0.00000     0.00000     0.00351
  largest force 2.3 meV/Å
```

The last point's cell, and its atoms' positions in Å and forces in eV/Å, follow. The atoms are in the order 24 O, 8 Mo and 8 Xe.

```
  volume of cell :      880.80
      direct lattice vectors                 reciprocal lattice vectors
    -0.000000000  6.827947566 -0.000000000    -0.000000000  0.146456895  0.000000000
    -0.816119169 -0.000000000  7.850621617    -0.000028189  0.000000000  0.127375518
    16.431358057  0.000000000  0.003636359     0.060857842  0.000000000  0.006326537

 POSITION                                       TOTAL-FORCE (eV/Angst)
 -----------------------------------------------------------------------------------
     14.01930      3.25661      1.47528         0.000035     -0.000027     -0.000107
      1.66492      6.68331      5.86608        -0.000405      0.000015      0.000300
     12.00668      5.12476      1.37985        -0.000321      0.000400     -0.000081
      3.60856      1.70319      6.47441         0.000321     -0.000400      0.000081
     14.16273      1.38094      7.77373         0.000868      0.000165     -0.001828
      1.45251      5.44701      0.08052        -0.000868     -0.000165      0.001828
      1.59594      3.57134      6.37897        -0.000035      0.000027      0.000107
     13.95032      0.14464      1.98818         0.000405     -0.000015     -0.000300
      2.33815      1.46782      0.30279         0.000221      0.000334      0.000003
     13.27709      5.36012      7.55147        -0.000221     -0.000334     -0.000003
     -0.30446      1.71342      5.96342         0.000445      0.000384     -0.000365
     15.91969      5.11453      1.89083        -0.000445     -0.000384      0.000365
     13.54226      3.26933      5.91349         0.000405      0.000015     -0.000300
      2.00400      6.67058      2.45366        -0.000035     -0.000027      0.000107
     11.59862      5.11717      5.30516        -0.000321     -0.000400     -0.000081
      4.01662      1.71078      2.54910         0.000321      0.000400      0.000081
     14.57079      2.03303      3.84842         0.000868     -0.000165     -0.001828
      1.04445      4.79492      4.00583        -0.000868      0.000165      0.001828
      2.07298      3.55862      1.94077        -0.000405     -0.000015      0.000300
     13.61124      0.15736      5.40060         0.000035      0.000027     -0.000107
      1.93009      1.94615      4.22810         0.000221     -0.000334      0.000003
     13.68515      4.88180      3.62616        -0.000221      0.000334     -0.000003
      0.10360      1.70055      2.03811         0.000445     -0.000384     -0.000365
     15.51163      5.12740      5.81615        -0.000445      0.000384      0.000365
      1.21614      5.16937      1.76061         0.000659      0.000530     -0.002158
     14.39910      1.65858      6.09365        -0.000659     -0.000530      0.002158
     13.67961      5.15898      1.38474         0.001399      0.000217      0.000322
      1.93563      1.66897      6.46952        -0.001399     -0.000217     -0.000322
      0.80808      5.07255      5.68592         0.000659     -0.000530     -0.002158
     14.80716      1.75539      2.16834        -0.000659      0.000530      0.002158
     13.27155      5.08294      5.31005         0.001399     -0.000217      0.000322
      2.34369      1.74501      2.54421        -0.001399      0.000217     -0.000322
      8.26397      5.04775      6.92583         0.000190     -0.000881     -0.000107
      7.35127      1.78020      0.92842        -0.000190      0.000881      0.000107
      5.01677      5.26194      0.60230         0.000141     -0.000692      0.000178
     10.59847      1.56601      7.25195        -0.000141      0.000692     -0.000178
      8.67203      5.19417      3.00052         0.000190      0.000881     -0.000107
      6.94321      1.63377      4.85373        -0.000190     -0.000881      0.000107
      4.60871      4.97999      4.52762         0.000141      0.000692      0.000178
     11.00653      1.84796      3.32664        -0.000141     -0.000692     -0.000178
 -----------------------------------------------------------------------------------
    total drift:                               -0.000000     -0.000000      0.000000
```

This is the unstrained structure of polymorph S227. Reduced by its symmetry, with the conventional cell in Å and degrees and one atom of each site, it is:

```
P21/c; a 16.431, b 6.828, c 7.893, α 90.0, β 95.9, γ 90.0
Mo 4e 0.085 0.757 0.224
Mo 4e 0.841 0.756 0.176
Xe 4e 0.547 0.739 0.882
Xe 4e 0.309 0.771 0.077
O 4e 0.863 0.477 0.188
O 4e 0.138 0.979 0.747
O 4e 0.739 0.751 0.175
O 4e 0.911 0.202 0.990
O 4e 0.144 0.215 0.039
O 4e 0.019 0.251 0.760
Mo has 4 O at 1.67–1.93 Å.
```

Tensors and directions refer to the frame that has x along a and y along b. In it the conventional cell's vectors, in Å, are:

```
a = 16.4314 0.0000 0.0036
b = 0.0000 6.8279 0.0000
c = -0.8161 0.0000 7.8506
```

### The strained cells

Hooke's law in Voigt's notation is σ = C ε, where the indices 1 to 6 stand for xx, yy, zz, yz, xz and xy, and a shear is the engineering strain, twice the tensor's entry. The symmetry of this cell leaves 13 independent constants. Each strain gives six stresses, and 4 strains fix them all. Each is taken with both signs, and half the difference of the two stresses is used, which cancels the stress at rest and the term of second order. In each run the first point has the atoms carried along by the strain, and the later ones relax them at a fixed cell. Where a strain needed many points, the run of its opposite may take the atoms' whole moves in it, reversed, as its first step. The last geometry is calculated again, from its own orbitals, since the stress settles later than the energy. The forces' change between such repeats is their noise, and can take them a little over the limit.

Strain 1 is ε₁ = 1%.

```
point 1
DAV:  12    -0.604378775882E+03    0.85875E-06   -0.42896E-06  2512   0.973E-03
   1 F= -.60437878E+03 E0= -.60437878E+03  d E =-.170433E-25
  in kB     -26.32418    -6.93251    -5.41771     0.00000     0.00000     0.51752
  largest force 872.7 meV/Å
point 2
DAV:  12    -0.604437997777E+03    0.90041E-06   -0.64764E-06  2952   0.104E-02
   1 F= -.60443800E+03 E0= -.60443800E+03  d E =-.360147E-59
  in kB       2.32214    -1.14258    -1.59130     0.00000     0.00000    -0.20180
  largest force 261.4 meV/Å
point 3
DAV:   7    -0.604442636287E+03   -0.92893E-06   -0.18313E-05  4144   0.203E-02
   1 F= -.60444264E+03 E0= -.60444264E+03  d E =-.708012E-11
  in kB      -3.37784    -2.40565    -2.27154     0.00000     0.00000     0.00414
  largest force 22.8 meV/Å
point 4
DAV:   8    -0.604442608064E+03    0.37575E-06   -0.48566E-06  2296   0.114E-02
   1 F= -.60444261E+03 E0= -.60444261E+03  d E =-.374113E-47
  in kB      -3.93636    -2.70212    -2.57152     0.00000     0.00000     0.04452
  largest force 25.5 meV/Å
point 5
DAV:  14    -0.604442873961E+03   -0.37267E-07   -0.60214E-08  1664   0.133E-03
   1 F= -.60444287E+03 E0= -.60444287E+03  d E =-.157139E-44
  in kB      -3.41381    -2.58952    -2.37383     0.00000     0.00000    -0.01795
  largest force 4.4 meV/Å
point 6
DAV:  14    -0.604442899636E+03   -0.16040E-07   -0.27286E-08  1664   0.113E-03
   1 F= -.60444290E+03 E0= -.60444290E+03  d E =-.640202E-44
  in kB      -3.19781    -2.48306    -2.44448     0.00000     0.00000    -0.00407
  largest force 3.0 meV/Å
point 7
DAV:  14    -0.604442906160E+03    0.29395E-08   -0.21563E-08  1652   0.823E-04
   1 F= -.60444291E+03 E0= -.60444291E+03  d E =-.397451E-43
  in kB      -3.28039    -2.50572    -2.43295     0.00000     0.00000    -0.02087
  largest force 0.8 meV/Å
point 8
DAV:  14    -0.604442906156E+03    0.52023E-09   -0.48069E-10  1652   0.835E-05
   1 F= -.60444291E+03 E0= -.60444291E+03  d E =-.617919E-43
  in kB      -3.28038    -2.50560    -2.43262     0.00000     0.00000    -0.02099
  largest force 0.7 meV/Å
```

The last point's cell, positions and forces are:

```
  volume of cell :      889.61
      direct lattice vectors                 reciprocal lattice vectors
    -0.000000000  6.827947600  0.000000000    -0.000000000  0.146456894  0.000000000
    -0.824280400 -0.000000000  7.850621600    -0.000027910 -0.000000000  0.127375518
    16.595671700  0.000000000  0.003636400     0.060255289  0.000000000  0.006326538

 POSITION                                       TOTAL-FORCE (eV/Angst)
 -----------------------------------------------------------------------------------
     14.18013      3.25677      1.47464        -0.000022     -0.000073     -0.000143
      1.66015      6.68315      5.86920         0.000113     -0.000115     -0.000037
     12.16728      5.12549      1.37562        -0.000007      0.000026      0.000008
      3.60411      1.70245      6.47864         0.000007     -0.000026     -0.000008
     14.31689      1.38252      7.77231         0.000103     -0.000010     -0.000009
      1.45450      5.44542      0.08194        -0.000103      0.000010      0.000009
      1.59126      3.57118      6.37962         0.000022      0.000073      0.000143
     14.11125      0.14479      1.98506        -0.000113      0.000115      0.000037
      2.33984      1.46895      0.30479         0.000027     -0.000084      0.000130
     13.43155      5.35900      7.54947        -0.000027      0.000084     -0.000130
     -0.31138      1.71318      5.96445         0.000442     -0.000054     -0.000016
     16.08278      5.11477      1.88981        -0.000442      0.000054      0.000016
     13.69911      3.26918      5.91037        -0.000113     -0.000115      0.000037
      2.00340      6.67074      2.45431         0.000022     -0.000073      0.000143
     11.75514      5.11643      5.30093        -0.000007     -0.000026      0.000008
      4.01625      1.71152      2.55333         0.000007      0.000026     -0.000008
     14.72903      2.03145      3.84700         0.000103      0.000010     -0.000009
      1.04236      4.79650      4.00725        -0.000103     -0.000010      0.000009
      2.07229      3.55877      1.94389         0.000113      0.000115     -0.000037
     13.76799      0.15720      5.39995        -0.000022      0.000073     -0.000143
      1.92770      1.94502      4.23010         0.000027      0.000084      0.000130
     13.84369      4.88293      3.62416        -0.000027     -0.000084     -0.000130
      0.10076      1.70080      2.03914         0.000442      0.000054     -0.000016
     15.67064      5.12715      5.81512        -0.000442     -0.000054      0.000016
      1.21513      5.16927      1.76192         0.000709      0.000050     -0.000200
     14.55626      1.65868      6.09234        -0.000709     -0.000050      0.000200
     13.84017      5.15899      1.38244        -0.000029     -0.000063      0.000205
      1.93122      1.66896      6.47181         0.000029      0.000063     -0.000205
      0.80299      5.07265      5.68723         0.000709     -0.000050     -0.000200
     14.96840      1.75530      2.16702        -0.000709      0.000050      0.000200
     13.42803      5.08293      5.30775        -0.000029      0.000063      0.000205
      2.34336      1.74502      2.54650         0.000029     -0.000063     -0.000205
      8.35731      5.04454      6.92887         0.000081      0.000061      0.000000
      7.41408      1.78341      0.92539        -0.000081     -0.000061     -0.000000
      5.04060      5.26653      0.61324         0.000150     -0.000024      0.000191
     10.73079      1.56142      7.24102        -0.000150      0.000024     -0.000191
      8.76945      5.19738      3.00356         0.000081     -0.000061      0.000000
      7.00194      1.63057      4.85070        -0.000081      0.000061     -0.000000
      4.62846      4.97539      4.53855         0.000150      0.000024      0.000191
     11.14293      1.85256      3.31571        -0.000150     -0.000024     -0.000191
 -----------------------------------------------------------------------------------
    total drift:                               -0.000000      0.000000      0.000000
```

Strain 1 reversed is ε₁ = −1%.

```
point 1
DAV:  11    -0.604373951172E+03    0.75338E-06   -0.17650E-05  2976   0.146E-02
   1 F= -.60437395E+03 E0= -.60437395E+03  d E =-.810046E-38
  in kB      24.63538     3.05237     1.43315     0.00000     0.00000    -0.54004
  largest force 954.1 meV/Å
point 2
DAV:  13    -0.604438479297E+03   -0.36368E-06   -0.35315E-06  2248   0.685E-03
   1 F= -.60443848E+03 E0= -.60443848E+03  d E =-.279529E-12
  in kB      -4.08651    -2.85996    -2.27224     0.00000     0.00000     0.17730
  largest force 164.8 meV/Å
point 3
DAV:   7    -0.604440992742E+03   -0.16499E-05   -0.19310E-05  4192   0.262E-02
   1 F= -.60444099E+03 E0= -.60444099E+03  d E =-.865980E-51
  in kB      -0.38195    -1.57957    -1.71060     0.00000     0.00000    -0.06217
  largest force 19.6 meV/Å
point 4
DAV:   7    -0.604441020071E+03   -0.99362E-06   -0.36777E-06  2544   0.111E-02
   1 F= -.60444102E+03 E0= -.60444102E+03  d E =-.198899E-49
  in kB       0.30809    -1.47940    -1.49463     0.00000     0.00000    -0.09705
  largest force 15.7 meV/Å
point 5
DAV:  14    -0.604441175210E+03    0.83237E-08   -0.44491E-08  1664   0.131E-03
   1 F= -.60444118E+03 E0= -.60444118E+03  d E =-.992966E-47
  in kB       0.06332    -1.53518    -1.52122     0.00000     0.00000    -0.04463
  largest force 8.0 meV/Å
point 6
DAV:  14    -0.604441186842E+03    0.12416E-07   -0.22774E-08  1664   0.841E-04
   1 F= -.60444119E+03 E0= -.60444119E+03  d E =-.620517E-45
  in kB      -0.22873    -1.56441    -1.54294     0.00000     0.00000    -0.05037
  largest force 2.8 meV/Å
point 7
DAV:  14    -0.604441186819E+03    0.23138E-08   -0.82017E-10  1652   0.142E-04
   1 F= -.60444119E+03 E0= -.60444119E+03  d E =-.265526E-44
  in kB      -0.22861    -1.56441    -1.54282     0.00000     0.00000    -0.05040
  largest force 2.8 meV/Å
```

The last point's cell, positions and forces are:

```
  volume of cell :      871.99
      direct lattice vectors                 reciprocal lattice vectors
     0.000000000  6.827947600  0.000000000     0.000000000  0.146456894  0.000000000
    -0.807958000  0.000000000  7.850621600    -0.000028474  0.000000000  0.127375518
    16.267044500 -0.000000000  0.003636400     0.061472568 -0.000000000  0.006326538

 POSITION                                       TOTAL-FORCE (eV/Angst)
 -----------------------------------------------------------------------------------
     13.85976      3.25632      1.47379        -0.000424     -0.000494     -0.000123
      1.66827      6.68340      5.86347        -0.000154     -0.000316      0.000465
     11.84720      5.12408      1.38399         0.002698      0.000830     -0.000015
      3.61189      1.70387      6.47027        -0.002698     -0.000830      0.000015
     14.01041      1.37823      7.77396         0.000035      0.000005     -0.000383
      1.44868      5.44971      0.08030        -0.000035     -0.000005      0.000383
      1.59932      3.57163      6.38047         0.000424      0.000494      0.000123
     13.79081      0.14455      1.99079         0.000154      0.000316     -0.000465
      2.33621      1.46611      0.30173        -0.000171     -0.000078      0.000067
     13.12287      5.36183      7.55253         0.000171      0.000078     -0.000067
     -0.29655      1.71412      5.96105        -0.001694      0.000149      0.000109
     15.75564      5.11383      1.89321         0.001694     -0.000149     -0.000109
     13.38683      3.26942      5.91610         0.000154     -0.000316     -0.000465
      2.00330      6.67029      2.45516         0.000424     -0.000494      0.000123
     11.44322      5.11784      5.30930         0.002698     -0.000830     -0.000015
      4.01587      1.71011      2.54496        -0.002698      0.000830      0.000015
     14.41438      2.03574      3.84865         0.000035     -0.000005     -0.000383
      1.04470      4.79221      4.00561        -0.000035      0.000005      0.000383
      2.07225      3.55853      1.93816        -0.000154      0.000316      0.000465
     13.45578      0.15766      5.39910        -0.000424      0.000494     -0.000123
      1.93223      1.94786      4.22704        -0.000171      0.000078      0.000067
     13.52685      4.88009      3.62722         0.000171     -0.000078     -0.000067
      0.10743      1.69986      2.03574        -0.001694     -0.000149      0.000109
     15.35166      5.12809      5.81852         0.001694      0.000149     -0.000109
      1.21624      5.16969      1.76026        -0.002271     -0.000354     -0.000623
     14.24284      1.65826      6.09400         0.002271      0.000354      0.000623
     13.52025      5.15904      1.38609        -0.002315     -0.000154      0.001053
      1.93884      1.66891      6.46817         0.002315      0.000154     -0.001053
      0.81226      5.07223      5.68557        -0.002271      0.000354     -0.000623
     14.64682      1.75572      2.16869         0.002271     -0.000354      0.000623
     13.11627      5.08288      5.31140        -0.002315      0.000154      0.001053
      2.34282      1.74507      2.54286         0.002315     -0.000154     -0.001053
      8.17465      5.04616      6.92368        -0.000598     -0.000053      0.000092
      7.28443      1.78178      0.93057         0.000598      0.000053     -0.000092
      4.98802      5.26001      0.60060         0.000262      0.000042     -0.000447
     10.47106      1.56793      7.25365        -0.000262     -0.000042      0.000447
      8.57863      5.19576      2.99837        -0.000598      0.000053      0.000092
      6.88045      1.63219      4.85588         0.000598     -0.000053     -0.000092
      4.58404      4.98191      4.52592         0.000262     -0.000042     -0.000447
     10.87504      1.84604      3.32834        -0.000262      0.000042      0.000447
 -----------------------------------------------------------------------------------
    total drift:                               -0.000000     -0.000000      0.000000
```

Strain 2 is ε₂ = 1%.

```
point 1
DAV:  11    -0.604388977587E+03    0.14404E-05   -0.16111E-05  3008   0.127E-02
   1 F= -.60438898E+03 E0= -.60438898E+03  d E =-.323179E-41
  in kB      -6.73091   -22.47385    -5.38896     0.00000     0.00000    -0.98026
  largest force 348.4 meV/Å
point 2
DAV:  10    -0.604426668593E+03    0.59012E-06   -0.98030E-06  3584   0.244E-02
   1 F= -.60442667E+03 E0= -.60442667E+03  d E =-.531436E-56
  in kB      -1.25934    -6.84849    -2.61210     0.00000     0.00000     0.21443
  largest force 44.7 meV/Å
point 3
DAV:   8    -0.604427131461E+03    0.84251E-06   -0.18541E-05  2904   0.156E-02
   1 F= -.60442713E+03 E0= -.60442713E+03  d E =-.632471E-13
  in kB      -2.34998    -8.50914    -2.51966     0.00000     0.00000     0.05125
  largest force 16.1 meV/Å
point 4
DAV:   8    -0.604427711358E+03    0.30836E-06   -0.76888E-06  2704   0.150E-02
   1 F= -.60442771E+03 E0= -.60442771E+03  d E =-.216030E-12
  in kB      -2.64748    -9.00505    -2.68481     0.00000     0.00000     0.06845
  largest force 14.2 meV/Å
point 5
DAV:  14    -0.604427797230E+03   -0.31017E-07   -0.61747E-08  1704   0.176E-03
   1 F= -.60442780E+03 E0= -.60442780E+03  d E =-.119948E-12
  in kB      -2.25371    -8.49819    -2.71498     0.00000     0.00000     0.04671
  largest force 4.4 meV/Å
point 6
DAV:  14    -0.604427815218E+03    0.88075E-08   -0.30355E-08  1652   0.107E-03
   1 F= -.60442782E+03 E0= -.60442782E+03  d E =-.418352E-12
  in kB      -2.33732    -8.60338    -2.72990     0.00000     0.00000     0.07984
  largest force 1.1 meV/Å
point 7
DAV:  14    -0.604427815212E+03   -0.12369E-09   -0.68751E-10  1652   0.126E-04
   1 F= -.60442782E+03 E0= -.60442782E+03  d E =-.909081E-12
  in kB      -2.33753    -8.60373    -2.73012     0.00000     0.00000     0.07993
  largest force 1.3 meV/Å
```

The last point's cell, positions and forces are:

```
  volume of cell :      889.61
      direct lattice vectors                 reciprocal lattice vectors
    -0.000000000  6.896227100  0.000000000     0.000000000  0.145006826  0.000000000
    -0.816119200  0.000000000  7.850621600    -0.000028189 -0.000000000  0.127375518
    16.431358100 -0.000000000  0.003636400     0.060857842  0.000000000  0.006326538

 POSITION                                       TOTAL-FORCE (eV/Angst)
 -----------------------------------------------------------------------------------
     14.02725      3.30008      1.49600        -0.000165      0.000264     -0.000207
      1.65288      6.75544      5.89664        -0.000015      0.000286     -0.000179
     12.02544      5.17579      1.38001        -0.000520     -0.000079     -0.000160
      3.58980      1.72044      6.47425         0.000520      0.000079      0.000160
     14.13718      1.43136      7.76474         0.000033      0.000184     -0.000174
      1.47806      5.46487      0.08951        -0.000033     -0.000184      0.000174
      1.58799      3.59614      6.35826         0.000165     -0.000264      0.000207
     13.96235      0.14079      1.95762         0.000015     -0.000286      0.000179
      2.31601      1.50638      0.30187        -0.000027      0.000152     -0.000368
     13.29923      5.38985      7.55239         0.000027     -0.000152      0.000368
     -0.32026      1.72658      5.96003         0.000229     -0.000022     -0.000092
     15.93549      5.16965      1.89423        -0.000229      0.000022      0.000092
     13.55430      3.30733      5.88293         0.000015      0.000286      0.000179
      1.99605      6.74820      2.43295         0.000165      0.000264      0.000207
     11.61738      5.16855      5.30532        -0.000520      0.000079     -0.000160
      3.99786      1.72767      2.54894         0.000520     -0.000079      0.000160
     14.54524      2.01676      3.83943         0.000033     -0.000184     -0.000174
      1.07000      4.87947      4.01483        -0.000033      0.000184      0.000174
      2.06094      3.58890      1.97133        -0.000015     -0.000286     -0.000179
     13.61919      0.14803      5.42131        -0.000165     -0.000264     -0.000207
      1.90795      1.94173      4.22718        -0.000027     -0.000152     -0.000368
     13.70729      4.95449      3.62708         0.000027      0.000152      0.000368
      0.08780      1.72153      2.03472         0.000229      0.000022     -0.000092
     15.52744      5.17470      5.81954        -0.000229     -0.000022      0.000092
      1.23128      5.21659      1.77447         0.000330      0.000174     -0.001252
     14.38395      1.67963      6.07979        -0.000330     -0.000174      0.001252
     13.69819      5.20839      1.38830         0.000128     -0.000264     -0.000630
      1.91705      1.68784      6.46595        -0.000128      0.000264      0.000630
      0.82323      5.12775      5.69978         0.000330     -0.000174     -0.001252
     14.79201      1.76848      2.15448        -0.000330      0.000174      0.001252
     13.29013      5.13595      5.31361         0.000128      0.000264     -0.000630
      2.32511      1.76028      2.54064        -0.000128     -0.000264      0.000630
      8.27295      5.08224      6.92242         0.000240     -0.000350     -0.000244
      7.34229      1.81399      0.93184        -0.000240      0.000350      0.000244
      5.02112      5.33328      0.61658         0.000003      0.000073      0.000160
     10.59412      1.56294      7.23767        -0.000003     -0.000073     -0.000160
      8.68101      5.26211      2.99711         0.000240      0.000350     -0.000244
      6.93423      1.63412      4.85715        -0.000240     -0.000350      0.000244
      4.61306      5.01106      4.54189         0.000003     -0.000073      0.000160
     11.00218      1.88517      3.31236        -0.000003      0.000073     -0.000160
 -----------------------------------------------------------------------------------
    total drift:                                0.000000     -0.000000      0.000000
```

Strain 2 reversed is ε₂ = −1%.

```
point 1
DAV:  11    -0.604387213880E+03    0.13940E-05   -0.18136E-05  3104   0.137E-02
   1 F= -.60438721E+03 E0= -.60438721E+03  d E =-.907084E-31
  in kB       3.23555    19.95246     1.43660     0.00000     0.00000     1.12109
  largest force 384.1 meV/Å
point 2
DAV:  10    -0.604428819582E+03    0.93674E-06   -0.69212E-06  2888   0.182E-02
   1 F= -.60442882E+03 E0= -.60442882E+03  d E =-.702027E-51
  in kB      -1.72003     4.02461    -1.98133     0.00000     0.00000    -0.06689
  largest force 35.7 meV/Å
point 3
DAV:   7    -0.604428901671E+03   -0.22434E-06   -0.81492E-06  2928   0.136E-02
   1 F= -.60442890E+03 E0= -.60442890E+03  d E =-.820172E-41
  in kB      -1.41600     4.67252    -1.00775     0.00000     0.00000    -0.08441
  largest force 11.6 meV/Å
point 4
DAV:   7    -0.604429081381E+03   -0.73264E-06   -0.39251E-06  2392   0.110E-02
   1 F= -.60442908E+03 E0= -.60442908E+03  d E =-.326287E-37
  in kB      -1.41059     4.51127    -1.32923     0.00000     0.00000    -0.06832
  largest force 5.5 meV/Å
point 5
DAV:  14    -0.604429079568E+03   -0.60863E-08   -0.29929E-08  1680   0.108E-03
   1 F= -.60442908E+03 E0= -.60442908E+03  d E =-.946016E-36
  in kB      -1.42020     4.36106    -1.46509     0.00000     0.00000    -0.01680
  largest force 3.7 meV/Å
point 6
DAV:  14    -0.604429082521E+03    0.63301E-09   -0.20266E-08  1664   0.819E-04
   1 F= -.60442908E+03 E0= -.60442908E+03  d E =-.273718E-35
  in kB      -1.40198     4.43739    -1.32832     0.00000     0.00000    -0.05112
  largest force 2.0 meV/Å
point 7
DAV:  14    -0.604429082518E+03   -0.21464E-08   -0.44951E-10  1652   0.121E-04
   1 F= -.60442908E+03 E0= -.60442908E+03  d E =-.593728E-35
  in kB      -1.40143     4.43792    -1.32754     0.00000     0.00000    -0.05113
  largest force 1.9 meV/Å
```

The last point's cell, positions and forces are:

```
  volume of cell :      871.99
      direct lattice vectors                 reciprocal lattice vectors
     0.000000000  6.759668100  0.000000000     0.000000000  0.147936257  0.000000000
    -0.816119200  0.000000000  7.850621600    -0.000028189  0.000000000  0.127375518
    16.431358100 -0.000000000  0.003636400     0.060857842 -0.000000000  0.006326538

 POSITION                                       TOTAL-FORCE (eV/Angst)
 -----------------------------------------------------------------------------------
     14.01093      3.21260      1.45756         0.000972     -0.000797     -0.000157
      1.67520      6.61134      5.83757        -0.001386     -0.000058     -0.001147
     11.98753      5.07429      1.38141        -0.000815      0.000185      0.000086
      3.62771      1.68538      6.47285         0.000815     -0.000185     -0.000086
     14.18978      1.33346      7.78245        -0.000083      0.000019     -0.000391
      1.42546      5.42620      0.07181         0.000083     -0.000019      0.000391
      1.60431      3.54707      6.39670        -0.000972      0.000797      0.000157
     13.94004      0.14833      2.01669         0.001386      0.000058      0.001147
      2.36161      1.43239      0.30303         0.000152     -0.000510      0.000235
     13.25363      5.32727      7.55123        -0.000152      0.000510     -0.000235
     -0.28805      1.70130      5.96618        -0.000756     -0.000052      0.000119
     15.90329      5.05837      1.88808         0.000756      0.000052     -0.000119
     13.53198      3.23151      5.94200         0.001386     -0.000058      0.001147
      2.01237      6.59243      2.47139        -0.000972     -0.000797      0.000157
     11.57947      5.06521      5.30672        -0.000815     -0.000185      0.000086
      4.03577      1.69445      2.54754         0.000815      0.000185     -0.000086
     14.59784      2.04637      3.85713        -0.000083     -0.000019     -0.000391
      1.01740      4.71330      3.99712         0.000083      0.000019      0.000391
      2.08326      3.52816      1.91226        -0.001386      0.000058     -0.001147
     13.60287      0.16723      5.38287         0.000972      0.000797     -0.000157
      1.95355      1.94744      4.22834         0.000152      0.000510      0.000235
     13.66169      4.81223      3.62592        -0.000152     -0.000510     -0.000235
      0.12001      1.67854      2.04087        -0.000756      0.000052      0.000119
     15.49523      5.08113      5.81339         0.000756     -0.000052     -0.000119
      1.20027      5.12178      1.74695         0.001395      0.000923      0.000846
     14.41496      1.63789      6.10731        -0.001395     -0.000923     -0.000846
     13.66064      5.10897      1.38216         0.000480      0.000537     -0.000695
      1.95460      1.65070      6.47210        -0.000480     -0.000537      0.000695
      0.79221      5.01773      5.67226         0.001395     -0.000923      0.000846
     14.82302      1.74194      2.18200        -0.001395      0.000923     -0.000846
     13.25258      5.03054      5.30747         0.000480     -0.000537     -0.000695
      2.36266      1.72913      2.54679        -0.000480      0.000537      0.000695
      8.25689      5.00698      6.92779         0.000205     -0.000187     -0.000105
      7.35835      1.75269      0.92647        -0.000205      0.000187      0.000105
      5.01188      5.19496      0.59239         0.000531     -0.000019     -0.000080
     10.60336      1.56471      7.26187        -0.000531      0.000019      0.000080
      8.66495      5.13252      3.00248         0.000205      0.000187     -0.000105
      6.95029      1.62715      4.85178        -0.000205     -0.000187      0.000105
      4.60382      4.94454      4.51770         0.000531      0.000019     -0.000080
     11.01142      1.81513      3.33656        -0.000531     -0.000019      0.000080
 -----------------------------------------------------------------------------------
    total drift:                                0.000000     -0.000000      0.000000
```

Strain 3 is ε₃ = 1%, ε₄ = 1.5%.

```
point 1
DAV:  12    -0.604354074912E+03    0.12143E-05   -0.21821E-06  2632   0.900E-03
   1 F= -.60435407E+03 E0= -.60435407E+03  d E =-.269682E-12
  in kB      -5.22135    -5.28536   -26.50477    -1.57922    -5.76558     2.90212
  largest force 845.7 meV/Å
point 2
DAV:  10    -0.604411990332E+03    0.16218E-06   -0.28330E-06  2904   0.180E-02
   1 F= -.60441199E+03 E0= -.60441199E+03  d E =-.548610E-13
  in kB      -1.67749    -2.94916     0.32103     0.44105    -3.64446    -0.87714
  largest force 280.6 meV/Å
point 3
DAV:   9    -0.604417792681E+03    0.58339E-06   -0.80539E-06  3720   0.160E-02
   1 F= -.60441779E+03 E0= -.60441779E+03  d E =-.117679E-63
  in kB      -2.26116    -2.35624    -6.09575     0.24362    -3.82324     0.40188
  largest force 29.4 meV/Å
point 4
DAV:   9    -0.604416777570E+03   -0.30039E-07   -0.48643E-06  3008   0.126E-02
   1 F= -.60441678E+03 E0= -.60441678E+03  d E =-.137448E-15
  in kB      -2.62621    -2.85305    -7.91277     0.32296    -3.91565     0.53313
  largest force 93.3 meV/Å
point 5
DAV:  14    -0.604418742557E+03   -0.23632E-07   -0.13202E-07  2208   0.234E-03
   1 F= -.60441874E+03 E0= -.60441874E+03  d E =-.257029E-14
  in kB      -2.37718    -2.69377    -5.95568     0.23104    -3.84924     0.31337
  largest force 7.4 meV/Å
point 6
DAV:  14    -0.604418900963E+03   -0.13504E-07   -0.50898E-08  2068   0.128E-03
   1 F= -.60441890E+03 E0= -.60441890E+03  d E =-.360888E-13
  in kB      -2.33293    -2.72838    -6.03107     0.23678    -3.83893     0.28945
  largest force 3.4 meV/Å
point 7
DAV:  14    -0.604418921736E+03   -0.12191E-07   -0.36271E-08  2068   0.104E-03
   1 F= -.60441892E+03 E0= -.60441892E+03  d E =-.119255E-12
  in kB      -2.33462    -2.75785    -6.04363     0.20356    -3.83027     0.29511
  largest force 2.5 meV/Å
point 8
DAV:  14    -0.604418921767E+03    0.64392E-09   -0.63970E-10  2068   0.119E-04
   1 F= -.60441892E+03 E0= -.60441892E+03  d E =-.239877E-12
  in kB      -2.33466    -2.75765    -6.04351     0.20346    -3.83026     0.29515
  largest force 2.5 meV/Å
```

The last point's cell, positions and forces are:

```
  volume of cell :      889.56
      direct lattice vectors                 reciprocal lattice vectors
     0.000000000  6.827947600  0.051209600    -0.000000000  0.146465051 -0.001087612
    -0.816119200  0.058879700  7.929127800    -0.000028190 -0.000945910  0.126121399
    16.431358100  0.000027300  0.003672800     0.060857842 -0.000046982  0.006264248

 POSITION                                       TOTAL-FORCE (eV/Angst)
 -----------------------------------------------------------------------------------
     14.02593      3.26951      1.54241         0.000273     -0.000307      0.000207
      1.67158      6.72234      6.00582         0.000091      0.000414      0.000017
     12.01211      5.13218      1.44022         0.000255      0.000164      0.000483
      3.60313      1.75468      6.54379        -0.000255     -0.000164     -0.000483
     14.18218      1.45991      7.86211         0.000282      0.000135     -0.001237
      1.43306      5.42694      0.12190        -0.000282     -0.000135      0.001237
      1.58931      3.61735      6.44160        -0.000273      0.000307     -0.000207
     13.94366      0.16451      1.97819        -0.000091     -0.000414     -0.000017
      2.34354      1.48800      0.30974         0.000355      0.000013     -0.001617
     13.27170      5.39885      7.67427        -0.000355     -0.000013      0.001617
     -0.29606      1.74560      6.02941        -0.000390     -0.000487     -0.000046
     15.91130      5.14125      1.95460         0.000390      0.000487      0.000046
     13.56302      3.31095      5.97050         0.001733      0.000835      0.001411
      2.01299      6.68444      2.49085         0.000188      0.000610     -0.000230
     11.60698      5.15238      5.40063         0.000190      0.000203      0.000078
      4.00826      1.73448      2.58338        -0.000190     -0.000203     -0.000078
     14.58139      2.01706      3.89730        -0.000178     -0.000664     -0.000236
      1.03385      4.86980      4.08671         0.000178      0.000664      0.000236
      2.05222      3.57590      2.01351        -0.001733     -0.000835     -0.001411
     13.60225      0.20241      5.49316        -0.000188     -0.000610      0.000230
      1.92955      1.94525      4.27494         0.000386     -0.000476     -0.001615
     13.68569      4.94160      3.70907        -0.000386      0.000476      0.001615
      0.10670      1.70370      2.07034        -0.000930     -0.000307      0.000224
     15.50854      5.18315      5.91367         0.000930      0.000307     -0.000224
      1.20821      5.18693      1.80636        -0.000159      0.000412     -0.000284
     14.40703      1.69992      6.17765         0.000159     -0.000412      0.000284
     13.68537      5.17312      1.43071         0.000074      0.000292     -0.002175
      1.92987      1.71373      6.55330        -0.000074     -0.000292      0.002175
      0.80552      5.12518      5.76937        -0.000510     -0.000129     -0.000065
     14.80972      1.76168      2.21464         0.000510      0.000129      0.000065
     13.28064      5.13085      5.39281        -0.000189     -0.000075     -0.002495
      2.33460      1.75601      2.59120         0.000189      0.000075      0.002495
      8.26681      5.11586      7.03816         0.000055     -0.000265     -0.000152
      7.34843      1.77100      0.94585        -0.000055      0.000265      0.000152
      5.00513      5.23411      0.63988         0.000323      0.000265      0.000013
     10.61011      1.65274      7.34413        -0.000323     -0.000265     -0.000013
      8.66392      5.20241      3.07223         0.000259      0.000042     -0.000280
      6.95132      1.68444      4.91178        -0.000259     -0.000042      0.000280
      4.60131      5.03569      4.60610         0.001117      0.000434      0.000132
     11.01393      1.85116      3.37791        -0.001117     -0.000434     -0.000132
 -----------------------------------------------------------------------------------
    total drift:                                0.000000      0.000000      0.000000
```

Strain 3 reversed is ε₃ = −1%, ε₄ = −1.5%.

```
point 1
DAV:  11    -0.604349924553E+03    0.18836E-05   -0.15685E-05  3784   0.158E-02
   1 F= -.60434992E+03 E0= -.60434992E+03  d E =-.789731E-13
  in kB       1.63069     1.55709    24.77755     1.64187     5.80446    -3.27112
  largest force 916.6 meV/Å
point 2
DAV:  10    -0.604416504951E+03    0.35186E-06   -0.35687E-06  2992   0.152E-02
   1 F= -.60441650E+03 E0= -.60441650E+03  d E =-.337438E-42
  in kB      -1.78398    -1.85109     2.67663    -0.48250     4.11375    -0.43319
  largest force 58.7 meV/Å
point 3
DAV:   7    -0.604416931853E+03   -0.11317E-05   -0.10367E-05  4096   0.172E-02
   1 F= -.60441693E+03 E0= -.60441693E+03  d E =-.256073E-37
  in kB      -1.35580    -1.45874     2.76517    -0.30752     4.08638    -0.34348
  largest force 4.8 meV/Å
point 4
DAV:   7    -0.604416925954E+03   -0.48991E-06   -0.64656E-06  3248   0.119E-02
   1 F= -.60441693E+03 E0= -.60441693E+03  d E =-.957456E-36
  in kB      -1.27601    -1.23348     3.00451    -0.12009     4.12423    -0.38407
  largest force 13.8 meV/Å
point 5
DAV:  14    -0.604417021119E+03   -0.60245E-08   -0.30299E-08  2128   0.977E-04
   1 F= -.60441702E+03 E0= -.60441702E+03  d E =-.318724E-34
  in kB      -1.40457    -1.45390     2.65524    -0.22675     4.10669    -0.35404
  largest force 3.2 meV/Å
point 6
DAV:  14    -0.604417004646E+03    0.94806E-08   -0.38939E-08  2068   0.102E-03
   1 F= -.60441700E+03 E0= -.60441700E+03  d E =-.800281E-34
  in kB      -1.42944    -1.35790     2.86646    -0.30191     4.08738    -0.38549
  largest force 4.2 meV/Å
point 7
DAV:  14    -0.604417041433E+03   -0.11161E-07   -0.24460E-08  2068   0.862E-04
   1 F= -.60441704E+03 E0= -.60441704E+03  d E =-.325672E-33
  in kB      -1.40119    -1.39497     2.75249    -0.23214     4.09803    -0.36992
  largest force 0.8 meV/Å
point 8
DAV:  14    -0.604417041459E+03   -0.10368E-08   -0.54418E-10  2068   0.113E-04
   1 F= -.60441704E+03 E0= -.60441704E+03  d E =-.137438E-32
  in kB      -1.40111    -1.39471     2.75241    -0.23211     4.09802    -0.36994
  largest force 0.7 meV/Å
```

The last point's cell, positions and forces are:

```
  volume of cell :      871.94
      direct lattice vectors                 reciprocal lattice vectors
     0.000000000  6.827947600 -0.051209600     0.000000000  0.146465216  0.001109586
    -0.816119200 -0.058879700  7.772115400    -0.000028189  0.000965021  0.128669450
    16.431358100 -0.000027300  0.003600000     0.060857842  0.000047931  0.006390805

 POSITION                                       TOTAL-FORCE (eV/Angst)
 -----------------------------------------------------------------------------------
     14.01302      3.24523      1.40924        -0.000042     -0.000098     -0.000056
      1.65376      6.64330      5.72450        -0.000356     -0.000005     -0.000141
     12.00319      5.12072      1.32207         0.000146     -0.000305      0.000139
      3.61204      1.64832      6.40244        -0.000146      0.000305     -0.000139
     14.14180      1.30063      7.68389         0.000042     -0.000077      0.000011
      1.47344      5.46841      0.04062        -0.000042      0.000077     -0.000011
      1.60222      3.52381      6.31526         0.000042      0.000098      0.000056
     13.96148      0.12575      2.00000         0.000356      0.000005      0.000141
      2.33170      1.44449      0.29377         0.000046     -0.000104     -0.000051
     13.28353      5.32455      7.43074        -0.000046      0.000104      0.000051
     -0.31380      1.68247      5.89860        -0.000152      0.000171      0.000012
     15.92903      5.08657      1.82590         0.000152     -0.000171     -0.000012
     13.51837      3.22632      5.85459        -0.000044      0.000206      0.000057
      1.99408      6.65617      2.41691        -0.000233      0.000132     -0.000039
     11.59059      5.08331      5.21095         0.000039      0.000018      0.000046
      4.02465      1.68573      2.51355        -0.000039     -0.000018     -0.000046
     14.56458      2.04858      3.79861        -0.000265      0.000064      0.000187
      1.05066      4.72046      3.92589         0.000265     -0.000064     -0.000187
      2.09687      3.54272      1.86991         0.000044     -0.000206     -0.000057
     13.62116      0.11287      5.30759         0.000233     -0.000132      0.000039
      1.92927      1.94306      4.17879         0.000030     -0.000014      0.000084
     13.68597      4.82598      3.54571        -0.000030      0.000014     -0.000084
      0.10223      1.70046      2.00185        -0.000317      0.000127      0.000120
     15.51301      5.06858      5.72266         0.000317     -0.000127     -0.000120
      1.22508      5.15161      1.71519        -0.000280      0.000121     -0.000007
     14.39016      1.61743      6.00931         0.000280     -0.000121      0.000007
     13.67576      5.14646      1.34065        -0.000456      0.000270     -0.000243
      1.93948      1.62258      6.38385         0.000456     -0.000270      0.000243
      0.80876      5.01903      5.60345        -0.000474      0.000318      0.000174
     14.80648      1.75001      2.12105         0.000474     -0.000318     -0.000174
     13.26258      5.03566      5.22966        -0.000373      0.000045     -0.000198
      2.35266      1.73338      2.49485         0.000373     -0.000045      0.000198
      8.26206      4.97300      6.81196         0.000026      0.000324     -0.000030
      7.35318      1.79604      0.91255        -0.000026     -0.000324      0.000030
      5.02846      5.29301      0.57072        -0.000098      0.000152     -0.000082
     10.58677      1.47603      7.15379         0.000098     -0.000152      0.000082
      8.68603      5.19378      2.92829         0.000303     -0.000194     -0.000046
      6.92921      1.57526      4.79622        -0.000303      0.000194      0.000046
      4.61304      4.92104      4.45438        -0.000386     -0.000534      0.000139
     11.00220      1.84801      3.27013         0.000386      0.000534     -0.000139
 -----------------------------------------------------------------------------------
    total drift:                                0.000000     -0.000000      0.000000
```

Strain 4 is ε₅ = 1.5%, ε₆ = 1.5%.

```
point 1
DAV:  11    -0.604398636650E+03    0.19004E-05   -0.16257E-05  3864   0.175E-02
   1 F= -.60439864E+03 E0= -.60439864E+03  d E =-.345175E-65
  in kB      -1.16539    -3.40777     2.61880    -6.47223    -1.62099    -5.06255
  largest force 465.1 meV/Å
point 2
DAV:  11    -0.604435824953E+03   -0.10219E-05   -0.22778E-06  2784   0.108E-02
   1 F= -.60443582E+03 E0= -.60443582E+03  d E =-.540560E-13
  in kB      -2.51981    -1.70662    -3.05834     0.23995     0.52463    -0.26107
  largest force 86.8 meV/Å
point 3
DAV:  10    -0.604437569396E+03   -0.13316E-06   -0.72188E-06  3448   0.172E-02
   1 F= -.60443757E+03 E0= -.60443757E+03  d E =-.279921E-51
  in kB      -1.81274    -1.63599    -1.64027    -0.45269     0.42371    -0.21929
  largest force 72.8 meV/Å
point 4
DAV:   9    -0.604441279457E+03   -0.31021E-06   -0.51778E-06  2944   0.132E-02
   1 F= -.60444128E+03 E0= -.60444128E+03  d E =-.338121E-49
  in kB      -1.49654    -1.88962    -1.16980    -0.90647     0.20561    -0.75484
  largest force 20.4 meV/Å
point 5
DAV:  14    -0.604441505447E+03   -0.28045E-07   -0.64140E-08  2176   0.161E-03
   1 F= -.60444151E+03 E0= -.60444151E+03  d E =-.103356E-46
  in kB      -1.86636    -1.99515    -1.62013    -0.67148     0.21476    -0.51175
  largest force 9.2 meV/Å
point 6
DAV:  14    -0.604441576829E+03    0.79672E-09   -0.35968E-08  2080   0.109E-03
   1 F= -.60444158E+03 E0= -.60444158E+03  d E =-.671514E-46
  in kB      -1.88468    -1.91691    -1.52664    -0.60118     0.21506    -0.50127
  largest force 6.5 meV/Å
point 7
DAV:  14    -0.604441613968E+03    0.21137E-08   -0.42312E-08  2068   0.107E-03
   1 F= -.60444161E+03 E0= -.60444161E+03  d E =-.157169E-45
  in kB      -1.79845    -1.87254    -1.50974    -0.65731     0.19010    -0.50214
  largest force 3.9 meV/Å
point 8
DAV:  14    -0.604441634505E+03   -0.43474E-08   -0.18866E-08  2068   0.825E-04
   1 F= -.60444163E+03 E0= -.60444163E+03  d E =-.698865E-45
  in kB      -1.77967    -1.91176    -1.50089    -0.66813     0.18690    -0.50994
  largest force 1.8 meV/Å
point 9
DAV:  14    -0.604441634519E+03    0.99317E-09   -0.45548E-10  2068   0.930E-05
   1 F= -.60444163E+03 E0= -.60444163E+03  d E =-.221871E-44
  in kB      -1.77983    -1.91161    -1.50077    -0.66810     0.18686    -0.50986
  largest force 1.9 meV/Å
```

The last point's cell, positions and forces are:

```
  volume of cell :      880.70
      direct lattice vectors                 reciprocal lattice vectors
     0.051209600  6.827947600 -0.000000000    -0.001098550  0.146465133  0.000008239
    -0.757239500 -0.006120900  7.844500700    -0.000983616  0.000007377  0.127382895
    16.431385400  0.123235200  0.126871600     0.060817235 -0.000456129  0.005870408

 POSITION                                       TOTAL-FORCE (eV/Angst)
 -----------------------------------------------------------------------------------
     14.03309      3.39002      1.60688        -0.000130     -0.000369      0.000053
      1.73460      6.66940      5.83832        -0.000060     -0.000265      0.000010
     12.05656      5.29558      1.53274        -0.000838      0.000254      0.000373
      3.66879      1.64948      6.43863         0.000838     -0.000254     -0.000373
     14.22675      1.50916      7.89985        -0.000382     -0.000229      0.000317
      1.49860      5.43590      0.07152         0.000382      0.000229     -0.000317
      1.69226      3.55504      6.36449         0.000130      0.000369     -0.000053
     13.99075      0.27566      2.13305         0.000060      0.000265     -0.000010
      2.34939      1.45011      0.28813        -0.000053      0.000063      0.000176
     13.37596      5.49495      7.68324         0.000053     -0.000063     -0.000176
     -0.24949      1.73664      5.96122         0.000449     -0.000162      0.000045
     15.97485      5.20842      2.01015        -0.000449      0.000162     -0.000045
     13.58586      3.39987      6.04813        -0.000354     -0.000520     -0.000235
      2.04907      6.65785      2.44218        -0.000208     -0.000579     -0.000260
     11.67740      5.28614      5.44566        -0.001648      0.000282     -0.000353
      4.04795      1.65893      2.52571         0.001648     -0.000282      0.000353
     14.61310      2.17472      3.97791         0.000342     -0.000102      0.000482
      1.11226      4.77035      3.99346        -0.000342      0.000102     -0.000482
      2.13950      3.54519      1.92325         0.000354      0.000520      0.000235
     13.67629      0.28722      5.52919         0.000208      0.000579      0.000260
      1.97251      1.93327      4.21026        -0.000179      0.000267      0.000467
     13.75284      5.01179      3.76111         0.000179     -0.000267     -0.000467
      0.13169      1.72522      2.02883         0.000879     -0.000337     -0.000190
     15.59366      5.21985      5.94254        -0.000879      0.000337      0.000190
      1.27026      5.15126      1.75189         0.000732      0.000163      0.000310
     14.45510      1.79380      6.21948        -0.000732     -0.000163     -0.000310
     13.72972      5.29814      1.52570         0.000850      0.000625      0.000709
      1.99563      1.64692      6.44568        -0.000850     -0.000625     -0.000709
      0.88886      5.05120      5.67511         0.000703      0.000285      0.000334
     14.83650      1.89386      2.29626        -0.000703     -0.000285     -0.000334
     13.34918      5.21902      5.44694         0.001656      0.000586      0.000596
      2.37617      1.72604      2.52443        -0.001656     -0.000586     -0.000596
      8.36420      5.10078      6.97000        -0.000100     -0.000575     -0.000024
      7.36116      1.84428      1.00138         0.000100      0.000575      0.000024
      5.06858      5.31283      0.57512         0.000298     -0.000231     -0.000093
     10.65678      1.63223      7.39625        -0.000298      0.000231      0.000093
      8.73602      5.26596      3.04568        -0.000188     -0.000440      0.000072
      6.98933      1.67910      4.92569         0.000188      0.000440     -0.000072
      4.68279      5.01378      4.49546        -0.000402      0.000008      0.000010
     11.04257      1.93128      3.47591         0.000402     -0.000008     -0.000010
 -----------------------------------------------------------------------------------
    total drift:                               -0.000000     -0.000000     -0.000000
```

Strain 4 reversed is ε₅ = −1.5%, ε₆ = −1.5%.

```
point 1
DAV:  12    -0.604398216334E+03    0.14460E-05   -0.23933E-06  2704   0.867E-03
   1 F= -.60439822E+03 E0= -.60439822E+03  d E =-.130240E-17
  in kB      -2.74944    -0.27160    -6.62763     6.53317     1.59651     5.14896
  largest force 479.6 meV/Å
point 2
DAV:  11    -0.604433081188E+03   -0.81638E-06   -0.26079E-06  2768   0.119E-02
   1 F= -.60443308E+03 E0= -.60443308E+03  d E =-.361983E-11
  in kB      -2.02471    -1.89096    -1.04112    -0.30847    -0.40476     0.19491
  largest force 59.9 meV/Å
point 3
DAV:   9    -0.604436672471E+03    0.13197E-06   -0.14396E-05  4352   0.222E-02
   1 F= -.60443667E+03 E0= -.60443667E+03  d E =-.104925E-62
  in kB      -1.60649    -2.72036    -1.63998     0.51428    -0.54873     0.20453
  largest force 96.9 meV/Å
point 4
DAV:   9    -0.604440490737E+03   -0.54512E-06   -0.49047E-06  2904   0.125E-02
   1 F= -.60444049E+03 E0= -.60444049E+03  d E =-.176250E-59
  in kB      -1.77662    -2.15409    -3.04878     0.86990    -0.27002     0.95941
  largest force 18.7 meV/Å
point 5
DAV:  14    -0.604440345407E+03   -0.17550E-07   -0.10500E-07  2192   0.218E-03
   1 F= -.60444035E+03 E0= -.60444035E+03  d E =-.638405E-14
  in kB      -1.88068    -2.06866    -2.35508     0.76174    -0.24152     0.69090
  largest force 18.0 meV/Å
point 6
DAV:  14    -0.604440760755E+03   -0.14083E-07   -0.76091E-08  2176   0.182E-03
   1 F= -.60444076E+03 E0= -.60444076E+03  d E =-.549509E-54
  in kB      -1.82874    -2.17355    -2.50528     0.77374    -0.26934     0.77210
  largest force 5.3 meV/Å
point 7
DAV:  14    -0.604440927237E+03   -0.11460E-07   -0.53325E-08  2092   0.142E-03
   1 F= -.60444093E+03 E0= -.60444093E+03  d E =-.248282E-49
  in kB      -1.85373    -2.11329    -2.50203     0.69324    -0.26400     0.68558
  largest force 4.7 meV/Å
point 8
DAV:  14    -0.604440997941E+03   -0.12602E-07   -0.48310E-08  2068   0.123E-03
   1 F= -.60444100E+03 E0= -.60444100E+03  d E =-.317153E-47
  in kB      -1.79862    -2.08802    -2.52607     0.67210    -0.25190     0.65018
  largest force 3.4 meV/Å
point 9
DAV:  14    -0.604441017057E+03   -0.54388E-08   -0.39037E-08  2068   0.102E-03
   1 F= -.60444102E+03 E0= -.60444102E+03  d E =-.236990E-46
  in kB      -1.77590    -2.08881    -2.46713     0.65240    -0.24725     0.64774
  largest force 1.9 meV/Å
point 10
DAV:  14    -0.604441017079E+03    0.12733E-08   -0.96034E-10  2068   0.138E-04
   1 F= -.60444102E+03 E0= -.60444102E+03  d E =-.681075E-46
  in kB      -1.77614    -2.08941    -2.46738     0.65232    -0.24726     0.64770
  largest force 2.0 meV/Å
```

The last point's cell, positions and forces are:

```
  volume of cell :      880.70
      direct lattice vectors                 reciprocal lattice vectors
    -0.051209600  6.827947600  0.000000000     0.001098550  0.146465133  0.000008239
    -0.874998900  0.006120900  7.856742500     0.000927232  0.000006954  0.127382472
    16.431330800 -0.123235200 -0.119598800     0.060912144  0.000456841  0.006783379

 POSITION                                       TOTAL-FORCE (eV/Angst)
 -----------------------------------------------------------------------------------
     14.00658      3.12328      1.34433         0.000433     -0.000107      0.000072
      1.59270      6.69797      5.89233         0.000450     -0.000212      0.000114
     11.95983      4.95445      1.22997        -0.000644     -0.000183     -0.000041
      3.54529      1.75639      6.50718         0.000644      0.000183      0.000041
     14.10042      1.25154      7.64789        -0.000110     -0.000100      0.000695
      1.40470      5.45929      0.08926         0.000110      0.000100     -0.000695
      1.49854      3.58756      6.39281        -0.000433      0.000107     -0.000072
     13.91242      0.01286      1.84481        -0.000450      0.000212     -0.000114
      2.32507      1.48524      0.31522        -0.000266     -0.000230      0.000795
     13.18006      5.22559      7.42193         0.000266      0.000230     -0.000795
     -0.35878      1.69049      5.96471         0.000022     -0.000052     -0.000125
     15.86390      5.02034      1.77243        -0.000022      0.000052      0.000125
     13.50203      3.13989      5.78146         0.000549      0.000233      0.000236
      1.95891      6.68303      2.46481        -0.000394      0.000481      0.000028
     11.52259      4.94649      5.16863         0.001182      0.000179     -0.000051
      3.98253      1.76434      2.56852        -0.001182     -0.000179      0.000051
     14.52894      1.89237      3.71911        -0.000439      0.000405      0.001367
      0.97618      4.81846      4.01803         0.000439     -0.000405     -0.001367
      2.00309      3.57095      1.95569        -0.000549     -0.000233     -0.000236
     13.54621      0.02780      5.27233         0.000394     -0.000481     -0.000028
      1.88692      1.95904      4.24367        -0.000238      0.000150      0.001311
     13.61821      4.75180      3.49347         0.000238     -0.000150     -0.001311
      0.07580      1.67459      2.04768         0.000096      0.000158      0.000119
     15.42932      5.03624      5.68947        -0.000096     -0.000158     -0.000119
      1.16127      5.18745      1.76874         0.000683      0.001363      0.001235
     14.34386      1.52338      5.96840        -0.000683     -0.001363     -0.001235
     13.63188      5.01956      1.24590         0.000948      0.000046      0.000957
      1.87324      1.69127      6.49124        -0.000948     -0.000046     -0.000957
      0.72681      5.09407      5.69602        -0.000027      0.000922      0.001723
     14.77832      1.61676      2.04112         0.000027     -0.000922     -0.001723
     13.19606      4.94735      5.17548        -0.001442      0.000372      0.001327
      2.30907      1.76349      2.56166         0.001442     -0.000372     -0.001327
      8.16531      4.99767      6.88484         0.000180     -0.000546     -0.000080
      7.33982      1.71316      0.85230        -0.000180      0.000546      0.000080
      4.96326      5.20090      0.63650         0.000699     -0.000111     -0.000126
     10.54186      1.50994      7.10065        -0.000699      0.000111      0.000126
      8.60776      5.12083      2.95824         0.000197     -0.000375      0.000022
      6.89736      1.59000      4.77890        -0.000197      0.000375     -0.000022
      4.53236      4.95317      4.56659         0.000545     -0.000091     -0.000213
     10.97276      1.75766      3.17056        -0.000545      0.000091      0.000213
 -----------------------------------------------------------------------------------
    total drift:                                0.000000      0.000000     -0.000000
```

### From the stresses to their changes

With a finite basis, VASP's normal stresses carry an offset, which its energies don't, and which falls as one over the volume. It can be read from any strain that changes the volume, provided that both its cells settled and stayed in the same state. Between the two signs, Simpson's rule gives the work per volume as (σ₊ + 4σ₀ + σ₋)·ε/3, and the excess of that over the rise in energy per volume, divided by the change in relative volume, is the offset.

| strain | work (MPa) | rise in energy (MPa) | change in relative volume | offset (GPa) |
| --- | --- | --- | --- | --- |
| 1 | 3.72 | -0.31 | 0.020 | 0.202 |
| 2 | 4.12 | 0.23 | 0.020 | 0.195 |
| 3 | 3.73 | -0.34 | 0.020 | 0.204 |

Their median, 0.202 GPa, times the unstrained volume over the cell's own, is taken off every normal stress from here on. The values span 0.009 GPa. That leaves the unstrained cell with a stress of -0.010 0.003 0.006 0.000 0.000 0.000 GPa.

Strain 1. Less the offset, the relaxed stress is 0.128 0.051 0.043 0.000 0.002 0.000 GPa, and the opposite strain's -0.181 -0.047 -0.050 0.000 0.005 0.000. Half their difference is 0.155 0.049 0.047 0.000 -0.001 0.000 GPa. From the first points, with the atoms clamped, it is 2.550 0.501 0.345 0.000 -0.053 0.000 GPa. The atoms relaxed away from where the strain put them. Taking half the difference between the two signs, the root mean square and the largest shift of each element are, in mÅ: O 22.7 and 40.2; Mo 18.7 and 23.2; Xe 18.8 and 24.9.

Strain 2. Less the offset, the relaxed stress is 0.034 0.661 0.073 0.000 -0.008 0.000 GPa, and the opposite strain's -0.064 -0.648 -0.071 0.000 0.005 0.000. Half their difference is 0.049 0.654 0.072 0.000 -0.007 0.000 GPa. From the first points, with the atoms clamped, it is 0.500 2.123 0.343 0.000 0.105 0.000 GPa. The atoms relaxed away from where the strain put them. Taking half the difference between the two signs, the root mean square and the largest shift of each element are, in mÅ: O 29.6 and 44.8; Mo 20.2 and 21.2; Xe 18.4 and 21.0.

Strain 3. Less the offset, the relaxed stress is 0.034 0.076 0.405 0.383 -0.030 -0.020 GPa, and the opposite strain's -0.064 -0.064 -0.479 -0.410 0.037 0.023. Half their difference is 0.049 0.070 0.442 0.396 -0.033 -0.022 GPa. From the first points, with the atoms clamped, it is 0.345 0.344 2.566 0.579 -0.309 0.161 GPa. The atoms relaxed away from where the strain put them. Taking half the difference between the two signs, the root mean square and the largest shift of each element are, in mÅ: O 28.4 and 45.6; Mo 14.0 and 15.9; Xe 27.0 and 37.5.

Strain 4. Less the offset, the relaxed stress is -0.024 -0.011 -0.052 -0.019 0.051 0.067 GPa, and the opposite strain's -0.024 0.007 0.045 0.025 -0.065 -0.065. Half their difference is 0.000 -0.009 -0.048 -0.022 0.058 0.066 GPa. From the first points, with the atoms clamped, it is -0.079 0.157 -0.462 0.161 0.511 0.650 GPa. The atoms relaxed away from where the strain put them. Taking half the difference between the two signs, the root mean square and the largest shift of each element are, in mÅ: O 55.3 and 101.2; Mo 43.2 and 52.3; Xe 52.7 and 71.3.

### Checks

The energies give a second estimate of each strain's stiffness, ε·Cε/|ε|², which owes nothing to the stresses. It can be much noisier, since the number of plane waves changes in steps with the cell, and so is only a check against gross errors. The sag is the work done on a cell, by the trapezoid rule, less its rise in energy, as a mean over the two signs. It is near zero if the response is linear, and large if the atoms or electrons fell into another state.

| strain | stiffness from the stresses (GPa) | from the energies (GPa) | mean sag (meV/atom) | largest shift of an atom (mÅ) | largest stress that the fit misses (GPa) |
| --- | --- | --- | --- | --- | --- |
| 1 | 15.5 | 15.8 | -0.002 | 40.8 | 0.001 |
| 2 | 65.4 | 65.2 | 0.001 | 45.5 | 0.001 |
| 3 | 31.9 | 31.8 | 0.002 | 46.3 | 0.001 |
| 4 | 4.1 | 4.1 | 0.001 | 102.3 | 0.001 |

To test the k-mesh, strain 1's relaxed cells were calculated again on a 4×4×2 mesh, without relaxing further. Less the offset, the stress came out, in GPa, as:

```
strain 1          0.1290 0.0506 0.0451 0.0000 0.0019 0.0000
strain 1 reversed -0.1798 -0.0473 -0.0478 0.0000 0.0051 0.0000
```

Divided by the strain's smallest component, 1%, the change in half their difference moves a constant by at most 0.02 GPa.

To test the strain's size, strain 4 was repeated at half of it.

For ε₅ = 0.75%, ε₆ = 0.75%, the points were:

```
point 1
DAV:  11    -0.604434560818E+03    0.11326E-05   -0.18521E-05  3776   0.143E-02
   1 F= -.60443456E+03 E0= -.60443456E+03  d E =-.141959E-13
  in kB      -1.55601    -2.79938     0.23539    -3.24261    -0.80732    -2.54303
  largest force 234.1 meV/Å
point 2
DAV:  10    -0.604443633706E+03   -0.10726E-05   -0.27801E-06  2784   0.149E-02
   1 F= -.60444363E+03 E0= -.60444363E+03  d E =-.816239E-61
  in kB      -2.19284    -1.91996    -2.58877     0.11036     0.25197    -0.11462
  largest force 34.9 meV/Å
point 3
DAV:   9    -0.604443677901E+03   -0.43166E-06   -0.12512E-05  4720   0.167E-02
   1 F= -.60444368E+03 E0= -.60444368E+03  d E =-.150296E-14
  in kB      -1.96990    -1.88471    -2.01216    -0.09340     0.26323     0.05845
  largest force 46.7 meV/Å
point 4
DAV:   8    -0.604445260501E+03    0.56340E-06   -0.15093E-05  3584   0.181E-02
   1 F= -.60444526E+03 E0= -.60444526E+03  d E =-.582554E-11
  in kB      -1.74946    -1.97824    -1.60758    -0.40289     0.11731    -0.31061
  largest force 12.1 meV/Å
point 5
DAV:  14    -0.604445283217E+03   -0.77343E-08   -0.46444E-08  2080   0.145E-03
   1 F= -.60444528E+03 E0= -.60444528E+03  d E =-.614267E-47
  in kB      -1.87224    -2.01211    -1.85795    -0.33732     0.10488    -0.18767
  largest force 6.9 meV/Å
point 6
DAV:  14    -0.604445308041E+03    0.36816E-08   -0.36224E-08  2080   0.104E-03
   1 F= -.60444531E+03 E0= -.60444531E+03  d E =-.448752E-44
  in kB      -1.91847    -2.00754    -1.83469    -0.30574     0.10707    -0.18955
  largest force 5.8 meV/Å
point 7
DAV:  14    -0.604445336603E+03    0.75306E-09   -0.36554E-08  2068   0.106E-03
   1 F= -.60444534E+03 E0= -.60444534E+03  d E =-.592817E-43
  in kB      -1.88757    -1.99797    -1.80953    -0.33830     0.10138    -0.20153
  largest force 2.4 meV/Å
point 8
DAV:  14    -0.604445336606E+03   -0.38926E-09   -0.61970E-10  2068   0.104E-04
   1 F= -.60444534E+03 E0= -.60444534E+03  d E =-.135094E-42
  in kB      -1.88749    -1.99823    -1.81010    -0.33831     0.10140    -0.20165
  largest force 2.2 meV/Å
```

For ε₅ = −0.75%, ε₆ = −0.75%, the points were:

```
point 1
DAV:  11    -0.604434377361E+03    0.12464E-05   -0.16231E-05  3768   0.151E-02
   1 F= -.60443438E+03 E0= -.60443438E+03  d E =-.320133E-14
  in kB      -2.34695    -1.21937    -4.37957     3.25865     0.80117     2.56526
  largest force 238.0 meV/Å
point 2
DAV:  10    -0.604443087538E+03   -0.37669E-06   -0.21295E-06  2736   0.137E-02
   1 F= -.60444309E+03 E0= -.60444309E+03  d E =-.554073E-60
  in kB      -1.96153    -2.07317    -1.52867    -0.13445    -0.22399     0.10472
  largest force 28.2 meV/Å
point 3
DAV:   9    -0.604443277139E+03   -0.68594E-06   -0.80272E-06  3528   0.157E-02
   1 F= -.60444328E+03 E0= -.60444328E+03  d E =-.739055E-56
  in kB      -1.75598    -2.31308    -1.92425     0.19814    -0.28392     0.01177
  largest force 56.3 meV/Å
point 4
DAV:   8    -0.604444993532E+03    0.82524E-07   -0.15428E-05  3704   0.169E-02
   1 F= -.60444499E+03 E0= -.60444499E+03  d E =-.230509E-14
  in kB      -1.90237    -2.10761    -2.47126     0.44814    -0.13404     0.45742
  largest force 14.2 meV/Å
point 5
DAV:  14    -0.604445030673E+03   -0.18270E-07   -0.52677E-08  2080   0.140E-03
   1 F= -.60444503E+03 E0= -.60444503E+03  d E =-.159496E-11
  in kB      -1.87210    -2.04956    -2.29564     0.35331    -0.12114     0.32583
  largest force 6.5 meV/Å
point 6
DAV:  14    -0.604445086352E+03    0.26921E-08   -0.42562E-08  2068   0.115E-03
   1 F= -.60444509E+03 E0= -.60444509E+03  d E =-.685449E-53
  in kB      -1.87506    -2.08278    -2.16317     0.34040    -0.12379     0.27444
  largest force 5.4 meV/Å
point 7
DAV:  14    -0.604445115417E+03   -0.86729E-08   -0.52938E-08  2068   0.127E-03
   1 F= -.60444512E+03 E0= -.60444512E+03  d E =-.229222E-51
  in kB      -1.86695    -2.10028    -2.31445     0.34733    -0.12295     0.33932
  largest force 2.1 meV/Å
point 8
DAV:  14    -0.604445115437E+03    0.13097E-08   -0.11882E-09  2068   0.154E-04
   1 F= -.60444512E+03 E0= -.60444512E+03  d E =-.123537E-50
  in kB      -1.86675    -2.10021    -2.31435     0.34727    -0.12295     0.33940
  largest force 2.2 meV/Å
```

Less the offset, the relaxed stress is -0.013 -0.002 -0.021 -0.010 0.020 0.034 GPa, and the opposite strain's -0.015 0.008 0.030 0.012 -0.034 -0.035. Half their difference is 0.001 -0.005 -0.025 -0.011 0.027 0.034 GPa. Doubled, that is 0.002 -0.010 -0.050 -0.022 0.054 0.069 GPa, against the whole strain's 0.000 -0.009 -0.048 -0.022 0.058 0.066. The difference has a part of 0.0005 GPa that is common to the three normal stresses, and at most 0.0038 GPa besides. The first is read as noise in the pressure, which any strain would have, and over a normal strain of 1% it is 0.05 GPa in a constant. The second holds noise as well as any curvature, and over the whole strain's smallest component, 1.5%, it is 0.25 GPa.

### The tensor

A least-squares fit of a tensor with the crystal's symmetry to all these stresses has 7 to spare. It leaves at most 0.11 GPa unexplained in a constant, and a standard deviation of 0.10 GPa. With the atoms relaxed it is, in GPa:

```
    15.5      4.9      4.8      0.0      0.0      0.0
     4.9     65.4      7.1      0.0     -0.6      0.0
     4.8      7.1     44.2      0.0     -3.3      0.0
     0.0      0.0      0.0     26.4      0.0     -1.4
     0.0     -0.6     -3.3      0.0      3.9      0.0
     0.0      0.0      0.0     -1.4      0.0      4.4
```

With the atoms clamped it is:

```
   255.0     50.1     34.5      0.0     -5.3      0.0
    50.1    212.3     34.4      0.0     10.5      0.0
    34.5     34.4    256.6      0.0    -30.8      0.0
     0.0      0.0      0.0     38.6      0.0     10.7
    -5.3     10.5    -30.8      0.0     34.0      0.0
     0.0      0.0      0.0     10.7      0.0     43.4
```

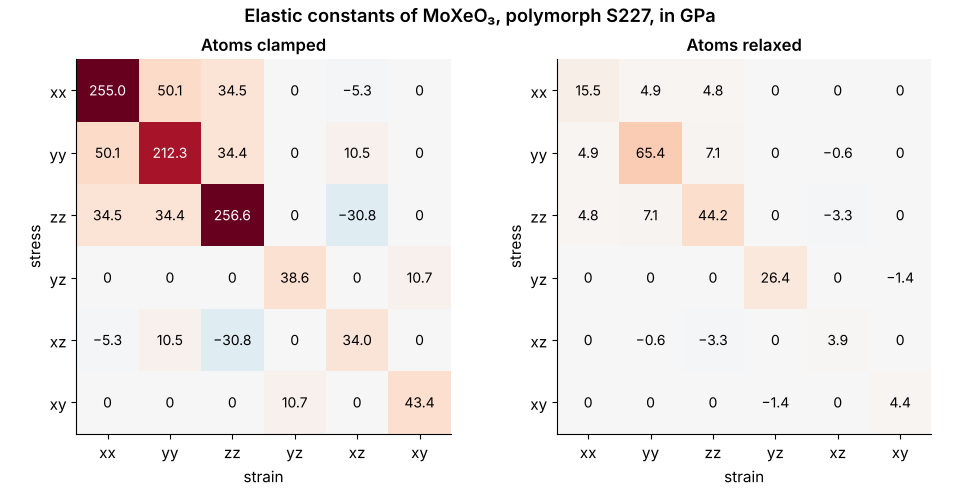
The elastic constants of polymorph S227 in GPa, with the atoms carried along by the strain (left) and after they relax (right). The atoms' own relaxation lowers the six diagonal constants by 31 to 94%.

The error bar of a constant is taken as the root of the summed squares of the fit's scatter, the change with the mesh and the change with the size of the strain, which is √(0.10² + 0.02² + 0.25²) = 0.27 GPa. A constant with an index of 1, 2 or 3 also has the noise in the pressure, which makes √(0.27² + 0.05²) = 0.28 GPa. It covers those alone, as far as the runs here test them. It leaves out the cutoff, the Fourier grids, the limit on forces, the stress left in the unstrained cell, the functional's error and the effect of temperature.

A crystal is mechanically stable if every strain costs energy, which needs all six eigenvalues to be positive in Kelvin's form, where each shear's row and column is multiplied by √2. They are 7.1, 8.6, 14.5, 42.8, 53.0 and 68.4 GPa. It is mechanically stable, since the tensor's least eigenvalue is 7.1 GPa, for a strain in the proportions ε₁ = −0.05, ε₃ = 0.09, ε₅ = 1. This tests uniform strains only. The atoms relax within each strained cell's own size and symmetry, so an unstable vibration need not show.

### A polycrystal's moduli

The compliance is the tensor's inverse. In 1/TPa it is:

```
   68.24    -4.39    -7.09     0.00    -6.02     0.00
   -4.39    15.84    -2.02     0.00     0.77     0.00
   -7.09    -2.02    25.26     0.00    20.92     0.00
    0.00     0.00     0.00    38.54     0.00    12.69
   -6.02     0.77    20.92     0.00   276.87     0.00
    0.00     0.00     0.00    12.69     0.00   231.38
```

Voigt's bound gives every grain the same strain. With A = C₁₁ + C₂₂ + C₃₃ = 125.1, B = C₁₂ + C₁₃ + C₂₃ = 16.8 and D = C₄₄ + C₅₅ + C₆₆ = 34.7 GPa, the bulk modulus is (A + 2B)/9 = 17.6 GPa and the shear modulus (A − B + 3D)/15 = 14.2 GPa. Reuss's bound gives every grain the same stress. The same sums of the compliance are A′ = 109.35, B′ = -13.50 and D′ = 546.78 per TPa, so the bulk modulus is 1/(A′ + 2B′) = 12.1 GPa and the shear modulus 15/(4A′ − 4B′ + 3D′) = 7.0 GPa.

Hill's means of the two bounds are K = 14.9 GPa and G = 10.6 GPa. Young's modulus is then 9KG/(3K + G) = 25.7 GPa, and Poisson's ratio (3K − 2G)/(6K + 2G) = 0.212. The universal index of anisotropy comes from the ratios of the bounds, as 5 × 14.156/7.036 + 17.622/12.145 − 6 = 5.51, where an isotropic solid has 0. The bounds are so far apart that the means are only a rough guide.

Pugh's ratio K/G is 1.40. The larger it is, the more easily the crystal shears for its resistance to compression.

### How it depends on direction

Written with four indices, C_ijkl is the entry of Voigt's matrix, and S_ijkl is that of the compliance above, halved for each of its two pairs of indices that is a shear. Along a unit vector n, Young's modulus is 1/(S_ijkl n_i n_j n_k n_l), and the linear compressibility, by which a pressure shortens that direction, is S_ijkk n_i n_j. The shear modulus and Poisson's ratio also depend on a second direction at right angles, so the table has their ranges. The squares of the three sound speeds are the eigenvalues of C_ijkl n_j n_l over the density. The directions are those of the conventional cell.

| direction | Young's modulus (GPa) | linear compressibility (1/TPa) | shear modulus (GPa) | Poisson's ratio | sound speeds (km/s) |
| --- | --- | --- | --- | --- | --- |
| [1 0 0] | 14.7 | 56.76 | 3.6 to 4.3 | 0.06 to 0.10 | 0.96, 1.03, 1.93 |
| [0 1 0] | 63.1 | 9.43 | 4.3 to 26.5 | 0.12 to 0.28 | 1.02, 2.53, 3.97 |
| [0 0 1] | 43.0 | 14.98 | 3.6 to 26.3 | 0.09 to 0.27 | 0.93, 2.53, 3.29 |
| [1 1 0] | 12.8 | 49.79 | 4.1 to 6.2 | 0.07 to 0.29 | 1.31, 1.58, 2.02 |
| [1 0 1] | 11.6 | 54.85 | 4.9 to 5.2 | 0.04 to 0.32 | 1.36, 1.38, 1.87 |
| [1 0 −1] | 11.6 | 43.89 | 5.3 to 6.5 | 0.05 to 0.44 | 1.49, 1.51, 2.04 |
| [0 1 1] | 53.3 | 12.60 | 3.8 to 23.1 | 0.03 to 0.30 | 0.97, 2.36, 3.71 |
| [1 1 1] | 11.4 | 48.83 | 4.8 to 7.7 | 0.03 to 0.41 | 1.44, 1.60, 2.18 |
| [1 1 −1] | 11.6 | 39.93 | 5.4 to 8.4 | 0.05 to 0.48 | 1.53, 1.62, 2.32 |

Over all directions, given as Cartesian unit vectors, Young's modulus runs from 10.3 GPa along (0.74, 0.00, 0.67) to 63.1 GPa along (0.00, 1.00, 0.00), and the linear compressibility runs from 9.43 per TPa along (0.00, 1.00, 0.00) to 58.22 per TPa along (0.98, 0.00, 0.18). The shear modulus runs from 3.6 to 26.5 GPa, and Poisson's ratio from -0.02 to 0.62.

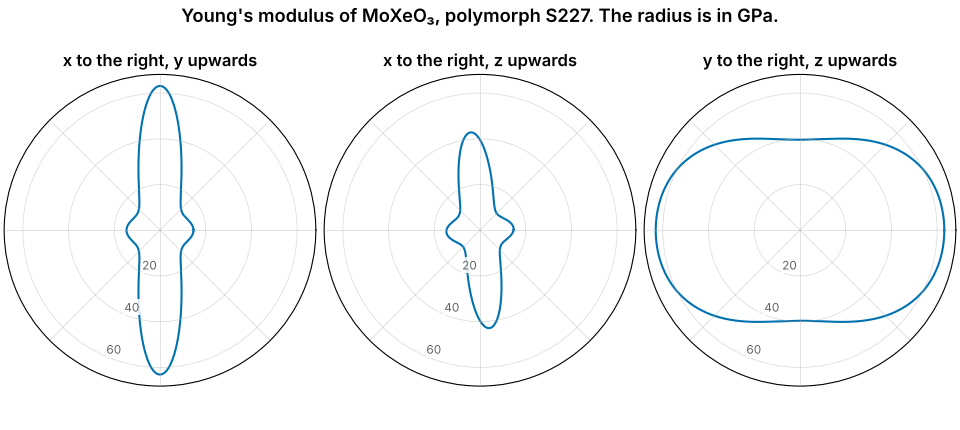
Young's modulus of polymorph S227 along each direction in the three Cartesian planes. An isotropic solid would give three equal circles. Over all directions, in these planes or not, it runs from 10.3 to 63.1 GPa.

### Sound and the Debye temperature

With the standard atomic masses, the cell's 2201.92 u in 880.80 Å³ make a density ρ of 4.151 g/cm³. In a polycrystal the longitudinal speed is √((K + 4G/3)/ρ) = 2.644 km/s and the transverse √(G/ρ) = 1.598 km/s. With these as v_l and v_t, Debye's mean speed is v = [(2/v_t³ + 1/v_l³)/3]^(−1/3) = 1.766 km/s. Averaging the single crystal's own 1/v³ over directions gives 1.532 km/s instead. With 40 atoms in the cell, Debye's wave number is k_D = (6π² N/V)^(1/3) = 1.3906 per Å, and the Debye temperature is ħ k_D v/k_B = 188 K. It governs the lattice's heat capacity at low temperatures, and ignores the optical branches.

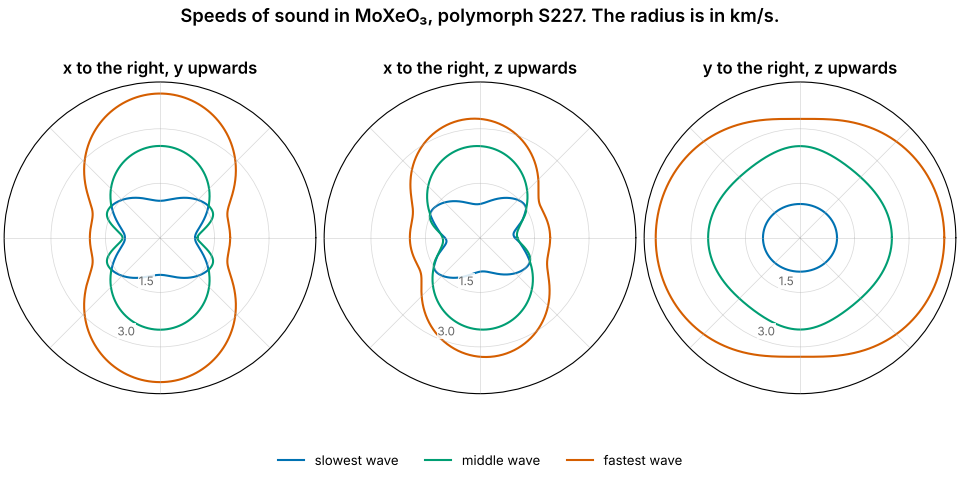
The phase speeds of the three sound waves of polymorph S227 along each direction in the three Cartesian planes. In these planes the slowest falls to 0.93 km/s, and the fastest reaches 3.97 km/s.

For error bars, the working above was repeated on 1,000 tensors. In each, every independent constant was shifted by a Gaussian draw with a standard deviation of 0.27 GPa. The noise in the pressure, 0.05 GPa, was drawn once for all the constants whose indices are both at most 3, and separately for each that has one such index. Half the range that holds the middle 68% of the results gives K = 14.9 ± 0.1 GPa, G = 10.6 ± 0.2 GPa, a Young's modulus of 25.7 ± 0.3 GPa, a Poisson's ratio of 0.212 ± 0.004, a longitudinal speed of 2.64 ± 0.01 km/s, a transverse speed of 1.60 ± 0.01 km/s and a Debye temperature of 188 ± 1 K. These leave out the uncertainty of Hill's mean itself, which the bounds put within ±2.7 GPa for K and ±3.6 GPa for G.

### Films

A film that is held to a substrate has an equal strain e in its plane and no stress on its faces. Its energy per volume is M e², where M is the plane's biaxial modulus, and its strain along the normal is proportional to e. The tensor gives these for the low-index planes:

| plane | biaxial modulus (GPa) | normal strain over e | energy at a misfit of 2% (meV/atom) |
| --- | --- | --- | --- |
| (1 0 0) | 59.5 | -0.60 | 3.3 |
| (0 1 0) | 33.5 | -0.18 | 1.8 |
| (0 0 1) | 43.7 | -0.27 | 2.4 |
| (1 1 0) | 31.5 | -0.48 | 1.7 |
| (1 0 1) | 41.1 | -0.71 | 2.3 |
| (1 0 −1) | 40.4 | -0.59 | 2.2 |
| (0 1 1) | 39.2 | -0.14 | 2.2 |
| (1 1 1) | 38.0 | -0.38 | 2.1 |
| (1 1 −1) | 36.9 | -0.35 | 2.0 |

### How far to trust it

These are the constants of a perfect crystal at 0 K without vibrations. Warming usually softens a crystal, and pores soften a polycrystal much more. No error bar here covers the functional's own error.

## Ideal strength of MoXeO3, polymorph S227

The ideal strength is the highest stress that a perfect crystal bears before it gives way. A real one fails at its flaws far sooner, but the ideal strength sets the limit, and shows which bonds go first and whether shear or tension is the easier way to fail.

The settings and the unstrained structure are those of the elastic constants: VASP with plane waves up to 600 eV and r²SCAN+rVV10, in a cell of 40 atoms with a 3×3×2 k-mesh. There is no spin polarisation or spin–orbit coupling. A load is applied in steps, each to the last one's relaxed cell. One strain is imposed, and the other five and the atoms relax until those stresses match the unstrained cell's, to forces under 10 meV/Å, or 20 after eight points. A relaxation starts from a guess in the open learned potential PET-OMat, where that stays near the start. That guess could break a bond too soon, so where the stress falls by over 3% straight after its highest, the step is done again without it. A load ends once its stress has fallen by about 2% from its highest, or after twelve steps, or at a step that doesn't settle. So only the first peak is found, which may be a slip or a change of structure rather than a fracture. The first pull is across the most widely spaced planes. The shear slides the most widely spaced planes along their shortest repeat, in one sense only. The cell keeps whatever symmetry the load leaves it, so a weaker way of failing that breaks that symmetry, or needs a larger cell, would be missed. The numbers of k-points and of points in the Fourier grids stay as they were, so along a stretch the k-mesh gets finer and the grids coarser.

For each point the listings have VASP's last cycle, its energy in eV and its stress, and then the largest force. The stress is in kbar, in the order xx, yy, zz, xy, yz, zx, and is positive in compression. In the tables it is multiplied by −0.1 and resolved on the load. It is the true stress, and the strain is the engineering one. Normal stresses first have the finite basis's offset taken off, which is 0.202 GPa, with tension positive, times the unstrained volume over the cell's own. The unstrained cell keeps a stress of -0.010 0.003 0.006 0.000 0.000 0.000 GPa, with tension positive and in the order xx, yy, zz, yz, xz, xy. Indices are the conventional cell's, and Cartesian directions refer to the frame that has x along a and y along b. The unstrained cell's last point was:

```
DAV:  14    -0.604446379936E+03   -0.18699E-08   -0.52230E-10  1652   0.116E-04
   1 F= -.60444638E+03 E0= -.60444638E+03  d E =-.807500E-45
  in kB      -1.91532    -2.05071    -2.07746     0.00000     0.00000     0.00351
```

Gaps are followed on the k-mesh alone, whose points are in the calculated cell's reciprocal vectors, so the true one may be smaller.

The levels, in eV, are:

```
on the mesh  k = 0.0000 0.0000 0.0000  highest filled -0.3952  lowest empty 1.0751
```

The gap is 1.0751 − (-0.3952) = 1.4703 eV.

### The pull across (1 0 0)

In Cartesian axes the pull is along (0.99, 0.00, 0.10). Each step adds a strain of 4% to the last cell. Step 2, where the stress falls, started without a guess.

Step 1:

```
point 1
DAV:  12    -0.603467794249E+03    0.14390E-05   -0.99214E-06  3048   0.118E-02
   1 F= -.60346779E+03 E0= -.60346779E+03  d E =-.393931E-40
  in kB     -86.64641   -20.86404   -12.75470     0.00000     0.00000    -0.81011
  largest force 3044.7 meV/Å
point 2
DAV:  14    -0.604167336478E+03   -0.66025E-06   -0.32041E-06  2384   0.898E-03
   1 F= -.60416734E+03 E0= -.60416734E+03  d E =-.151971E-23
  in kB      29.64525     1.63534     1.44406     0.00000     0.00000    -1.34926
  largest force 1821.1 meV/Å
point 3
DAV:  13    -0.604227019028E+03    0.16588E-05   -0.95884E-06  2768   0.122E-02
   1 F= -.60422702E+03 E0= -.60422702E+03  d E =-.355383E-64
  in kB      -0.53846     1.49715     0.78126     0.00000     0.00000     0.69706
  largest force 815.5 meV/Å
point 4
DAV:  15    -0.604282081924E+03    0.66665E-06   -0.56774E-06  2696   0.813E-03
   1 F= -.60428208E+03 E0= -.60428208E+03  d E =-.232528E-43
  in kB     -31.04010    -5.65494    -5.15474     0.00000     0.00000    -0.89014
  largest force 1131.0 meV/Å
point 5
DAV:  12    -0.604384586132E+03    0.78834E-06   -0.75287E-06  2864   0.959E-03
   1 F= -.60438459E+03 E0= -.60438459E+03  d E =-.409160E-40
  in kB      -3.65935    -1.70123    -2.01120     0.00000     0.00000    -0.76327
  largest force 314.6 meV/Å
point 6
DAV:  10    -0.604397283861E+03    0.15994E-05   -0.36947E-06  2336   0.157E-02
   1 F= -.60439728E+03 E0= -.60439728E+03  d E =-.104528E-44
  in kB      -4.60095    -1.70126    -1.86937     0.00000     0.00000    -0.47550
  largest force 61.5 meV/Å
point 7
DAV:   7    -0.604397566227E+03   -0.39341E-07   -0.96799E-06  3064   0.170E-02
   1 F= -.60439757E+03 E0= -.60439757E+03  d E =-.205860E-44
  in kB      -6.15718    -2.01416    -2.12047     0.00000     0.00000    -0.36744
  largest force 29.9 meV/Å
point 8
DAV:   7    -0.604397759751E+03    0.89793E-06   -0.92230E-06  2944   0.134E-02
   1 F= -.60439776E+03 E0= -.60439776E+03  d E =-.583262E-43
  in kB      -6.32170    -2.10131    -2.06117     0.00000     0.00000    -0.39095
  largest force 20.3 meV/Å
point 9
DAV:   7    -0.604397979810E+03   -0.12266E-05   -0.49255E-06  2752   0.113E-02
   1 F= -.60439798E+03 E0= -.60439798E+03  d E =-.431051E-43
  in kB      -5.84821    -1.99984    -2.03688     0.00000     0.00000    -0.42881
  largest force 16.2 meV/Å
```

The last point's cell, positions and forces are:

```
  volume of cell :      911.88
      direct lattice vectors                 reciprocal lattice vectors
     0.000000000  6.813309960  0.000000000    -0.000000000  0.146771541  0.000000000
    -0.787524812 -0.000000000  7.834657920    -0.000986613  0.000000000  0.127538819
    17.069493137  0.000000000  0.132045982     0.058538529 -0.000000000  0.005884181

 POSITION                                       TOTAL-FORCE (eV/Angst)
 -----------------------------------------------------------------------------------
     14.65463      3.24804      1.59969         0.001425      0.001333     -0.000567
      1.69687      6.66849      5.83506        -0.000849      0.000932     -0.000094
     12.63750      5.11463      1.51508         0.013317      0.000259      0.000444
      3.64447      1.69868      6.45162        -0.013317     -0.000259     -0.000444
     14.82154      1.36637      7.89299         0.001448     -0.000347      0.002418
      1.46043      5.44694      0.07371        -0.001448      0.000347     -0.002418
      1.62734      3.56527      6.36702        -0.001425     -0.001333      0.000567
     14.58510      0.14482      2.13164         0.000849     -0.000932      0.000094
      2.34655      1.45627      0.29582        -0.000199     -0.000072      0.000920
     13.93542      5.35704      7.67088         0.000199      0.000072     -0.000920
     -0.28499      1.70993      5.95406         0.012638      0.000377     -0.000800
     16.56696      5.10338      2.01264        -0.012638     -0.000377      0.000800
     14.19133      3.26183      6.04897         0.000849      0.000932      0.000094
      2.02110      6.65469      2.44969        -0.001425      0.001333      0.000567
     12.24373      5.10534      5.43241         0.013317     -0.000259      0.000444
      4.03823      1.70797      2.53429        -0.013317      0.000259     -0.000444
     15.21530      2.04028      3.97566         0.001448      0.000347      0.002418
      1.06667      4.77303      3.99104        -0.001448     -0.000347     -0.002418
      2.09063      3.55148      1.91773        -0.000849     -0.000932     -0.000094
     14.26086      0.15862      5.51702         0.001425     -0.001333     -0.000567
      1.95279      1.95039      4.21315        -0.000199      0.000072      0.000920
     14.32918      4.86292      3.75355         0.000199     -0.000072     -0.000920
      0.10877      1.69673      2.03673         0.012638     -0.000377     -0.000800
     16.17320      5.11658      5.92997        -0.012638      0.000377      0.000800
      1.22481      5.15935      1.75293         0.014308     -0.000609      0.001026
     15.05716      1.65396      6.21378        -0.014308      0.000609     -0.001026
     14.31028      5.14883      1.52058        -0.015824     -0.001153      0.003433
      1.97169      1.66448      6.44612         0.015824      0.001153     -0.003433
      0.83104      5.06061      5.67025         0.014308      0.000609      0.001026
     15.45092      1.75270      2.29645        -0.014308     -0.000609     -0.001026
     13.91651      5.07113      5.43791        -0.015824      0.001153      0.003433
      2.36545      1.74218      2.52879         0.015824     -0.001153     -0.003433
      8.69846      5.01063      6.96637         0.000452     -0.000434      0.000374
      7.58351      1.80268      1.00033        -0.000452      0.000434     -0.000374
      5.10885      5.28887      0.59959         0.001321      0.000434     -0.000708
     11.17312      1.52444      7.36712        -0.001321     -0.000434      0.000708
      9.09222      5.20933      3.04904         0.000452      0.000434      0.000374
      7.18974      1.60398      4.91766        -0.000452     -0.000434     -0.000374
      4.71509      4.93109      4.51692         0.001321     -0.000434     -0.000708
     11.56688      1.88222      3.44979        -0.001321      0.000434      0.000708
 -----------------------------------------------------------------------------------
    total drift:                               -0.000000      0.000000      0.000000
```

The levels, in eV, are:

```
on the mesh  k = 0.0000 0.0000 0.0000  highest filled -0.6524  lowest empty 0.8122
```

The gap is 0.8122 − (-0.6524) = 1.4646 eV.

Step 2:

```
point 1
DAV:  13    -0.603342228087E+03    0.90202E-06   -0.16270E-06  2176   0.788E-03
   1 F= -.60334223E+03 E0= -.60334223E+03  d E =-.281445E-24
  in kB     -86.32859   -20.13083   -11.98344     0.00000     0.00000    -1.06751
  largest force 3065.4 meV/Å
point 2
DAV:  14    -0.604036384618E+03   -0.44218E-06   -0.42029E-06  2560   0.100E-02
   1 F= -.60403638E+03 E0= -.60403638E+03  d E =-.394797E-21
  in kB      26.66603     1.63383     1.20036     0.00000     0.00000    -1.49805
  largest force 1859.9 meV/Å
point 3
DAV:  12    -0.604054303231E+03   -0.13849E-05   -0.15570E-05  4088   0.201E-02
   1 F= -.60405430E+03 E0= -.60405430E+03  d E =-.286974E-13
  in kB       0.36996     2.84846     1.14961     0.00000     0.00000     0.45906
  largest force 930.3 meV/Å
point 4
DAV:  13    -0.604182869998E+03    0.88033E-06   -0.18875E-05  3096   0.148E-02
   1 F= -.60418287E+03 E0= -.60418287E+03  d E =-.116603E-13
  in kB     -30.10836    -4.54881    -3.97134     0.00000     0.00000    -0.48206
  largest force 1069.8 meV/Å
point 5
DAV:  13    -0.604278585430E+03    0.49479E-06   -0.59064E-06  2744   0.947E-03
   1 F= -.60427859E+03 E0= -.60427859E+03  d E =-.848234E-43
  in kB     -10.61903    -1.53589    -1.64448     0.00000     0.00000    -0.77782
  largest force 184.7 meV/Å
point 6
DAV:  10    -0.604282260255E+03    0.18148E-05   -0.82075E-06  3208   0.187E-02
   1 F= -.60428226E+03 E0= -.60428226E+03  d E =-.124123E-12
  in kB      -4.13935    -1.74904    -2.15493     0.00000     0.00000    -0.64798
  largest force 142.2 meV/Å
point 7
DAV:   9    -0.604288298669E+03    0.11058E-05   -0.61077E-06  2648   0.158E-02
   1 F= -.60428830E+03 E0= -.60428830E+03  d E =-.419754E-54
  in kB      -6.26956    -2.03126    -1.92998     0.00000     0.00000    -0.61338
  largest force 71.1 meV/Å
point 8
DAV:   8    -0.604290240117E+03   -0.11905E-05   -0.14530E-05  2984   0.156E-02
   1 F= -.60429024E+03 E0= -.60429024E+03  d E =-.570464E-11
  in kB      -7.48269    -1.96334    -2.11109     0.00000     0.00000    -0.49116
  largest force 46.2 meV/Å
point 9
DAV:   9    -0.604295033236E+03   -0.10143E-05   -0.80217E-06  2712   0.152E-02
   1 F= -.60429503E+03 E0= -.60429503E+03  d E =-.653731E-13
  in kB      -7.80860    -1.86218    -2.25164     0.00000     0.00000    -0.35749
  largest force 80.2 meV/Å
point 10
DAV:  10    -0.604305269189E+03   -0.12884E-05   -0.50941E-06  2472   0.113E-02
   1 F= -.60430527E+03 E0= -.60430527E+03  d E =-.238518E-63
  in kB      -7.16093    -1.76299    -2.31568     0.00000     0.00000    -0.29212
  largest force 65.7 meV/Å
point 11
DAV:  10    -0.604319141523E+03   -0.13764E-05   -0.25915E-06  2072   0.106E-02
   1 F= -.60431914E+03 E0= -.60431914E+03  d E =-.287348E-19
  in kB      -6.54111    -1.75999    -2.39453     0.00000     0.00000    -0.20787
  largest force 54.8 meV/Å
point 12
DAV:  10    -0.604333615798E+03   -0.13579E-05   -0.35289E-06  2192   0.898E-03
   1 F= -.60433362E+03 E0= -.60433362E+03  d E =-.287354E-34
  in kB      -5.93656    -1.80114    -2.21880     0.00000     0.00000    -0.23896
  largest force 37.5 meV/Å
point 13
DAV:  10    -0.604345631610E+03   -0.13074E-05   -0.40547E-06  2320   0.101E-02
   1 F= -.60434563E+03 E0= -.60434563E+03  d E =-.233815E-11
  in kB      -5.11793    -1.95477    -1.94682     0.00000     0.00000    -0.31974
  largest force 13.9 meV/Å
point 14
DAV:  10    -0.604350335438E+03   -0.13611E-05   -0.41144E-06  2336   0.874E-03
   1 F= -.60435034E+03 E0= -.60435034E+03  d E =-.188785E-12
  in kB      -4.51568    -1.90890    -1.92893     0.00000     0.00000    -0.40643
  largest force 25.1 meV/Å
point 15
DAV:   9    -0.604350804600E+03   -0.65862E-07   -0.45862E-06  2320   0.112E-02
   1 F= -.60435080E+03 E0= -.60435080E+03  d E =-.135813E-13
  in kB      -4.65434    -1.98459    -1.73049     0.00000     0.00000    -0.34615
  largest force 19.6 meV/Å
```

The last point's cell, positions and forces are:

```
  volume of cell :      941.47
      direct lattice vectors                 reciprocal lattice vectors
    -0.000000000  6.844487780  0.000000000     0.000000000  0.146102971  0.000000000
    -0.671319829  0.000000000  7.755320423    -0.003316443 -0.000000000  0.128656658
    17.696951707 -0.000000000  0.456182662     0.056381100  0.000000000  0.004880488

 POSITION                                       TOTAL-FORCE (eV/Angst)
 -----------------------------------------------------------------------------------
     15.31130      3.26552      1.90926         0.003839     -0.000973     -0.001778
      1.79111      6.70643      5.71692        -0.000215     -0.002971      0.000786
     13.29852      5.12364      1.87738        -0.006424      0.006729      0.003225
      3.72711      1.72084      6.33413         0.006424     -0.006729     -0.003225
     15.52777      1.34631      8.15786         0.002404      0.000433      0.001549
      1.49786      5.49818      0.05364        -0.002404     -0.000433     -0.001549
      1.71433      3.57897      6.30225        -0.003839      0.000973      0.001778
     15.23452      0.13806      2.49458         0.000215      0.002971     -0.000786
      2.32400      1.44113      0.26473         0.000750     -0.000300      0.002849
     14.70163      5.40336      7.94677        -0.000750      0.000300     -0.002849
     -0.21407      1.72022      5.89316         0.007601      0.000723     -0.003475
     17.23970      5.12427      2.31835        -0.007601     -0.000723      0.003475
     14.89886      3.28418      6.37224         0.000215     -0.002971     -0.000786
      2.04999      6.68777      2.42459        -0.003839     -0.000973      0.001778
     12.96286      5.14309      5.75504        -0.006424     -0.006729      0.003225
      4.06277      1.70140      2.45647         0.006424      0.006729     -0.003225
     15.86343      2.07594      4.28020         0.002404     -0.000433      0.001549
      1.16220      4.76855      3.93130        -0.002404      0.000433     -0.001549
      2.12677      3.56030      1.83926        -0.000215      0.002971      0.000786
     14.97564      0.15672      5.78692         0.003839      0.000973     -0.001778
      1.98834      1.98112      4.14240         0.000750      0.000300      0.002849
     15.03729      4.86337      4.06911        -0.000750     -0.000300     -0.002849
      0.12159      1.70202      2.01550         0.007601     -0.000723     -0.003475
     16.90404      5.14246      6.19601        -0.007601      0.000723      0.003475
      1.26780      5.18112      1.73234         0.019324      0.001931     -0.002215
     15.75783      1.66337      6.47917        -0.019324     -0.001931      0.002215
     14.96934      5.17076      1.88086        -0.007944     -0.001887     -0.001788
      2.05629      1.67373      6.33064         0.007944      0.001887      0.001788
      0.93214      5.08561      5.61000         0.019324     -0.001931     -0.002215
     16.09349      1.75887      2.60151        -0.019324      0.001931      0.002215
     14.63368      5.09597      5.75852        -0.007944      0.001887     -0.001788
      2.39195      1.74852      2.45298         0.007944     -0.001887      0.001788
      9.44049      4.44204      6.58647         0.010521      0.001217      0.000343
      7.58514      2.40245      1.62504        -0.010521     -0.001217     -0.000343
      5.21820      5.68274      0.54413        -0.004834      0.004493      0.001927
     11.80743      1.16174      7.66737         0.004834     -0.004493     -0.001927
      9.77615      5.82469      2.70881         0.010521     -0.001217      0.000343
      7.24948      1.01980      5.50270        -0.010521      0.001217     -0.000343
      4.88254      4.58399      4.42179        -0.004834     -0.004493      0.001927
     12.14309      2.26050      3.78971         0.004834      0.004493     -0.001927
 -----------------------------------------------------------------------------------
    total drift:                               -0.000000      0.000000     -0.000000
```

The levels, in eV, are:

```
on the mesh  k = 0.0000 0.0000 0.0000  highest filled -1.2423  lowest empty 0.4915
```

The gap is 0.4915 − (-1.2423) = 1.7338 eV.

The table follows the longest of each kind of bond that the unstrained crystal has, which are the contacts within 1.2 times an atom's nearest distance and under 1 Å longer than the sum of the covalent radii, or else under 1.1 times that sum, counting only a cation's distances to anions. Together, the steps are:

| strain (%) | stress (GPa) | energy (meV/atom) | volume (Å³/atom) | space group | gap on the mesh (eV) | longest Mo–O (Å) |
| --- | --- | --- | --- | --- | --- | --- |
| 0.00 | -0.010 | 0.00 | 22.020 | P21/c | 1.470 | 2.297 |
| 4.00 | 0.395 | 1.21 | 22.797 | P21/c | 1.465 | 2.310 |
| 8.16 | 0.281 | 2.39 | 23.537 | P21/c | 1.734 | 2.313 |

In the relaxed steps the other five stresses stay within 0.025 GPa of the unstrained cell's. The first step's rise in stress over its strain is 10.1 GPa, where the elastic tensor, calculated separately, gives 14.6 for a very small one. The work of a step is the mean of stress times volume at its two ends, times its logarithmic strain, summed over the components. Up to step 1 that comes to 1.1 meV per atom, against a rise in energy of 1.2.

The highest stress is 0.39 GPa, at step 1, so the peak lies at a strain between 0.0 and 8.2%. If the curve bends downwards, no step rises by more than the one before it, so the peak is at most 2 × 0.395 − (-0.010) = 0.80 GPa. The strength is then 0.39 to 0.80 GPa. At step 2 the bond that has stretched most in proportion, which need not be the longest, is Mo–O, from 2.30 Å at rest to 2.31.

### The shear on (−1 0 0) along [0 1 0]

In Cartesian axes the plane's normal is (-0.99, 0.00, -0.10), and the side that it faces slides along (0.00, 1.00, 0.00). Each step adds a strain of 5.3% to the last cell. Step 4, where the stress falls, started without a guess.

Step 1:

```
point 1
DAV:  12    -0.604089519993E+03    0.16549E-05   -0.27371E-06  2792   0.847E-03
   1 F= -.60408952E+03 E0= -.60408952E+03  d E =-.264426E-15
  in kB      -3.17034    -0.38569    -1.88570    23.76315     7.83206     0.44889
  largest force 1634.8 meV/Å
point 2
DAV:  12    -0.604381931193E+03   -0.22553E-06   -0.15987E-06  2792   0.105E-02
   1 F= -.60438193E+03 E0= -.60438193E+03  d E =-.103923E-12
  in kB      -1.72747    -0.74852    -2.38143     4.91924     0.18061     0.27948
  largest force 187.5 meV/Å
point 3
DAV:  10    -0.604403515579E+03   -0.60733E-06   -0.17846E-05  5040   0.342E-02
   1 F= -.60440352E+03 E0= -.60440352E+03  d E =-.586840E-14
  in kB      -3.24585    -1.88330    -1.76898     2.81214     0.08358    -0.04743
  largest force 85.8 meV/Å
point 4
DAV:   9    -0.604407462847E+03   -0.11642E-05   -0.57874E-06  3176   0.166E-02
   1 F= -.60440746E+03 E0= -.60440746E+03  d E =-.184335E-11
  in kB      -1.80097    -2.43529    -1.96931     2.63010     0.48711    -0.07407
  largest force 78.5 meV/Å
point 5
DAV:   9    -0.604409195687E+03   -0.14158E-06   -0.54189E-06  3168   0.168E-02
   1 F= -.60440920E+03 E0= -.60440920E+03  d E =-.963140E-54
  in kB      -1.77873    -2.39937    -2.02825     2.70065     0.25145    -0.04154
  largest force 71.3 meV/Å
point 6
DAV:   9    -0.604410311857E+03   -0.10946E-05   -0.57402E-06  3072   0.163E-02
   1 F= -.60441031E+03 E0= -.60441031E+03  d E =-.449217E-54
  in kB      -2.35602    -2.07610    -2.17961     2.63571     0.25242     0.00137
  largest force 39.8 meV/Å
point 7
DAV:   7    -0.604410496798E+03   -0.11055E-05   -0.17211E-05  5280   0.326E-02
   1 F= -.60441050E+03 E0= -.60441050E+03  d E =-.579693E-11
  in kB      -2.21296    -2.22106    -2.12050     2.58117     0.23492     0.02173
  largest force 29.5 meV/Å
point 8
DAV:   9    -0.604410135148E+03   -0.74798E-06   -0.41417E-06  3136   0.148E-02
   1 F= -.60441014E+03 E0= -.60441014E+03  d E =-.181258E-53
  in kB      -2.36831    -2.55880    -2.14139     2.34487     0.26429    -0.02986
  largest force 33.7 meV/Å
point 9
DAV:   9    -0.604410727070E+03   -0.19910E-06   -0.29703E-06  2936   0.147E-02
   1 F= -.60441073E+03 E0= -.60441073E+03  d E =-.159015E-52
  in kB      -1.80468    -2.03073    -2.02945     2.51111     0.27176    -0.01689
  largest force 11.4 meV/Å
```

The last point's cell, positions and forces are:

```
  volume of cell :      882.21
      direct lattice vectors                 reciprocal lattice vectors
    -0.000461151  6.837118895  0.004436023     0.007784195  0.146260503  0.000707966
    -0.811528981  0.005155560  7.857781188    -0.000093299 -0.000082570  0.127252807
    16.419785683 -0.873940207  0.011471601     0.060897742  0.000000027  0.006289343

 POSITION                                       TOTAL-FORCE (eV/Angst)
 -----------------------------------------------------------------------------------
     14.06526      2.40804      1.49891         0.002914     -0.003211      0.001626
      1.72390      6.67627      5.89358        -0.002188      0.002523     -0.000624
     12.00189      4.22212      1.38292        -0.001383      0.000594      0.000051
      3.60590      1.74622      6.49077         0.001383     -0.000594     -0.000051
     14.15187      0.51985      7.78822         0.002261      0.000508     -0.001810
      1.45593      5.44848      0.08547        -0.002261     -0.000508      0.001810
      1.54254      3.56030      6.37477        -0.002914      0.003211     -0.001626
     13.88390     -0.70793      1.98011         0.002188     -0.002523      0.000624
      2.32908      1.46493      0.30203        -0.000571     -0.001679      0.001299
     13.27871      4.50340      7.57166         0.000571      0.001679     -0.001299
     -0.30016      1.64700      5.95952         0.005411     -0.002882     -0.002285
     15.90796      4.32133      1.91417        -0.005411      0.002882      0.002285
     13.60104      2.42491      5.92680         0.002580     -0.003148      0.001352
      2.05894      6.66359      2.45182        -0.000654      0.002906      0.002047
     11.59769      4.21463      5.33687        -0.001498     -0.000566      0.000305
      4.01010      1.75370      2.53682         0.001498      0.000566     -0.000305
     14.55824      1.14495      3.86049         0.002166     -0.001277     -0.002127
      1.04956      4.82338      4.01320        -0.002166      0.001277      0.002127
      2.00676      3.54343      1.94689        -0.002580      0.003148     -0.001352
     13.54885     -0.69526      5.42187         0.000654     -0.002906     -0.002047
      1.92932      1.92818      4.23222        -0.000919     -0.000624     -0.000094
     13.67848      4.04016      3.64147         0.000919      0.000624      0.000094
      0.09923      1.63201      2.05007         0.004005     -0.003383      0.000626
     15.50856      4.33633      5.82361        -0.004005      0.003383     -0.000626
      1.21579      5.18692      1.76790         0.010900      0.000986     -0.003165
     14.39201      0.78142      6.10579        -0.010900     -0.000986      0.003165
     13.67324      4.30122      1.39670        -0.003329      0.001398      0.000301
      1.93455      1.66712      6.47699         0.003329     -0.001398     -0.000301
      0.81430      5.09599      5.69448         0.011113      0.001089     -0.001309
     14.79349      0.87234      2.17921        -0.011113     -0.001089      0.001309
     13.27097      4.22999      5.32858        -0.001242      0.001031     -0.001396
      2.33683      1.73834      2.54510         0.001242     -0.001031      0.001396
      8.24736      4.60606      6.94348         0.001023      0.001099      0.000994
      7.36044      1.36227      0.93021        -0.001023     -0.001099     -0.000994
      5.01649      4.93979      0.61813        -0.000479     -0.001057      0.001120
     10.59131      1.02855      7.25556         0.000479      0.001057     -0.001120
      8.67848      4.69895      3.02193        -0.000063     -0.000158      0.000171
      6.92932      1.26938      4.85176         0.000063      0.000158     -0.000171
      4.61257      4.75300      4.55059         0.000133     -0.000098      0.000347
     10.99523      1.21533      3.32309        -0.000133      0.000098     -0.000347
 -----------------------------------------------------------------------------------
    total drift:                               -0.000000      0.000000      0.000000
```

The levels, in eV, are:

```
on the mesh  k = 0.0000 0.0000 0.0000  highest filled -0.4185  lowest empty 1.0620
```

The gap is 1.0620 − (-0.4185) = 1.4805 eV.

Step 2:

```
point 1
DAV:  12    -0.603978631241E+03    0.13379E-05   -0.34110E-06  2728   0.883E-03
   1 F= -.60397863E+03 E0= -.60397863E+03  d E =-.201525E-14
  in kB      -2.38602    -0.14992    -1.64843    26.35564     8.06247     0.61998
  largest force 1667.1 meV/Å
point 2
DAV:  12    -0.604267181259E+03   -0.38431E-06   -0.14709E-06  2776   0.112E-02
   1 F= -.60426718E+03 E0= -.60426718E+03  d E =-.132348E-58
  in kB      -1.77145    -0.58257    -2.39104     7.69140     0.76325     0.65047
  largest force 161.1 meV/Å
point 3
DAV:  10    -0.604282145322E+03   -0.73329E-06   -0.15061E-05  5064   0.305E-02
   1 F= -.60428215E+03 E0= -.60428215E+03  d E =-.187533E-13
  in kB      -2.78441    -1.96538    -1.65910     5.89298    -0.05629    -0.11787
  largest force 93.1 meV/Å
point 4
DAV:   9    -0.604285997401E+03    0.95596E-06   -0.16634E-05  4856   0.288E-02
   1 F= -.60428600E+03 E0= -.60428600E+03  d E =-.489610E-13
  in kB      -2.39974    -2.56099    -1.80573     5.62352     0.93051     0.05270
  largest force 84.2 meV/Å
point 5
DAV:   9    -0.604288010003E+03   -0.16362E-05   -0.26982E-06  2784   0.160E-02
   1 F= -.60428801E+03 E0= -.60428801E+03  d E =-.290097E-12
  in kB      -1.56788    -1.94418    -2.02180     5.90182     0.70188     0.04497
  largest force 44.5 meV/Å
point 6
DAV:   7    -0.604288448679E+03   -0.59550E-06   -0.14108E-05  4976   0.256E-02
   1 F= -.60428845E+03 E0= -.60428845E+03  d E =-.794008E-13
  in kB      -2.02399    -2.04002    -2.06459     5.78799     0.52124     0.02801
  largest force 13.8 meV/Å
point 7
DAV:   9    -0.604288232157E+03   -0.91581E-06   -0.88044E-06  3928   0.187E-02
   1 F= -.60428823E+03 E0= -.60428823E+03  d E =-.248250E-12
  in kB      -2.83806    -2.24480    -2.08197     5.60664     0.53325     0.05156
  largest force 38.8 meV/Å
point 8
DAV:   8    -0.604288731401E+03   -0.17302E-05   -0.59522E-06  3280   0.132E-02
   1 F= -.60428873E+03 E0= -.60428873E+03  d E =-.382191E-12
  in kB      -2.02662    -2.02263    -2.03589     5.74758     0.59064     0.01329
  largest force 13.1 meV/Å
point 9
DAV:   7    -0.604288650950E+03   -0.36380E-08   -0.15900E-06  2648   0.108E-02
   1 F= -.60428865E+03 E0= -.60428865E+03  d E =-.717544E-12
  in kB      -1.78770    -2.04230    -2.06861     5.70440     0.62110     0.01808
  largest force 7.2 meV/Å
```

The last point's cell, positions and forces are:

```
  volume of cell :      889.40
      direct lattice vectors                 reciprocal lattice vectors
    -0.000626626  6.859658150  0.006136460     0.015493076  0.145779992  0.001433438
    -0.792510622  0.006857025  7.868361184    -0.000445822 -0.000113693  0.127046463
    16.472513790 -1.751204088  0.056236987     0.060686329  0.000000076  0.006112399

 POSITION                                       TOTAL-FORCE (eV/Angst)
 -----------------------------------------------------------------------------------
     14.13350      1.56099      1.56861         0.000563     -0.001537      0.000117
      1.74321     -0.17308      5.90137         0.000993     -0.000748      0.002797
     12.06630      3.37696      1.44678        -0.001800      0.000024      0.000578
      3.61308      1.73836      6.48395         0.001800     -0.000024     -0.000578
     14.19656     -0.32137      7.84353        -0.000326     -0.000739      0.000518
      1.48281      5.43668      0.08720         0.000326      0.000739     -0.000518
      1.54587      3.55432      6.36213        -0.000563      0.001537     -0.000117
     13.93616      5.28840      2.02937        -0.000993      0.000748     -0.002797
      2.32547      1.46779      0.29602         0.000137     -0.000591     -0.001054
     13.35390      3.64752      7.63471        -0.000137      0.000591      0.001054
     -0.29323      1.63436      5.97759         0.004932     -0.000049     -0.000019
     15.97261      3.48095      1.95315        -0.004932      0.000049      0.000019
     13.68671      1.57610      5.96680         0.000328     -0.001018      0.000548
      2.07381     -0.18598      2.43711         0.000709     -0.000209     -0.000185
     11.67506      3.36544      5.39624        -0.001391     -0.000350      0.000655
      4.00431      1.74987      2.53449         0.001391      0.000350     -0.000655
     14.62627      0.26716      3.91280        -0.000014     -0.000051     -0.000419
      1.05310      4.84815      4.01793         0.000014      0.000051      0.000419
      1.99266      3.53921      1.96394        -0.000328      0.001018     -0.000548
     13.60557      5.30129      5.49363        -0.000709      0.000209      0.000185
      1.92238      1.90784      4.23109        -0.000948     -0.000264     -0.000303
     13.75699      3.20748      3.69964         0.000948      0.000264      0.000303
      0.09825      1.62156      2.04143         0.004895     -0.000266     -0.000875
     15.58112      3.49375      5.88930        -0.004895      0.000266      0.000875
      1.22738      5.19530      1.77079         0.002837     -0.004078      0.000569
     14.45199     -0.07999      6.15994        -0.002837      0.004078     -0.000569
     13.73772      3.45298      1.45245         0.002637      0.001495     -0.003564
      1.94165      1.66233      6.47828        -0.002637     -0.001495      0.003564
      0.83165      5.10903      5.70348         0.002680     -0.005541     -0.003840
     14.84773      0.00628      2.22726        -0.002680      0.005541      0.003840
     13.34825      3.38482      5.38771        -0.001692      0.000037     -0.002992
      2.33113      1.73049      2.54303         0.001692     -0.000037      0.002992
      8.27867      4.16736      6.97565        -0.000110     -0.001018      0.000175
      7.40071      0.94796      0.95509         0.000110      0.001018     -0.000175
      5.05049      4.65133      0.63911         0.000012     -0.000172     -0.000558
     10.62889      0.46398      7.29163        -0.000012      0.000172      0.000558
      8.71150      4.19268      3.05113        -0.001403      0.000656     -0.000054
      6.96788      0.92263      4.87960         0.001403     -0.000656      0.000054
      4.62102      4.58798      4.57373        -0.000190     -0.001243     -0.000964
     11.05835      0.52734      3.35700         0.000190      0.001243      0.000964
 -----------------------------------------------------------------------------------
    total drift:                               -0.000000      0.000000      0.000000
```

The levels, in eV, are:

```
on the mesh  k = 0.0000 0.0000 0.0000  highest filled -0.4954  lowest empty 1.0019
```

The gap is 1.0019 − (-0.4954) = 1.4973 eV.

Step 3:

```
point 1
DAV:  12    -0.603760639530E+03    0.11322E-05   -0.21716E-06  2720   0.834E-03
   1 F= -.60376064E+03 E0= -.60376064E+03  d E =-.456351E-14
  in kB      -2.30199     0.43083    -1.44859    29.41222     8.29596     0.74964
  largest force 1667.3 meV/Å
point 2
DAV:  12    -0.604049009850E+03   -0.11587E-05   -0.22752E-06  2744   0.144E-02
   1 F= -.60404901E+03 E0= -.60404901E+03  d E =-.251660E-12
  in kB      -1.08159    -0.58809    -2.41030    10.18475     0.19789     0.14447
  largest force 187.4 meV/Å
point 3
DAV:  11    -0.604051277209E+03   -0.92843E-06   -0.10283E-05  4312   0.147E-02
   1 F= -.60405128E+03 E0= -.60405128E+03  d E =-.391398E-11
  in kB      -1.81068    -1.53067    -1.59223     8.87195     1.30276     0.64316
  largest force 156.3 meV/Å
point 4
DAV:  10    -0.604067595556E+03    0.16801E-06   -0.12544E-05  4488   0.210E-02
   1 F= -.60406760E+03 E0= -.60406760E+03  d E =-.206034E-63
  in kB      -1.56636    -2.00274    -1.67675     8.89186     1.06386     0.05095
  largest force 130.1 meV/Å
point 5
DAV:  10    -0.604071301102E+03   -0.68438E-06   -0.43791E-06  3120   0.140E-02
   1 F= -.60407130E+03 E0= -.60407130E+03  d E =-.120421E-61
  in kB      -1.09719    -2.24338    -2.30007     8.45848     0.92731     0.06142
  largest force 74.4 meV/Å
point 6
DAV:  10    -0.604074319532E+03    0.63530E-06   -0.43297E-06  2944   0.113E-02
   1 F= -.60407432E+03 E0= -.60407432E+03  d E =-.103911E-58
  in kB      -1.23764    -1.65186    -2.08966     8.21120     0.86996     0.16799
  largest force 49.9 meV/Å
point 7
DAV:  10    -0.604075600655E+03    0.98032E-06   -0.45842E-06  3120   0.128E-02
   1 F= -.60407560E+03 E0= -.60407560E+03  d E =-.136445E-56
  in kB      -2.18322    -1.81976    -1.84161     7.82101     0.70542     0.05740
  largest force 26.5 meV/Å
point 8
DAV:  10    -0.604076691787E+03    0.65592E-06   -0.32345E-06  2576   0.107E-02
   1 F= -.60407669E+03 E0= -.60407669E+03  d E =-.223897E-14
  in kB      -2.28569    -2.13178    -2.02792     7.45091     0.84280     0.09576
  largest force 27.7 meV/Å
point 9
DAV:   9    -0.604077133986E+03    0.75422E-06   -0.54092E-06  3384   0.153E-02
   1 F= -.60407713E+03 E0= -.60407713E+03  d E =-.393146E-13
  in kB      -1.77816    -1.92121    -2.05713     7.24824     0.78207     0.05295
  largest force 28.0 meV/Å
point 10
DAV:   9    -0.604077409074E+03   -0.13039E-05   -0.40666E-06  2512   0.132E-02
   1 F= -.60407741E+03 E0= -.60407741E+03  d E =-.253333E-13
  in kB      -1.93074    -1.95070    -2.02526     7.33716     0.78333     0.07202
  largest force 10.8 meV/Å
```

The last point's cell, positions and forces are:

```
  volume of cell :      915.65
      direct lattice vectors                 reciprocal lattice vectors
    -0.000782792  6.872345704  0.008068257     0.022633505  0.145510988  0.001971397
    -0.735939702  0.007747933  7.877399561    -0.001647424 -0.000149043  0.126791683
    16.893681496 -2.630659402  0.216409949     0.059123011  0.000000250  0.005523519

 POSITION                                       TOTAL-FORCE (eV/Angst)
 -----------------------------------------------------------------------------------
     14.54108      0.69655      1.75441        -0.005743      0.004204     -0.001820
      1.75489     -0.17621      5.88727         0.004889      0.002987      0.002290
     12.49876      2.54460      1.67092         0.005596      0.000042      0.000121
      3.65820      1.70484      6.43095        -0.005596     -0.000042     -0.000121
     14.62929     -1.17244      8.01709        -0.001870     -0.001301      0.001717
      1.52767      5.42188      0.08478         0.001870      0.001301     -0.001717
      1.61588      3.55289      6.34746         0.005743     -0.004204      0.001820
     14.40207      4.42565      2.21461        -0.004889     -0.002987     -0.002290
      2.35025      1.46732      0.28513         0.002360     -0.000087     -0.001993
     13.80671      2.78211      7.81675        -0.002360      0.000087      0.001993
     -0.25837      1.66638      6.01791         0.006771     -0.000114      0.000861
     16.41533      2.58306      2.08397        -0.006771      0.000114     -0.000861
     14.11985      0.70787      6.12889        -0.006014      0.004334     -0.001252
      2.06600     -0.19214      2.42909         0.004687      0.001195      0.000728
     12.13958      2.53518      5.55606        -0.000506     -0.001939     -0.000561
      4.01738      1.71426      2.54582         0.000506      0.001939      0.000561
     15.10435     -0.59828      4.08566        -0.001880     -0.000363      0.000298
      1.05261      4.84772      4.01621         0.001880      0.000363     -0.000298
      2.03711      3.54156      1.97299         0.006014     -0.004334      0.001252
     14.09096      4.44158      5.67279        -0.004687     -0.001195     -0.000728
      1.91977      1.89816      4.21982         0.002220      0.000984      0.000993
     14.23719      2.35127      3.88206        -0.002220     -0.000984     -0.000993
      0.11398      1.65437      2.00514         0.010716      0.000269     -0.001162
     16.04298      2.59506      6.09674        -0.010716     -0.000269      0.001162
      1.25034      5.18775      1.76563        -0.001918      0.004333     -0.004144
     14.90662     -0.93832      6.33625         0.001918     -0.004333      0.004144
     14.17098      2.59234      1.63538        -0.006912     -0.000746      0.003030
      1.98598      1.65709      6.46650         0.006912      0.000746     -0.003030
      0.86954      5.10363      5.70780        -0.000288      0.002741     -0.005576
     15.28742     -0.85420      2.39408         0.000288     -0.002741      0.005576
     13.81258      2.52586      5.56578         0.001118      0.001089      0.003290
      2.34438      1.72358      2.53609        -0.001118     -0.001089     -0.003290
      8.38798      3.76414      7.02469         0.002956      0.002242      0.000706
      7.76898      0.48530      1.07719        -0.002956     -0.002242     -0.000706
      5.12194      4.49589      0.60782         0.000713     -0.000290     -0.000450
     11.03502     -0.24645      7.49406        -0.000713      0.000290      0.000450
      8.80698      3.76128      3.09760        -0.004281      0.001786      0.000104
      7.34998      0.48815      5.00428         0.004281     -0.001786     -0.000104
      4.63912      4.55681      4.53941        -0.000376     -0.000265     -0.002839
     11.51784     -0.30737      3.56247         0.000376      0.000265      0.002839
 -----------------------------------------------------------------------------------
    total drift:                               -0.000000      0.000000      0.000000
```

The levels, in eV, are:

```
on the mesh  k = 0.0000 0.0000 0.0000  highest filled -0.7024  lowest empty 0.8079
```

The gap is 0.8079 − (-0.7024) = 1.5103 eV.

Step 4:

```
point 1
DAV:  12    -0.603496123577E+03    0.18967E-05   -0.37754E-06  2760   0.982E-03
   1 F= -.60349612E+03 E0= -.60349612E+03  d E =-.791917E-13
  in kB      -2.44697     0.66954    -1.33375    30.26111     8.30450     0.91612
  largest force 1644.1 meV/Å
point 2
DAV:  12    -0.603822573071E+03   -0.15060E-05   -0.10523E-05  3864   0.164E-02
   1 F= -.60382257E+03 E0= -.60382257E+03  d E =-.159514E-62
  in kB      -0.70583    -0.62099    -1.85947    10.70153     0.53514     0.37524
  largest force 202.3 meV/Å
point 3
DAV:  13    -0.603873365355E+03    0.19882E-05   -0.21069E-06  2608   0.972E-03
   1 F= -.60387337E+03 E0= -.60387337E+03  d E =-.276308E-13
  in kB      -1.24262    -0.87976    -1.75800     7.18124     0.54398     0.11333
  largest force 78.6 meV/Å
point 4
DAV:  15    -0.603904621524E+03    0.15722E-05   -0.59772E-07  2320   0.425E-03
   1 F= -.60390462E+03 E0= -.60390462E+03  d E =-.864446E-39
  in kB      -1.25095    -2.37393    -1.92406     4.17512     0.77673    -0.04959
  largest force 80.0 meV/Å
point 5
DAV:  15    -0.603923688268E+03    0.69593E-06   -0.10841E-06  2320   0.564E-03
   1 F= -.60392369E+03 E0= -.60392369E+03  d E =-.810800E-26
  in kB      -1.31981    -2.48101    -2.13919     3.10195     0.66620    -0.06294
  largest force 150.0 meV/Å
point 6
DAV:  10    -0.603943105928E+03    0.91641E-06   -0.26601E-06  2872   0.156E-02
   1 F= -.60394311E+03 E0= -.60394311E+03  d E =-.266455E-24
  in kB      -2.63255    -2.14716    -1.81021     2.72219     0.25262    -0.20820
  largest force 74.7 meV/Å
point 7
DAV:  13    -0.603961783677E+03   -0.14397E-05   -0.86773E-07  2320   0.591E-03
   1 F= -.60396178E+03 E0= -.60396178E+03  d E =-.169079E-24
  in kB      -3.51005    -2.13177    -1.86425     2.55417     0.28140    -0.08310
  largest force 132.8 meV/Å
point 8
DAV:  15    -0.603983034945E+03   -0.23809E-06   -0.39987E-07  2296   0.382E-03
   1 F= -.60398303E+03 E0= -.60398303E+03  d E =-.169503E-25
  in kB      -3.16683    -1.99184    -2.02727     2.04532     0.19102    -0.00741
  largest force 186.6 meV/Å
point 9
DAV:  13    -0.604007179094E+03   -0.19806E-05   -0.91789E-07  2320   0.558E-03
   1 F= -.60400718E+03 E0= -.60400718E+03  d E =-.247785E-28
  in kB      -1.24827    -1.54804    -2.40947     0.84278    -0.05213     0.09557
  largest force 161.6 meV/Å
point 10
DAV:  12    -0.604029258098E+03   -0.15618E-05   -0.20043E-06  2424   0.620E-03
   1 F= -.60402926E+03 E0= -.60402926E+03  d E =-.645784E-30
  in kB      -0.85707    -1.87257    -2.67146    -0.17718    -0.13406     0.16115
  largest force 190.5 meV/Å
point 11
DAV:  12    -0.604056803588E+03   -0.89702E-06   -0.13890E-06  2320   0.713E-03
   1 F= -.60405680E+03 E0= -.60405680E+03  d E =-.133000E-28
  in kB       0.15522    -2.30461    -2.48733    -1.90959    -0.22203    -0.07405
  largest force 134.3 meV/Å
point 12
DAV:  10    -0.604082612758E+03   -0.80605E-06   -0.24509E-06  2680   0.112E-02
   1 F= -.60408261E+03 E0= -.60408261E+03  d E =-.356832E-32
  in kB      -0.44252    -2.23263    -2.15889    -2.67865    -0.23006    -0.04326
  largest force 65.8 meV/Å
point 13
DAV:  13    -0.604101389804E+03    0.62619E-06   -0.67191E-06  3376   0.923E-03
   1 F= -.60410139E+03 E0= -.60410139E+03  d E =-.164794E-31
  in kB      -2.09207    -2.24473    -1.21947    -3.40482    -0.04500    -0.24972
  largest force 85.6 meV/Å
point 14
DAV:  11    -0.604101387454E+03   -0.90469E-06   -0.15356E-05  3744   0.173E-02
   1 F= -.60410139E+03 E0= -.60410139E+03  d E =-.171941E-53
  in kB      -2.12537    -2.22914    -1.20346    -3.40243    -0.04338    -0.25251
  largest force 84.9 meV/Å
point 15
DAV:  11    -0.604113452052E+03    0.56001E-06   -0.19724E-06  2744   0.119E-02
   1 F= -.60411345E+03 E0= -.60411345E+03  d E =-.173840E-42
  in kB      -1.98437    -2.23047    -2.14933    -3.73621    -0.38543    -0.21005
  largest force 64.5 meV/Å
point 16
DAV:  10    -0.604119348278E+03    0.19250E-05   -0.58657E-06  3392   0.151E-02
   1 F= -.60411935E+03 E0= -.60411935E+03  d E =-.360999E-40
  in kB      -2.42820    -1.39113    -2.31917    -3.67978    -0.70292    -0.07952
  largest force 32.2 meV/Å
point 17
DAV:  10    -0.604122071962E+03    0.15266E-05   -0.31894E-06  2624   0.107E-02
   1 F= -.60412207E+03 E0= -.60412207E+03  d E =-.424850E-40
  in kB      -2.46317    -1.98413    -2.28310    -4.06092    -0.60659    -0.02497
  largest force 27.2 meV/Å
point 18
DAV:   9    -0.604124614443E+03    0.73996E-06   -0.92604E-06  3696   0.204E-02
   1 F= -.60412461E+03 E0= -.60412461E+03  d E =-.529605E-41
  in kB      -1.73839    -1.92076    -2.01079    -4.08919    -0.55444    -0.06206
  largest force 30.0 meV/Å
point 19
DAV:  10    -0.604127188853E+03   -0.14822E-05   -0.19554E-06  2656   0.998E-03
   1 F= -.60412719E+03 E0= -.60412719E+03  d E =-.451329E-43
  in kB      -1.88253    -2.08572    -1.96167    -4.14692    -0.48124    -0.04264
  largest force 25.8 meV/Å
point 20
DAV:  11    -0.604128680378E+03   -0.16582E-05   -0.50068E-06  3184   0.117E-02
   1 F= -.60412868E+03 E0= -.60412868E+03  d E =-.143790E-47
  in kB      -2.03028    -1.99240    -1.89506    -4.42009    -0.32784     0.00039
  largest force 10.9 meV/Å
point 21
DAV:   9    -0.604129000096E+03   -0.10200E-05   -0.31798E-06  2728   0.118E-02
   1 F= -.60412900E+03 E0= -.60412900E+03  d E =-.131392E-48
  in kB      -1.75236    -1.77897    -1.99612    -4.37412    -0.41380     0.05548
  largest force 10.1 meV/Å
```

The last point's cell, positions and forces are:

```
  volume of cell :      930.27
      direct lattice vectors                 reciprocal lattice vectors
     0.000066174  6.845487801 -0.000228146     0.029641813  0.146081443  0.003048906
    -0.776667402 -0.006264567  7.851002525    -0.001222468  0.000004253  0.127251338
    17.292826025 -3.512407679  0.166244742     0.057772430 -0.000000368  0.005715189

 POSITION                                       TOTAL-FORCE (eV/Angst)
 -----------------------------------------------------------------------------------
     14.83622     -0.27282      1.67328        -0.003396      0.000851     -0.001944
      1.60145     -0.11034      5.84038         0.001645      0.001609      0.000333
     12.88815      1.65376      1.67193         0.006410      0.002000      0.003231
      3.62807      1.67305      6.34509        -0.006410     -0.002000     -0.003231
     14.95789     -2.12987      7.93694        -0.000141      0.000329     -0.001969
      1.55833      5.45668      0.08008         0.000141     -0.000329      0.001969
      1.68001      3.59963      6.34374         0.003396     -0.000851      0.001944
     14.91478      3.43715      2.17664        -0.001645     -0.001609     -0.000333
      2.41312      1.50839      0.29997         0.001273      0.001096     -0.005940
     14.10310      1.81843      7.71705        -0.001273     -0.001096      0.005940
     -0.29893      1.78827      6.06490         0.001452     -0.001445      0.000521
     16.81516      1.53854      1.95212        -0.001452      0.001445     -0.000521
     14.36090     -0.27405      6.04674        -0.005876      0.002514      0.002218
      1.95386     -0.12885      2.44736         0.002458      0.001328      0.003010
     12.50817      1.63445      5.37339        -0.002322     -0.001704     -0.001570
      4.00805      1.69236      2.64363         0.002322      0.001704      0.001570
     15.53369     -1.49935      4.02095         0.002028     -0.001462     -0.004058
      0.98254      4.82617      3.99607        -0.002028      0.001462      0.004058
      2.15533      3.60087      1.97028         0.005876     -0.002514     -0.002218
     14.56236      3.45567      5.56966        -0.002458     -0.001328     -0.003010
      1.84428      1.96736      4.20719         0.002432     -0.000235     -0.001746
     14.67194      1.35945      3.80983        -0.002432      0.000235      0.001746
      0.12120      1.77844      1.93921         0.001264      0.000363     -0.000836
     16.39502      1.54837      6.07781        -0.001264     -0.000363      0.000836
      1.24963      5.17833      1.74748        -0.009216      0.000720     -0.003961
     15.26659     -1.85151      6.26954         0.009216     -0.000720      0.003961
     14.55891      1.63796      1.57441        -0.004561      0.000439     -0.005993
      1.95731      1.68885      6.44261         0.004561     -0.000439      0.005993
      0.82104      5.08184      5.69083        -0.007661     -0.001130     -0.005924
     15.69519     -1.75503      2.32619         0.007661      0.001130      0.005924
     14.17623      1.56027      5.46998        -0.000446      0.002851     -0.004964
      2.34000      1.76655      2.54704         0.000446     -0.002851      0.004964
      7.11091      3.22091      6.87222        -0.000795      0.000888     -0.000017
      9.40532      0.10590      1.14480         0.000795     -0.000888      0.000017
      5.18132     -1.02993      0.65987         0.001244      0.005170      0.007085
     11.33491      4.35674      7.35715        -0.001244     -0.005170     -0.007085
      7.86268      3.38696      2.95246        -0.000708      0.001188     -0.000846
      8.65354     -0.06014      5.06456         0.000708     -0.001188      0.000846
      4.52795      5.23903      4.53774        -0.000423     -0.000917     -0.005733
     11.98828     -1.91222      3.47928         0.000423      0.000917      0.005733
 -----------------------------------------------------------------------------------
    total drift:                                0.000000     -0.000000      0.000000
```

The levels, in eV, are:

```
on the mesh  k = 0.0000 0.0000 0.0000  highest filled -0.8523  lowest empty 0.7096
```

The gap is 0.7096 − (-0.8523) = 1.5619 eV.

The table follows the longest of each kind of bond that the unstrained crystal has, which are the contacts within 1.2 times an atom's nearest distance and under 1 Å longer than the sum of the covalent radii, or else under 1.1 times that sum, counting only a cation's distances to anions. Together, the steps are:

| strain (%) | stress (GPa) | energy (meV/atom) | volume (Å³/atom) | space group | gap on the mesh (eV) | longest Mo–O (Å) |
| --- | --- | --- | --- | --- | --- | --- |
| 0.00 | 0.000 | 0.00 | 22.020 | P21/c | 1.470 | 2.297 |
| 5.34 | 0.253 | 0.89 | 22.055 | P-1 | 1.480 | 2.294 |
| 10.71 | 0.574 | 3.94 | 22.235 | P-1 | 1.497 | 2.291 |
| 16.09 | 0.738 | 9.22 | 22.891 | P-1 | 1.510 | 2.294 |
| 21.50 | -0.439 | 7.93 | 23.257 | P-1 | 1.562 | 2.301 |

In the relaxed steps the other five stresses stay within 0.016 GPa of the unstrained cell's. The first step's rise in stress over its strain is 4.7 GPa, where the elastic tensor, calculated separately, gives 4.3 for a very small one. The work of a step is the mean of stress times volume at its two ends, times its logarithmic strain, summed over the components. Up to step 3 that comes to 8.8 meV per atom, against a rise in energy of 9.2.

The highest stress is 0.74 GPa, at step 3, so the peak lies at a strain between 10.7 and 21.5%. The curve doesn't bend steadily downwards before it, so the steps set no upper limit, and the strength is at least that. At step 4 the bond that has stretched most in proportion, which need not be the longest, is Mo–O, from 2.28 Å at rest to 2.29.

### All the loads

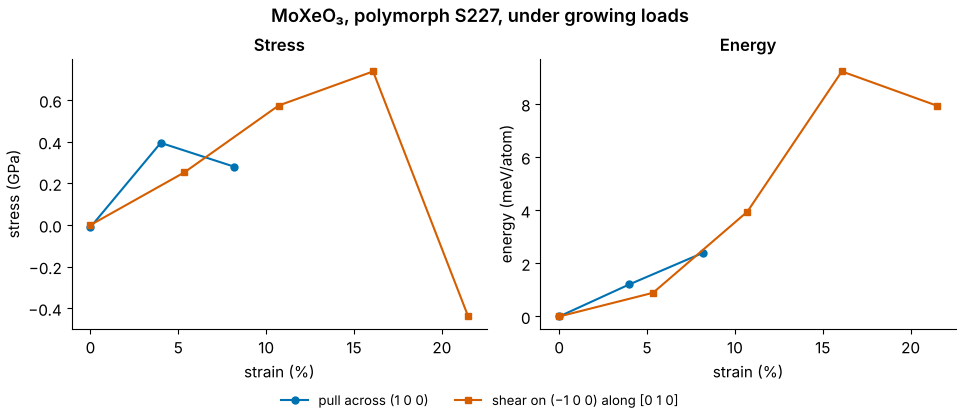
The stress (left) and the energy (right) of polymorph S227 along each load, with the other strains and the atoms relaxed at every step. A curve's peak, which lies near its highest point, is its ideal strength.

These strengths are for a perfect crystal at 0 K, with its symmetry kept, and along these loads alone. The weakest direction may be another, and vibrations and flaws would lower them all. Their ranges come from the steps' size alone, and leave out the k-mesh and the functional's error.

## Vibrations at the zone centre, in DFT: polymorph S227 of MoXeO3

### The relaxed cell

Frequencies are curvatures of the energy at its minimum, and a low one moves a lot with a small error in the structure. So the cell and the atoms were relaxed again with the settings that give the forces: r²SCAN+rVV10 in our DFT code, with projector-augmented waves up to 500 eV and a mesh of 5×4×2 k-points through Γ. All the runs here are without spin polarisation or spin–orbit coupling. Our DFT code's steps follow, between which the energy can also shift slightly as the basis follows the cell. The aim was forces under 0.004 eV/Å and stresses under 0.01 GPa.

| Step | Energy above the lowest (meV/atom) | Largest force component (eV/Å) | Pressure (GPa) |
| --- | --- | --- | --- |
| 1 | 0.083 | 0.0772 | -0.174 |
| 2 | 0.031 | 0.0214 | -0.021 |
| 3 | 0.017 | 0.0134 | 0.014 |
| 4 | 0.008 | 0.0119 | 0.012 |
| 5 | 0.002 | 0.0109 | 0.010 |
| 6 | 0.000 | 0.0062 | -0.001 |
| 7 | 0.000 | 0.0036 | -0.004 |
| 8 | 0.021 | 0.0035 | -0.004 |

The volume went from 22.046 to 21.981 Å³ per atom. The total energy at rest is -2416.5629 eV per atom, which compares only with runs of the same build and settings. The space group is P2_1/c and the point group 2/m. The gap on this mesh is 1.51 eV. The primitive cell that it returned, averaged over that symmetry, has these vectors, as rows in Å. They fix the Cartesian axes x, y and z of every tensor below:

```
 0.0000   6.8217   0.0000
-0.8154   0.0000   7.8561
16.4062   0.0000   0.0025
```

The conventional cell, to whose axes a, b and c the modes' labels refer, is:

```
16.4062   0.0000   0.0025
 0.0000   6.8217   0.0000
-0.8154   0.0000   7.8561
```

| Atom | Fractional coordinates in the primitive cell |
| --- | --- |
| O1 | 0.47697 0.18775 0.86232 |
| O2 | 0.97891 0.74712 0.13857 |
| O3 | 0.75068 0.17535 0.73895 |
| O4 | 0.24932 0.82465 0.26105 |
| O5 | 0.20227 0.98977 0.91110 |
| O6 | 0.79773 0.01023 0.08890 |
| O7 | 0.52303 0.81225 0.13768 |
| O8 | 0.02109 0.25288 0.86143 |
| O9 | 0.21500 0.03837 0.14465 |
| O10 | 0.78500 0.96163 0.85535 |
| O11 | 0.25095 0.75964 0.01918 |
| O12 | 0.74905 0.24036 0.98082 |
| O13 | 0.47891 0.75288 0.86143 |
| O14 | 0.97697 0.31225 0.13768 |
| O15 | 0.74932 0.67535 0.73895 |
| O16 | 0.25068 0.32465 0.26105 |
| O17 | 0.29773 0.48977 0.91110 |
| O18 | 0.70227 0.51023 0.08890 |
| O19 | 0.52109 0.24712 0.13857 |
| O20 | 0.02303 0.68775 0.86232 |
| O21 | 0.28500 0.53837 0.14465 |
| O22 | 0.71500 0.46163 0.85535 |
| O23 | 0.24905 0.25964 0.01918 |
| O24 | 0.75095 0.74036 0.98082 |
| Mo1 | 0.75712 0.22391 0.08522 |
| Mo2 | 0.24288 0.77609 0.91478 |
| Mo3 | 0.75559 0.17576 0.84089 |
| Mo4 | 0.24441 0.82424 0.15911 |
| Mo5 | 0.74288 0.72391 0.08522 |
| Mo6 | 0.25712 0.27609 0.91478 |
| Mo7 | 0.74441 0.67576 0.84089 |
| Mo8 | 0.25559 0.32424 0.15911 |
| Xe1 | 0.73964 0.88217 0.54650 |
| Xe2 | 0.26036 0.11783 0.45350 |
| Xe3 | 0.76994 0.07702 0.30919 |
| Xe4 | 0.23006 0.92298 0.69081 |
| Xe5 | 0.76036 0.38217 0.54650 |
| Xe6 | 0.23964 0.61783 0.45350 |
| Xe7 | 0.73006 0.57702 0.30919 |
| Xe8 | 0.26994 0.42298 0.69081 |

### Displaced cells and force constants

Each atom that symmetry doesn't relate to an earlier one was moved by 0.015 Å, in as many directions as its site's symmetry needs, and in both senses unless symmetry turns one into the other. That takes 60 cells, where there would be 240 without symmetry. Our DFT code returned these energies in eV (at zero smearing) and forces along x, y and z in eV/Å, with the shifts in Å:

```
at rest; energy -96662.514456
O1 -0.00013 0.00008 0.00040
O2 -0.00154 -0.00353 -0.00002
O3 0.00239 -0.00001 -0.00096
O4 -0.00239 0.00001 0.00096
O5 -0.00009 -0.00059 0.00033
O6 0.00009 0.00059 -0.00033
O7 0.00013 -0.00008 -0.00040
O8 0.00154 0.00353 0.00002
O9 0.00028 -0.00084 0.00054
O10 -0.00028 0.00084 -0.00054
O11 0.00069 0.00041 0.00126
O12 -0.00069 -0.00041 -0.00126
O13 0.00154 -0.00353 0.00002
O14 0.00013 0.00008 -0.00040
O15 0.00239 0.00001 -0.00096
O16 -0.00239 -0.00001 0.00096
O17 -0.00009 0.00059 0.00033
O18 0.00009 -0.00059 -0.00033
O19 -0.00154 0.00353 -0.00002
O20 -0.00013 -0.00008 0.00040
O21 0.00028 0.00084 0.00054
O22 -0.00028 -0.00084 -0.00054
O23 0.00069 -0.00041 0.00126
O24 -0.00069 0.00041 -0.00126
Mo1 -0.00039 -0.00174 0.00190
Mo2 0.00039 0.00174 -0.00190
Mo3 -0.00134 -0.00065 0.00132
Mo4 0.00134 0.00065 -0.00132
Mo5 -0.00039 0.00174 0.00190
Mo6 0.00039 -0.00174 -0.00190
Mo7 -0.00134 0.00065 0.00132
Mo8 0.00134 -0.00065 -0.00132
Xe1 -0.00004 -0.00005 -0.00003
Xe2 0.00004 0.00005 0.00003
Xe3 0.00006 -0.00013 -0.00019
Xe4 -0.00006 0.00013 0.00019
Xe5 -0.00004 0.00005 -0.00003
Xe6 0.00004 -0.00005 0.00003
Xe7 0.00006 0.00013 -0.00019
Xe8 -0.00006 -0.00013 0.00019

O1 moved by 0.00000 0.01500 0.00000; energy -96662.511355
O1 0.13102 -0.41378 0.10036
O2 -0.00113 -0.00060 0.00007
O3 -0.03252 0.01843 0.00347
O4 -0.00414 -0.00007 0.00090
O5 -0.00907 0.01725 0.03339
O6 0.00086 0.00103 -0.00261
O7 0.00053 -0.00322 -0.00003
O8 0.05983 0.14883 0.04131
O9 -0.00243 -0.00074 0.00437
O10 0.01062 0.03123 -0.05229
O11 0.00075 -0.00002 -0.00288
O12 0.03621 0.01479 0.00444
O13 0.01008 -0.02658 -0.00266
O14 -0.00006 0.01024 0.00164
O15 0.00357 -0.00020 -0.00360
O16 -0.00688 0.00024 0.00223
O17 0.00748 0.00081 -0.04940
O18 0.00068 -0.00119 -0.00127
O19 -0.00211 -0.00857 0.00117
O20 0.00946 0.02316 -0.00060
O21 -0.00229 0.00088 0.00028
O22 -0.00113 0.01282 0.02776
O23 -0.05917 -0.00947 0.01059
O24 0.00608 0.00014 -0.00265
Mo1 -0.01865 -0.00043 0.00061
Mo2 -0.01811 0.00217 0.00221
Mo3 -0.04689 0.03777 -0.04193
Mo4 0.00513 0.00101 -0.00320
Mo5 -0.00502 0.00249 0.00425
Mo6 -0.08991 0.14106 -0.08892
Mo7 -0.01145 0.00097 0.01498
Mo8 0.02609 -0.00159 -0.00178
Xe1 0.00008 -0.00002 0.00011
Xe2 0.00007 0.00006 0.00003
Xe3 0.00001 -0.00015 -0.00014
Xe4 0.00065 0.00065 0.00078
Xe5 0.00010 0.00003 -0.00016
Xe6 0.00011 -0.00005 0.00004
Xe7 0.00006 0.00013 -0.00016
Xe8 0.00148 0.00051 -0.00070

O1 moved by 0.00000 -0.01500 0.00000; energy -96662.511355
O1 -0.13734 0.41337 -0.10599
O2 -0.00194 -0.00645 -0.00011
O3 0.03547 -0.01837 -0.00523
O4 -0.00063 0.00009 0.00102
O5 0.00897 -0.01847 -0.03253
O6 -0.00069 0.00015 0.00196
O7 -0.00028 0.00304 -0.00076
O8 -0.05627 -0.14055 -0.04067
O9 0.00301 -0.00093 -0.00333
O10 -0.01066 -0.02901 0.04890
O11 0.00059 0.00084 0.00544
O12 -0.03745 -0.01573 -0.00690
O13 -0.00695 0.01932 0.00269
O14 0.00030 -0.01014 -0.00244
O15 0.00120 0.00019 0.00161
O16 0.00215 -0.00026 -0.00033
O17 -0.00811 0.00113 0.05101
O18 -0.00050 0.00000 0.00056
O19 -0.00101 0.01572 -0.00125
O20 -0.00962 -0.02309 0.00137
O21 0.00287 0.00080 0.00081
O22 0.00066 -0.01461 -0.02878
O23 0.06194 0.00910 -0.00840
O24 -0.00736 0.00067 0.00010
Mo1 0.01819 -0.00300 0.00323
Mo2 0.01892 0.00132 -0.00672
Mo3 0.04122 -0.02369 0.04376
Mo4 -0.00243 0.00028 0.00058
Mo5 0.00420 0.00101 -0.00043
Mo6 0.09912 -0.16235 0.09290
Mo7 0.00856 0.00050 -0.01141
Mo8 -0.02362 0.00028 -0.00085
Xe1 -0.00016 -0.00009 -0.00017
Xe2 0.00001 0.00005 0.00003
Xe3 0.00010 -0.00012 -0.00024
Xe4 -0.00075 -0.00038 -0.00039
Xe5 -0.00018 0.00007 0.00010
Xe6 -0.00002 -0.00006 0.00002
Xe7 0.00005 0.00014 -0.00021
Xe8 -0.00155 -0.00076 0.00106

O1 moved by -0.00155 0.00000 0.01492; energy -96662.513545
O1 -0.04377 0.09004 -0.12696
O2 -0.00170 -0.00386 0.00000
O3 0.00708 -0.00275 -0.00514
O4 -0.00225 0.00000 0.00107
O5 -0.00874 0.01348 0.01827
O6 0.00002 0.00046 -0.00069
O7 -0.00009 0.00024 -0.00042
O8 -0.01653 -0.03208 -0.01233
O9 0.00074 -0.00082 -0.00065
O10 0.00221 -0.02098 0.00784
O11 -0.00207 0.00002 0.00288
O12 -0.00316 -0.00061 -0.00487
O13 0.00230 -0.00628 0.00227
O14 0.00034 -0.00198 -0.00068
O15 0.00098 0.00029 -0.00011
O16 -0.00100 -0.00017 0.00057
O17 0.00737 -0.01950 0.02576
O18 -0.00002 -0.00033 0.00046
O19 -0.00047 0.00567 -0.00017
O20 0.00039 0.00187 0.00304
O21 0.00066 0.00081 0.00106
O22 -0.00416 0.01110 0.01662
O23 0.01863 0.00475 -0.00377
O24 -0.00231 0.00045 -0.00064
Mo1 0.00214 -0.00160 0.00299
Mo2 0.00387 0.00416 -0.02099
Mo3 -0.00448 0.03408 0.03662
Mo4 0.00208 0.00051 -0.00116
Mo5 0.00082 0.00161 0.00082
Mo6 0.04437 -0.07817 0.07143
Mo7 0.00272 -0.00064 -0.01277
Mo8 -0.00533 0.00022 -0.00142
Xe1 -0.00005 -0.00003 -0.00006
Xe2 0.00004 0.00005 0.00004
Xe3 0.00007 -0.00013 -0.00020
Xe4 0.00036 0.00047 0.00061
Xe5 -0.00008 0.00005 -0.00001
Xe6 0.00003 -0.00005 0.00003
Xe7 0.00005 0.00014 -0.00020
Xe8 -0.00106 -0.00048 0.00081

O1 moved by 0.00155 0.00000 -0.01492; energy -96662.513529
O1 0.04245 -0.08729 0.12823
O2 -0.00137 -0.00321 -0.00005
O3 -0.00225 0.00267 0.00324
O4 -0.00251 0.00002 0.00084
O5 0.00865 -0.01493 -0.01766
O6 0.00016 0.00072 0.00004
O7 0.00034 -0.00040 -0.00037
O8 0.01954 0.03892 0.01237
O9 -0.00017 -0.00086 0.00172
O10 -0.00286 0.02303 -0.00887
O11 0.00346 0.00081 -0.00033
O12 0.00164 -0.00030 0.00231
O13 0.00077 -0.00072 -0.00220
O14 -0.00010 0.00212 -0.00012
O15 0.00378 -0.00027 -0.00181
O16 -0.00377 0.00015 0.00135
O17 -0.00720 0.01993 -0.02450
O18 0.00020 -0.00085 -0.00114
O19 -0.00261 0.00141 0.00011
O20 -0.00067 -0.00206 -0.00226
O21 -0.00009 0.00087 -0.00001
O22 0.00357 -0.01248 -0.01749
O23 -0.01717 -0.00554 0.00630
O24 0.00095 0.00037 -0.00189
Mo1 -0.00285 -0.00189 0.00081
Mo2 -0.00302 -0.00072 0.01706
Mo3 0.00213 -0.03662 -0.03423
Mo4 0.00057 0.00078 -0.00146
Mo5 -0.00161 0.00187 0.00298
Mo6 -0.04316 0.07411 -0.07620
Mo7 -0.00540 0.00191 0.01545
Mo8 0.00800 -0.00151 -0.00119
Xe1 -0.00004 -0.00008 0.00000
Xe2 0.00005 0.00005 0.00002
Xe3 0.00004 -0.00014 -0.00018
Xe4 -0.00048 -0.00020 -0.00024
Xe5 -0.00001 0.00006 -0.00005
Xe6 0.00006 -0.00005 0.00003
Xe7 0.00006 0.00013 -0.00018
Xe8 0.00093 0.00020 -0.00043

O1 moved by 0.01500 0.00000 0.00000; energy -96662.513528
O1 -0.12345 0.13586 -0.05642
O2 -0.00149 -0.00402 -0.00011
O3 0.00873 -0.02454 -0.00038
O4 -0.00109 0.00002 0.00111
O5 -0.00069 -0.01009 -0.01311
O6 0.00052 0.00079 -0.00220
O7 0.00018 0.00033 -0.00061
O8 -0.03082 -0.05694 -0.01996
O9 0.00114 -0.00081 -0.00147
O10 -0.00912 -0.00551 0.01423
O11 -0.00163 0.00025 0.00254
O12 0.00972 0.01370 0.00067
O13 -0.00301 0.00490 0.00102
O14 0.00175 0.00024 -0.00001
O15 0.00025 -0.00014 0.00002
O16 0.00029 -0.00014 0.00063
O17 -0.00917 0.00092 0.02052
O18 0.00007 -0.00030 0.00170
O19 0.00121 0.00226 0.00107
O20 -0.00476 -0.00964 0.00045
O21 0.00087 0.00096 0.00164
O22 -0.00306 -0.00669 -0.00987
O23 0.01486 -0.00876 0.00322
O24 -0.00500 0.00055 -0.00124
Mo1 -0.00755 -0.00191 0.00152
Mo2 0.01114 0.00189 -0.00326
Mo3 0.04390 0.04112 0.01159
Mo4 0.00011 0.00058 -0.00081
Mo5 0.00154 0.00144 0.00136
Mo6 0.10412 -0.07941 0.05029
Mo7 0.00624 0.00205 -0.00226
Mo8 -0.00749 0.00018 -0.00174
Xe1 -0.00007 -0.00003 -0.00008
Xe2 0.00000 0.00005 0.00003
Xe3 0.00007 -0.00014 -0.00021
Xe4 0.00054 0.00062 0.00070
Xe5 -0.00009 0.00008 0.00001
Xe6 0.00004 -0.00005 0.00002
Xe7 0.00003 0.00014 -0.00022
Xe8 0.00116 0.00016 -0.00040

O1 moved by -0.01500 0.00000 0.00000; energy -96662.513531
O1 0.12337 -0.13219 0.05594
O2 -0.00158 -0.00304 0.00006
O3 -0.00406 0.02510 -0.00161
O4 -0.00368 0.00000 0.00081
O5 0.00040 0.00889 0.01383
O6 -0.00034 0.00038 0.00153
O7 0.00007 -0.00048 -0.00019
O8 0.03361 0.06344 0.01988
O9 -0.00057 -0.00087 0.00253
O10 0.00865 0.00706 -0.01535
O11 0.00298 0.00056 -0.00001
O12 -0.01105 -0.01430 -0.00315
O13 0.00608 -0.01195 -0.00097
O14 -0.00149 -0.00011 -0.00079
O15 0.00452 0.00016 -0.00193
O16 -0.00505 0.00012 0.00128
O17 0.00878 0.00040 -0.01965
O18 0.00011 -0.00088 -0.00237
O19 -0.00429 0.00482 -0.00112
O20 0.00450 0.00945 0.00035
O21 -0.00030 0.00072 -0.00056
O22 0.00257 0.00493 0.00865
O23 -0.01338 0.00751 -0.00050
O24 0.00362 0.00026 -0.00129
Mo1 0.00685 -0.00155 0.00228
Mo2 -0.01033 0.00162 -0.00069
Mo3 -0.04677 -0.04302 -0.00877
Mo4 0.00257 0.00071 -0.00181
Mo5 -0.00230 0.00204 0.00243
Mo6 -0.10289 0.07331 -0.05303
Mo7 -0.00893 -0.00074 0.00496
Mo8 0.01010 -0.00149 -0.00087
Xe1 -0.00001 -0.00008 0.00002
Xe2 0.00008 0.00006 0.00003
Xe3 0.00004 -0.00013 -0.00016
Xe4 -0.00068 -0.00036 -0.00034
Xe5 0.00000 0.00003 -0.00008
Xe6 0.00004 -0.00006 0.00004
Xe7 0.00008 0.00013 -0.00016
Xe8 -0.00130 -0.00045 0.00080

O2 moved by 0.00000 0.01500 0.00000; energy -96662.511215
O1 -0.00062 0.00301 0.00002
O2 -0.14240 -0.42781 -0.08212
O3 0.00400 0.00004 -0.00085
O4 0.03082 0.01947 0.00274
O5 -0.00088 -0.00094 0.00223
O6 0.00721 0.00914 -0.02944
O7 -0.06017 0.14498 -0.04242
O8 0.00106 0.00066 -0.00009
O9 -0.01316 0.00991 0.05020
O10 0.00235 0.00091 -0.00456
O11 -0.03539 0.01464 0.00062
O12 -0.00194 -0.00173 0.00225
O13 0.00166 0.00648 -0.00134
O14 -0.00832 -0.02297 0.00154
O15 0.00703 -0.00035 -0.00232
O16 -0.00343 0.00020 0.00362
O17 -0.00065 0.00125 0.00165
O18 -0.00103 0.02188 0.05304
O19 -0.01086 0.02750 0.00185
O20 0.00116 -0.01218 -0.00160
O21 0.00262 0.02211 -0.03255
O22 0.00225 -0.00106 -0.00008
O23 -0.00655 0.00006 0.00246
O24 0.06039 -0.01515 -0.00811
Mo1 0.01705 0.00023 -0.00860
Mo2 0.01790 0.00521 0.00031
Mo3 -0.00428 -0.00099 0.00310
Mo4 0.04666 0.02633 0.04088
Mo5 0.10049 0.17202 0.05649
Mo6 0.00532 -0.00271 -0.00444
Mo7 -0.02659 0.00082 0.00209
Mo8 0.01134 -0.00221 -0.00757
Xe1 -0.00007 -0.00005 -0.00003
Xe2 -0.00006 0.00003 -0.00010
Xe3 -0.00014 0.00017 -0.00035
Xe4 -0.00001 0.00013 0.00014
Xe5 -0.00011 0.00005 -0.00003
Xe6 -0.00011 -0.00001 0.00015
Xe7 -0.00247 0.00107 0.00107
Xe8 -0.00006 -0.00013 0.00017

O2 moved by 0.00000 -0.01500 0.00000; energy -96662.511294
O1 0.00037 -0.00284 0.00077
O2 0.14838 0.42617 0.08007
O3 0.00076 -0.00006 -0.00107
O4 -0.03387 -0.01935 -0.00086
O5 0.00071 -0.00025 -0.00156
O6 -0.00686 -0.00753 0.02814
O7 0.06020 -0.14439 0.04146
O8 0.00202 0.00639 0.00014
O9 0.01316 -0.01195 -0.04720
O10 -0.00294 0.00077 0.00354
O11 0.03666 -0.01394 0.00187
O12 0.00067 0.00093 -0.00482
O13 0.00143 -0.01362 0.00140
O14 0.00853 0.02293 -0.00230
O15 -0.00232 0.00038 0.00043
O16 -0.00133 -0.00021 -0.00163
O17 0.00048 -0.00008 -0.00096
O18 0.00138 -0.02299 -0.05521
O19 0.00770 -0.02015 -0.00188
O20 -0.00140 0.01212 0.00242
O21 -0.00209 -0.02018 0.03332
O22 -0.00282 -0.00061 -0.00102
O23 0.00787 -0.00089 0.00010
O24 -0.06351 0.01666 0.00575
Mo1 -0.01790 -0.00398 0.01312
Mo2 -0.01744 -0.00169 -0.00413
Mo3 0.00157 -0.00030 -0.00049
Mo4 -0.04168 -0.01081 -0.03909
Mo5 -0.11187 -0.18991 -0.05454
Mo6 -0.00454 -0.00075 0.00061
Mo7 0.02422 0.00045 0.00056
Mo8 -0.00849 0.00086 0.00407
Xe1 -0.00001 -0.00005 -0.00003
Xe2 0.00014 0.00008 0.00015
Xe3 0.00024 -0.00043 -0.00004
Xe4 -0.00010 0.00014 0.00024
Xe5 0.00003 0.00006 -0.00003
Xe6 0.00019 -0.00009 -0.00008
Xe7 0.00255 -0.00078 -0.00144
Xe8 -0.00005 -0.00014 0.00021

O2 moved by -0.00155 0.00000 0.01492; energy -96662.513689
O1 -0.00022 0.00013 0.00043
O2 -0.00408 -0.07003 -0.10337
O3 0.00239 -0.00002 -0.00087
O4 0.00678 0.00347 -0.00215
O5 -0.00020 -0.00044 0.00024
O6 -0.01173 -0.01424 0.02597
O7 -0.01644 0.03483 -0.01266
O8 0.00149 0.00346 0.00012
O9 -0.00081 0.01661 0.01986
O10 -0.00009 0.00083 -0.00121
O11 -0.00344 0.00202 -0.00205
O12 -0.00340 -0.00068 -0.00003
O13 0.00159 -0.00215 -0.00014
O14 0.00158 0.00361 0.00193
O15 0.00324 0.00002 -0.00121
O16 -0.00322 0.00010 0.00188
O17 -0.00012 0.00062 0.00092
O18 0.00980 0.02309 0.00677
O19 -0.00080 0.00076 0.00265
O20 0.00069 -0.00135 0.00023
O21 -0.00368 -0.01102 0.01382
O22 -0.00010 -0.00081 -0.00024
O23 -0.00043 -0.00039 0.00197
O24 0.00839 -0.00240 -0.00406
Mo1 0.00180 0.00033 -0.01516
Mo2 0.00207 0.00193 -0.00102
Mo3 -0.00055 -0.00070 0.00128
Mo4 0.00971 0.02585 0.03958
Mo5 0.00051 -0.01044 0.04424
Mo6 0.00080 -0.00169 -0.00310
Mo7 -0.00536 -0.00003 0.00151
Mo8 0.00504 -0.00183 -0.01708
Xe1 -0.00005 -0.00005 -0.00002
Xe2 0.00002 0.00004 -0.00001
Xe3 0.00023 -0.00030 0.00012
Xe4 -0.00005 0.00013 0.00018
Xe5 -0.00005 0.00005 -0.00003
Xe6 0.00000 -0.00002 0.00006
Xe7 -0.00127 0.00085 0.00045
Xe8 -0.00006 -0.00013 0.00018

O2 moved by 0.00155 0.00000 -0.01492; energy -96662.513685
O1 -0.00004 0.00004 0.00036
O2 0.00014 0.06108 0.10309
O3 0.00238 0.00000 -0.00105
O4 -0.01150 -0.00348 0.00402
O5 0.00002 -0.00074 0.00041
O6 0.01162 0.01505 -0.02625
O7 0.01653 -0.03472 0.01172
O8 0.00157 0.00359 -0.00008
O9 0.00138 -0.01765 -0.01832
O10 -0.00047 0.00085 0.00012
O11 0.00489 -0.00128 0.00455
O12 0.00198 -0.00013 -0.00249
O13 0.00149 -0.00490 0.00019
O14 -0.00134 -0.00348 -0.00269
O15 0.00155 0.00000 -0.00071
O16 -0.00155 -0.00012 0.00005
O17 -0.00006 0.00056 -0.00023
O18 -0.00984 -0.02474 -0.00731
O19 -0.00231 0.00639 -0.00269
O20 -0.00092 0.00118 0.00057
O21 0.00425 0.01295 -0.01278
O22 -0.00046 -0.00087 -0.00081
O23 0.00175 -0.00042 0.00055
O24 -0.00962 0.00318 0.00151
Mo1 -0.00252 -0.00384 0.01899
Mo2 -0.00132 0.00156 -0.00279
Mo3 -0.00211 -0.00059 0.00135
Mo4 -0.00705 -0.02489 -0.04275
Mo5 0.00000 0.01599 -0.04037
Mo6 0.00001 -0.00179 -0.00070
Mo7 0.00260 0.00131 0.00111
Mo8 -0.00230 0.00050 0.01434
Xe1 -0.00004 -0.00005 -0.00004
Xe2 0.00006 0.00007 0.00007
Xe3 -0.00011 0.00003 -0.00049
Xe4 -0.00006 0.00013 0.00019
Xe5 -0.00003 0.00006 -0.00003
Xe6 0.00009 -0.00009 0.00000
Xe7 0.00140 -0.00059 -0.00083
Xe8 -0.00005 -0.00013 0.00019

O2 moved by 0.01500 0.00000 0.00000; energy -96662.513448
O1 -0.00008 0.00048 0.00024
O2 -0.13269 -0.14631 -0.01552
O3 0.00371 -0.00001 -0.00082
O4 0.00231 0.02396 0.00732
O5 0.00032 -0.00061 -0.00144
O6 -0.00019 0.00830 -0.01561
O7 -0.03193 0.05766 -0.02176
O8 0.00163 0.00305 -0.00001
O9 -0.00819 0.00201 0.01435
O10 0.00062 0.00099 -0.00258
O11 0.00997 -0.01220 -0.00006
O12 -0.00286 -0.00065 -0.00004
O13 0.00302 -0.00366 0.00023
O14 -0.00441 -0.00841 -0.00011
O15 0.00512 -0.00006 -0.00131
O16 -0.00480 0.00037 0.00177
O17 -0.00008 0.00077 0.00233
O18 -0.00728 0.00684 0.02075
O19 -0.00593 0.01280 0.00027
O20 0.00262 0.00049 0.00176
O21 -0.00303 0.00659 -0.00730
O22 0.00033 -0.00069 0.00044
O23 -0.00353 -0.00038 0.00138
O24 0.01512 0.00661 -0.00229
Mo1 0.00982 -0.00182 -0.00137
Mo2 -0.00617 0.00275 -0.00218
Mo3 -0.00263 -0.00086 0.00178
Mo4 0.04787 -0.04840 -0.00368
Mo5 0.10838 0.09630 0.02893
Mo6 0.00211 -0.00179 -0.00271
Mo7 -0.01037 -0.00038 0.00127
Mo8 0.00908 -0.00249 -0.00325
Xe1 -0.00008 -0.00006 -0.00003
Xe2 0.00000 0.00003 -0.00001
Xe3 0.00024 -0.00029 0.00001
Xe4 -0.00004 0.00012 0.00016
Xe5 -0.00005 0.00006 -0.00003
Xe6 0.00002 -0.00009 0.00007
Xe7 0.00212 -0.00090 -0.00112
Xe8 -0.00008 -0.00012 0.00016

O2 moved by -0.01500 0.00000 0.00000; energy -96662.513494
O1 -0.00017 -0.00033 0.00056
O2 0.12976 0.14411 0.01601
O3 0.00106 -0.00001 -0.00110
O4 -0.00704 -0.02345 -0.00526
O5 -0.00049 -0.00057 0.00210
O6 0.00051 -0.00714 0.01491
O7 0.03250 -0.05845 0.02119
O8 0.00145 0.00401 0.00005
O9 0.00868 -0.00381 -0.01329
O10 -0.00119 0.00069 0.00152
O11 -0.00862 0.01322 0.00258
O12 0.00151 -0.00017 -0.00250
O13 0.00004 -0.00343 -0.00018
O14 0.00468 0.00861 -0.00071
O15 -0.00037 0.00008 -0.00061
O16 0.00003 -0.00038 0.00014
O17 -0.00009 0.00041 -0.00167
O18 0.00771 -0.00795 -0.02174
O19 0.00287 -0.00577 -0.00033
O20 -0.00288 -0.00061 -0.00096
O21 0.00353 -0.00505 0.00854
O22 -0.00090 -0.00099 -0.00152
O23 0.00492 -0.00044 0.00114
O24 -0.01670 -0.00620 -0.00028
Mo1 -0.01066 -0.00168 0.00535
Mo2 0.00685 0.00072 -0.00161
Mo3 -0.00005 -0.00043 0.00084
Mo4 -0.04492 0.04921 0.00070
Mo5 -0.10998 -0.09656 -0.02548
Mo6 -0.00136 -0.00169 -0.00108
Mo7 0.00779 0.00166 0.00136
Mo8 -0.00640 0.00119 0.00055
Xe1 0.00000 -0.00005 -0.00003
Xe2 0.00008 0.00007 0.00008
Xe3 -0.00012 0.00002 -0.00038
Xe4 -0.00007 0.00015 0.00022
Xe5 -0.00004 0.00005 -0.00003
Xe6 0.00007 -0.00001 -0.00001
Xe7 -0.00195 0.00112 0.00071
Xe8 -0.00003 -0.00015 0.00022

O3 moved by 0.00000 0.01500 0.00000; energy -96662.514132
O1 -0.02474 0.01833 -0.00489
O2 -0.00154 -0.00349 -0.00003
O3 -0.00968 -0.04302 0.00072
O4 -0.00236 0.00000 0.00097
O5 -0.00010 -0.00035 0.00036
O6 0.00009 0.00064 -0.00060
O7 0.00013 -0.00015 -0.00040
O8 0.02543 0.02307 0.00604
O9 0.00027 -0.00081 0.00048
O10 0.00344 -0.00495 -0.00114
O11 0.00048 0.00040 0.00125
O12 0.00116 0.00114 -0.00084
O13 0.00117 -0.00331 -0.00012
O14 0.00024 0.00028 -0.00024
O15 0.00260 -0.00049 -0.00089
O16 -0.00233 0.00001 0.00096
O17 -0.00024 0.00083 0.00041
O18 0.00010 -0.00064 -0.00025
O19 -0.00148 0.00322 -0.00004
O20 0.00003 -0.00029 0.00014
O21 0.00026 0.00086 0.00061
O22 -0.00162 -0.00313 -0.00277
O23 0.00043 0.00079 0.00096
O24 -0.00078 0.00045 -0.00148
Mo1 -0.00097 -0.00157 0.00201
Mo2 0.00060 0.00132 -0.00200
Mo3 0.00765 0.02807 -0.00218
Mo4 0.00142 0.00064 -0.00132
Mo5 -0.00036 0.00179 0.00193
Mo6 0.00056 -0.02116 0.00145
Mo7 -0.00111 0.00220 0.00270
Mo8 0.00136 -0.00081 -0.00133
Xe1 0.00001 -0.00002 0.00001
Xe2 0.00004 0.00004 0.00003
Xe3 0.00006 -0.00013 -0.00019
Xe4 -0.00017 0.00040 -0.00018
Xe5 -0.00015 0.00004 0.00002
Xe6 0.00004 -0.00007 0.00003
Xe7 0.00005 0.00013 -0.00019
Xe8 0.00003 -0.00024 0.00002

O3 moved by 0.00000 -0.01500 0.00000; energy -96662.514130
O1 0.02490 -0.01849 0.00571
O2 -0.00154 -0.00359 -0.00002
O3 0.02035 0.04343 -0.00271
O4 -0.00243 0.00002 0.00095
O5 -0.00007 -0.00083 0.00028
O6 0.00007 0.00053 0.00001
O7 0.00011 0.00002 -0.00039
O8 -0.02198 -0.01577 -0.00588
O9 0.00030 -0.00087 0.00059
O10 -0.00412 0.00655 0.00062
O11 0.00092 0.00042 0.00128
O12 -0.00322 -0.00195 -0.00180
O13 0.00192 -0.00372 0.00018
O14 -0.00002 -0.00022 -0.00058
O15 0.00222 0.00051 -0.00100
O16 -0.00245 -0.00003 0.00095
O17 0.00006 0.00035 0.00031
O18 0.00007 -0.00054 -0.00045
O19 -0.00162 0.00394 -0.00003
O20 -0.00028 0.00010 0.00067
O21 0.00032 0.00082 0.00044
O22 0.00102 0.00148 0.00161
O23 0.00111 -0.00161 0.00155
O24 -0.00058 0.00037 -0.00102
Mo1 0.00044 -0.00190 0.00178
Mo2 0.00013 0.00217 -0.00182
Mo3 -0.01640 -0.02968 0.00453
Mo4 0.00127 0.00065 -0.00129
Mo5 -0.00039 0.00168 0.00185
Mo6 0.00007 0.01771 -0.00524
Mo7 -0.00161 -0.00094 -0.00023
Mo8 0.00128 -0.00048 -0.00128
Xe1 -0.00008 -0.00009 -0.00006
Xe2 0.00005 0.00007 0.00003
Xe3 0.00006 -0.00014 -0.00019
Xe4 0.00006 -0.00011 0.00054
Xe5 0.00009 0.00006 -0.00009
Xe6 0.00005 -0.00004 0.00003
Xe7 0.00006 0.00014 -0.00019
Xe8 -0.00014 -0.00005 0.00037

O3 moved by -0.00155 0.00000 0.01492; energy -96662.513937
O1 -0.00022 0.00808 -0.00432
O2 -0.00153 -0.00359 0.00007
O3 0.08459 0.00327 -0.05979
O4 -0.00265 0.00002 0.00088
O5 -0.00018 -0.00063 0.00179
O6 0.00003 0.00044 0.00139
O7 0.00014 0.00004 -0.00029
O8 0.00729 0.00186 -0.00347
O9 0.00022 -0.00088 0.00107
O10 -0.03881 0.00030 -0.00027
O11 0.00201 0.00041 0.00121
O12 -0.01365 -0.00026 -0.00245
O13 0.00261 -0.00627 0.00114
O14 -0.00049 -0.00168 -0.00100
O15 0.00117 -0.00003 -0.00154
O16 -0.00295 -0.00001 0.00095
O17 0.00080 0.00054 -0.00102
O18 0.00005 -0.00060 -0.00114
O19 -0.00219 0.00540 -0.00043
O20 0.00108 0.00266 0.00153
O21 0.00040 0.00076 -0.00006
O22 0.00958 -0.00096 0.01847
O23 0.00131 -0.00023 0.00166
O24 0.00083 0.00054 -0.00012
Mo1 0.00368 -0.00154 0.00154
Mo2 -0.00216 0.00190 -0.00370
Mo3 -0.05353 -0.00537 0.06314
Mo4 0.00109 0.00068 -0.00136
Mo5 -0.00110 0.00166 0.00156
Mo6 0.00034 -0.00438 -0.00078
Mo7 0.00012 -0.00113 -0.01488
Mo8 0.00194 -0.00053 -0.00097
Xe1 0.00089 -0.00004 0.00067
Xe2 0.00005 0.00005 0.00005
Xe3 0.00006 -0.00013 -0.00017
Xe4 -0.00013 -0.00013 0.00032
Xe5 -0.00110 0.00005 0.00041
Xe6 0.00006 -0.00005 0.00002
Xe7 0.00006 0.00013 -0.00018
Xe8 0.00028 -0.00035 0.00007

O3 moved by 0.00155 0.00000 -0.01492; energy -96662.513980
O1 -0.00012 -0.00759 0.00504
O2 -0.00154 -0.00346 -0.00011
O3 -0.07503 -0.00325 0.05693
O4 -0.00215 0.00000 0.00104
O5 0.00000 -0.00055 -0.00107
O6 0.00013 0.00074 -0.00200
O7 0.00011 -0.00020 -0.00050
O8 -0.00426 0.00496 0.00339
O9 0.00034 -0.00080 0.00002
O10 0.03914 0.00147 -0.00092
O11 -0.00061 0.00041 0.00131
O12 0.01180 -0.00055 -0.00019
O13 0.00049 -0.00084 -0.00108
O14 0.00071 0.00179 0.00019
O15 0.00358 0.00004 -0.00038
O16 -0.00185 -0.00001 0.00097
O17 -0.00097 0.00063 0.00164
O18 0.00013 -0.00058 0.00042
O19 -0.00092 0.00171 0.00037
O20 -0.00130 -0.00277 -0.00072
O21 0.00016 0.00091 0.00111
O22 -0.00985 -0.00074 -0.01923
O23 0.00003 -0.00058 0.00087
O24 -0.00212 0.00028 -0.00239
Mo1 -0.00426 -0.00193 0.00224
Mo2 0.00286 0.00158 -0.00012
Mo3 0.04535 0.00389 -0.05939
Mo4 0.00160 0.00061 -0.00127
Mo5 0.00029 0.00182 0.00223
Mo6 0.00049 0.00089 -0.00299
Mo7 -0.00281 0.00241 0.01744
Mo8 0.00080 -0.00075 -0.00165
Xe1 -0.00101 -0.00007 -0.00075
Xe2 0.00003 0.00005 0.00001
Xe3 0.00005 -0.00014 -0.00020
Xe4 0.00002 0.00041 0.00006
Xe5 0.00099 0.00005 -0.00047
Xe6 0.00003 -0.00006 0.00004
Xe7 0.00005 0.00014 -0.00020
Xe8 -0.00039 0.00007 0.00031

O3 moved by 0.01500 0.00000 0.00000; energy -96662.508451
O1 0.00616 -0.03433 0.00578
O2 -0.00020 -0.00190 0.00012
O3 -0.81337 -0.01579 -0.00226
O4 0.00089 0.00004 0.00105
O5 -0.00075 -0.00019 -0.00310
O6 0.00181 0.00088 -0.00410
O7 0.00143 -0.00185 -0.00013
O8 0.00608 0.03626 0.00982
O9 0.00124 -0.00079 -0.00116
O10 0.01148 0.00442 -0.05686
O11 0.00068 0.00035 0.00181
O12 0.03314 -0.00069 0.00417
O13 -0.00091 -0.00244 -0.00108
O14 0.00283 0.00465 0.00129
O15 -0.00527 -0.00018 -0.00299
O16 0.00167 -0.00007 0.00082
O17 -0.00153 0.00139 0.00533
O18 0.00113 -0.00059 0.00130
O19 0.00124 -0.00121 0.00113
O20 -0.00229 -0.00130 -0.00125
O21 0.00085 0.00104 0.00128
O22 -0.00095 -0.00185 0.00532
O23 0.00377 -0.00051 0.00115
O24 0.00013 0.00017 -0.00289
Mo1 -0.01619 -0.00222 0.00253
Mo2 0.00589 0.00114 -0.00135
Mo3 0.77283 0.01341 0.02334
Mo4 -0.00348 0.00053 -0.00112
Mo5 -0.00477 0.00201 0.00273
Mo6 -0.00373 -0.00249 -0.00737
Mo7 0.00617 0.00297 0.01828
Mo8 -0.00623 -0.00083 -0.00193
Xe1 0.00047 -0.00008 0.00004
Xe2 -0.00011 0.00005 0.00003
Xe3 0.00002 -0.00016 -0.00025
Xe4 -0.00018 0.00001 -0.00020
Xe5 0.00080 0.00009 -0.00015
Xe6 -0.00005 -0.00006 0.00003
Xe7 0.00005 0.00016 -0.00025
Xe8 -0.00074 -0.00002 0.00109

O3 moved by -0.01500 0.00000 0.00000; energy -96662.508681
O1 -0.00663 0.03365 -0.00492
O2 -0.00286 -0.00514 -0.00016
O3 0.75776 0.01430 0.00018
O4 -0.00562 -0.00002 0.00087
O5 0.00055 -0.00098 0.00371
O6 -0.00159 0.00031 0.00331
O7 -0.00116 0.00166 -0.00067
O8 -0.00328 -0.02843 -0.00954
O9 -0.00066 -0.00088 0.00219
O10 -0.01220 -0.00259 0.05383
O11 0.00064 0.00047 0.00073
O12 -0.03351 -0.00016 -0.00647
O13 0.00392 -0.00455 0.00110
O14 -0.00252 -0.00438 -0.00205
O15 0.00993 0.00020 0.00101
O16 -0.00638 0.00005 0.00109
O17 0.00131 -0.00020 -0.00456
O18 -0.00094 -0.00059 -0.00191
O19 -0.00426 0.00815 -0.00115
O20 0.00198 0.00108 0.00200
O21 -0.00028 0.00065 -0.00017
O22 0.00014 0.00014 -0.00668
O23 -0.00232 -0.00031 0.00135
O24 -0.00156 0.00064 0.00032
Mo1 0.01508 -0.00127 0.00129
Mo2 -0.00495 0.00232 -0.00244
Mo3 -0.71487 -0.01332 -0.01929
Mo4 0.00612 0.00076 -0.00151
Mo5 0.00398 0.00148 0.00110
Mo6 0.00447 -0.00100 0.00355
Mo7 -0.00873 -0.00161 -0.01508
Mo8 0.00880 -0.00047 -0.00072
Xe1 -0.00058 -0.00003 -0.00012
Xe2 0.00019 0.00006 0.00003
Xe3 0.00009 -0.00011 -0.00013
Xe4 0.00007 0.00026 0.00057
Xe5 -0.00093 0.00002 0.00012
Xe6 0.00013 -0.00004 0.00003
Xe7 0.00006 0.00011 -0.00012
Xe8 0.00062 -0.00025 -0.00071

O5 moved by 0.00000 0.01500 0.00000; energy -96662.513793
O1 -0.00977 0.01814 0.01393
O2 -0.00156 -0.00386 0.00012
O3 0.00278 0.00024 -0.00096
O4 -0.00211 0.00006 0.00084
O5 -0.01456 -0.08755 0.08567
O6 -0.00029 0.00131 -0.00069
O7 0.00033 0.00035 -0.00050
O8 0.00922 0.01193 -0.01381
O9 0.00038 -0.00103 0.00096
O10 0.00178 0.00524 0.00024
O11 0.00721 -0.00700 -0.00006
O12 -0.00104 0.00054 -0.00153
O13 -0.00591 0.01903 -0.02511
O14 -0.00016 -0.00050 -0.00068
O15 0.00159 0.00025 -0.00099
O16 -0.00239 -0.00006 0.00097
O17 -0.00027 0.00057 -0.00043
O18 0.00004 -0.00058 -0.00056
O19 -0.00171 0.00418 -0.00007
O20 -0.00040 -0.00014 0.02012
O21 0.00055 0.00086 0.00004
O22 -0.00020 0.00301 -0.00218
O23 0.00244 -0.00503 0.00281
O24 -0.00036 0.00149 -0.00084
Mo1 0.00095 -0.00331 0.00325
Mo2 0.01555 0.06102 -0.09230
Mo3 -0.00232 -0.01430 0.00216
Mo4 -0.00041 0.00129 -0.00141
Mo5 0.00008 0.00095 0.00148
Mo6 0.00070 0.01388 0.00885
Mo7 -0.00144 -0.02044 0.00161
Mo8 0.00132 -0.00035 -0.00091
Xe1 -0.00004 -0.00007 -0.00004
Xe2 0.00004 0.00005 0.00003
Xe3 0.00005 -0.00013 -0.00019
Xe4 -0.00009 0.00004 0.00018
Xe5 -0.00004 0.00005 -0.00002
Xe6 0.00005 -0.00005 0.00003
Xe7 0.00006 0.00013 -0.00019
Xe8 -0.00004 -0.00015 0.00020

O5 moved by 0.00000 -0.01500 0.00000; energy -96662.513803
O1 0.00922 -0.01760 -0.01266
O2 -0.00152 -0.00317 -0.00017
O3 0.00198 -0.00025 -0.00096
O4 -0.00268 -0.00005 0.00108
O5 0.01564 0.08788 -0.08809
O6 0.00048 -0.00014 0.00002
O7 -0.00008 -0.00053 -0.00029
O8 -0.00622 -0.00474 0.01402
O9 0.00017 -0.00064 0.00009
O10 -0.00241 -0.00371 -0.00143
O11 -0.00616 0.00778 0.00259
O12 -0.00029 -0.00137 -0.00099
O13 0.00888 -0.02584 0.02453
O14 0.00042 0.00068 -0.00010
O15 0.00318 -0.00023 -0.00092
O16 -0.00239 0.00004 0.00095
O17 0.00009 0.00062 0.00132
O18 0.00014 -0.00060 -0.00010
O19 -0.00135 0.00285 0.00003
O20 0.00013 0.00016 -0.01945
O21 0.00000 0.00082 0.00105
O22 -0.00035 -0.00466 0.00108
O23 -0.00117 0.00415 -0.00033
O24 -0.00099 -0.00068 -0.00170
Mo1 -0.00179 -0.00015 0.00050
Mo2 -0.01508 -0.05941 0.09184
Mo3 -0.00038 0.01287 0.00055
Mo4 0.00320 0.00001 -0.00122
Mo5 -0.00089 0.00254 0.00234
Mo6 0.00009 -0.01744 -0.01296
Mo7 -0.00127 0.02158 0.00111
Mo8 0.00138 -0.00094 -0.00173
Xe1 -0.00004 -0.00004 -0.00002
Xe2 0.00004 0.00005 0.00003
Xe3 0.00006 -0.00014 -0.00019
Xe4 0.00000 0.00023 0.00020
Xe5 -0.00004 0.00006 -0.00004
Xe6 0.00004 -0.00005 0.00003
Xe7 0.00005 0.00014 -0.00019
Xe8 -0.00008 -0.00012 0.00018

O5 moved by -0.00155 0.00000 0.01492; energy -96662.509566
O1 -0.01366 0.03428 0.01785
O2 -0.00335 -0.00158 -0.00028
O3 -0.00098 0.00003 0.00013
O4 -0.00622 -0.00030 0.00226
O5 0.08269 0.08254 -0.63994
O6 0.00120 0.00029 -0.00342
O7 -0.00178 -0.00242 -0.00095
O8 -0.01392 -0.02641 0.02602
O9 0.00020 -0.00045 -0.00529
O10 0.00178 0.00062 -0.01476
O11 -0.06162 -0.00379 0.00920
O12 0.00573 -0.00081 0.00039
O13 0.02321 -0.05717 0.00858
O14 0.00215 0.00103 0.00062
O15 0.00743 -0.00006 -0.00185
O16 -0.00088 -0.00011 0.00033
O17 -0.01315 0.00152 0.09035
O18 -0.00025 -0.00036 0.00363
O19 0.00045 0.00220 0.00076
O20 0.02051 0.05022 0.02685
O21 -0.00071 0.00109 0.00655
O22 -0.00285 0.00073 0.01674
O23 0.01873 0.00435 0.03047
O24 -0.00508 0.00030 -0.00283
Mo1 -0.00872 -0.00073 -0.00052
Mo2 -0.06892 -0.07200 0.51424
Mo3 0.00281 0.00088 0.00145
Mo4 0.02197 0.00073 0.00012
Mo5 0.00281 0.00218 0.00218
Mo6 0.02593 -0.01472 -0.08478
Mo7 -0.00543 -0.00132 -0.00026
Mo8 -0.00987 -0.00087 -0.00359
Xe1 -0.00005 -0.00005 0.00003
Xe2 0.00006 0.00006 0.00004
Xe3 0.00011 -0.00014 -0.00018
Xe4 -0.00006 0.00022 0.00006
Xe5 -0.00004 0.00006 -0.00009
Xe6 0.00000 -0.00005 0.00001
Xe7 0.00000 0.00013 -0.00018
Xe8 -0.00023 -0.00013 0.00008

O5 moved by 0.00155 0.00000 -0.01492; energy -96662.509333
O1 0.01302 -0.03316 -0.01711
O2 0.00027 -0.00551 0.00024
O3 0.00568 -0.00005 -0.00206
O4 0.00149 0.00032 -0.00035
O5 -0.08972 -0.09369 0.68474
O6 -0.00104 0.00091 0.00267
O7 0.00202 0.00229 0.00016
O8 0.01636 0.03232 -0.02549
O9 0.00038 -0.00123 0.00638
O10 -0.00218 0.00124 0.01335
O11 0.06449 0.00458 -0.00611
O12 -0.00705 0.00000 -0.00293
O13 -0.02059 0.05075 -0.00800
O14 -0.00189 -0.00092 -0.00142
O15 -0.00270 0.00008 -0.00007
O16 -0.00385 0.00009 0.00158
O17 0.01274 -0.00017 -0.08844
O18 0.00043 -0.00081 -0.00426
O19 -0.00352 0.00491 -0.00082
O20 -0.02127 -0.05127 -0.02623
O21 0.00132 0.00059 -0.00545
O22 0.00230 -0.00242 -0.01784
O23 -0.01631 -0.00500 -0.02735
O24 0.00365 0.00054 0.00034
Mo1 0.00796 -0.00277 0.00445
Mo2 0.07609 0.08504 -0.56730
Mo3 -0.00559 -0.00223 0.00178
Mo4 -0.01939 0.00056 -0.00279
Mo5 -0.00347 0.00127 0.00156
Mo6 -0.02489 0.01159 0.08271
Mo7 0.00269 0.00269 0.00286
Mo8 0.01230 -0.00042 0.00100
Xe1 -0.00003 -0.00006 -0.00009
Xe2 0.00003 0.00005 0.00002
Xe3 0.00000 -0.00013 -0.00019
Xe4 0.00000 0.00004 0.00031
Xe5 -0.00004 0.00005 0.00003
Xe6 0.00009 -0.00005 0.00005
Xe7 0.00011 0.00013 -0.00020
Xe8 0.00012 -0.00014 0.00030

O5 moved by 0.01500 0.00000 0.00000; energy -96662.513808
O1 -0.00064 -0.00887 -0.00835
O2 -0.00114 -0.00432 -0.00009
O3 0.00174 -0.00002 -0.00111
O4 -0.00069 0.00002 0.00109
O5 -0.08611 -0.01551 0.07629
O6 0.00021 0.00020 0.00080
O7 0.00055 0.00069 -0.00042
O8 0.00124 0.01051 -0.01168
O9 0.00034 -0.00084 0.00068
O10 -0.00163 0.00121 0.00194
O11 0.00945 0.00540 -0.03559
O12 -0.00377 -0.00053 -0.00130
O13 -0.00588 -0.00241 0.00910
O14 0.00010 -0.00051 -0.00051
O15 0.00098 0.00016 -0.00022
O16 -0.00135 -0.00003 0.00102
O17 -0.00109 0.00077 -0.01268
O18 0.00020 -0.00054 -0.00066
O19 -0.00153 0.00409 -0.00005
O20 -0.00903 -0.00777 0.00682
O21 0.00151 0.00082 -0.00074
O22 -0.00032 -0.00067 -0.00144
O23 0.00196 0.00242 0.01802
O24 -0.00214 0.00024 -0.00153
Mo1 0.00098 -0.00132 0.00072
Mo2 0.07376 0.01467 -0.05241
Mo3 0.00236 -0.00152 -0.00070
Mo4 -0.00584 0.00061 -0.00198
Mo5 -0.00071 0.00162 0.00229
Mo6 0.02129 0.00098 0.01281
Mo7 0.00184 0.00125 0.00033
Mo8 -0.00067 -0.00047 -0.00068
Xe1 -0.00004 -0.00006 -0.00003
Xe2 0.00005 0.00005 0.00003
Xe3 0.00004 -0.00014 -0.00020
Xe4 0.00403 -0.00020 0.00041
Xe5 -0.00005 0.00005 -0.00002
Xe6 0.00005 -0.00005 0.00004
Xe7 0.00005 0.00014 -0.00021
Xe8 -0.00010 -0.00013 0.00020

O5 moved by -0.01500 0.00000 0.00000; energy -96662.513807
O1 0.00046 0.00916 0.00924
O2 -0.00195 -0.00273 0.00004
O3 0.00304 0.00000 -0.00079
O4 -0.00409 -0.00001 0.00084
O5 0.08672 0.01467 -0.07872
O6 -0.00002 0.00097 -0.00147
O7 -0.00031 -0.00085 -0.00037
O8 0.00195 -0.00355 0.01184
O9 0.00019 -0.00084 0.00038
O10 0.00108 0.00043 -0.00310
O11 -0.00793 -0.00444 0.03722
O12 0.00241 -0.00029 -0.00122
O13 0.00909 -0.00479 -0.00909
O14 0.00015 0.00067 -0.00028
O15 0.00382 -0.00014 -0.00170
O16 -0.00342 0.00001 0.00089
O17 0.00085 0.00041 0.01352
O18 -0.00002 -0.00064 0.00000
O19 -0.00154 0.00296 0.00001
O20 0.00891 0.00780 -0.00597
O21 -0.00093 0.00086 0.00181
O22 -0.00026 -0.00101 0.00040
O23 -0.00058 -0.00316 -0.01506
O24 0.00075 0.00057 -0.00100
Mo1 -0.00176 -0.00215 0.00306
Mo2 -0.07431 -0.01174 0.05234
Mo3 -0.00504 0.00022 0.00332
Mo4 0.00854 0.00069 -0.00070
Mo5 -0.00005 0.00186 0.00151
Mo6 -0.02035 -0.00452 -0.01711
Mo7 -0.00455 0.00004 0.00231
Mo8 0.00334 -0.00082 -0.00193
Xe1 -0.00005 -0.00005 -0.00003
Xe2 0.00003 0.00006 0.00003
Xe3 0.00007 -0.00013 -0.00017
Xe4 -0.00429 0.00048 -0.00005
Xe5 -0.00003 0.00005 -0.00004
Xe6 0.00004 -0.00006 0.00002
Xe7 0.00006 0.00013 -0.00017
Xe8 -0.00001 -0.00014 0.00018

O9 moved by 0.00000 0.01500 0.00000; energy -96662.513792
O1 -0.00010 0.00017 0.00042
O2 0.00141 0.00746 0.01741
O3 0.00243 0.00002 -0.00100
O4 0.00099 -0.00576 0.00072
O5 -0.00009 -0.00078 0.00072
O6 0.00048 0.00499 -0.00067
O7 -0.00613 0.03019 -0.02345
O8 0.00169 0.00361 0.00003
O9 -0.01328 -0.08752 0.05090
O10 -0.00032 0.00087 -0.00032
O11 -0.00038 -0.00184 0.00076
O12 0.00015 -0.00057 -0.00133
O13 0.00139 -0.00376 -0.00002
O14 0.00590 0.01376 -0.01150
O15 0.00219 0.00003 -0.00091
O16 -0.00142 -0.00232 0.00117
O17 -0.00007 0.00061 0.00008
O18 -0.00009 0.00324 -0.00192
O19 -0.00742 0.02494 0.01168
O20 -0.00025 -0.00004 0.00041
O21 -0.00009 0.00253 0.00062
O22 -0.00030 -0.00083 -0.00072
O23 0.00037 -0.00170 0.00157
O24 -0.00274 0.00014 -0.00089
Mo1 -0.00109 -0.01693 0.00258
Mo2 0.00069 0.00232 -0.00223
Mo3 -0.00175 -0.00089 0.00127
Mo4 0.01378 0.03878 -0.05714
Mo5 0.00327 -0.02163 0.00363
Mo6 0.00001 -0.00169 -0.00164
Mo7 -0.00038 0.00049 0.00137
Mo8 0.00123 0.01226 0.00841
Xe1 -0.00004 -0.00005 -0.00003
Xe2 0.00005 0.00008 0.00003
Xe3 -0.00007 -0.00022 -0.00023
Xe4 -0.00006 0.00013 0.00019
Xe5 -0.00004 0.00005 -0.00003
Xe6 0.00005 -0.00005 0.00004
Xe7 0.00008 0.00005 -0.00019
Xe8 -0.00005 -0.00013 0.00019

O9 moved by 0.00000 -0.01500 0.00000; energy -96662.513813
O1 -0.00016 -0.00003 0.00037
O2 -0.00442 -0.01441 -0.01763
O3 0.00234 -0.00004 -0.00092
O4 -0.00600 0.00574 0.00118
O5 -0.00009 -0.00039 -0.00007
O6 -0.00030 -0.00396 -0.00013
O7 0.00643 -0.03006 0.02212
O8 0.00138 0.00347 0.00002
O9 0.01484 0.08667 -0.05323
O10 -0.00025 0.00081 -0.00075
O11 0.00187 0.00265 0.00180
O12 -0.00159 -0.00024 -0.00120
O13 0.00169 -0.00332 0.00007
O14 -0.00572 -0.01368 0.01099
O15 0.00258 -0.00001 -0.00101
O16 -0.00341 0.00229 0.00073
O17 -0.00011 0.00057 0.00059
O18 0.00025 -0.00442 0.00127
O19 0.00422 -0.01736 -0.01121
O20 -0.00001 -0.00010 0.00038
O21 0.00067 -0.00084 0.00059
O22 -0.00027 -0.00085 -0.00035
O23 0.00111 0.00087 0.00092
O24 0.00131 0.00067 -0.00166
Mo1 0.00041 0.01335 0.00135
Mo2 0.00004 0.00115 -0.00154
Mo3 -0.00088 -0.00040 0.00135
Mo4 -0.01184 -0.03864 0.05810
Mo5 -0.00405 0.02505 0.00023
Mo6 0.00073 -0.00179 -0.00217
Mo7 -0.00227 0.00080 0.00126
Mo8 0.00143 -0.01369 -0.01146
Xe1 -0.00004 -0.00005 -0.00003
Xe2 0.00003 0.00002 0.00003
Xe3 0.00018 -0.00005 -0.00015
Xe4 -0.00005 0.00013 0.00019
Xe5 -0.00005 0.00005 -0.00003
Xe6 0.00004 -0.00006 0.00002
Xe7 0.00003 0.00022 -0.00019
Xe8 -0.00006 -0.00013 0.00019

O9 moved by -0.00155 0.00000 0.01492; energy -96662.510320
O1 -0.00221 0.00420 -0.00106
O2 0.01300 0.04594 0.02070
O3 0.00061 -0.00006 -0.00061
O4 -0.05784 -0.00128 -0.00004
O5 0.00007 -0.00016 -0.00552
O6 0.00280 0.00133 -0.01453
O7 0.01569 -0.05136 0.00955
O8 -0.00061 -0.00079 -0.00089
O9 0.11037 0.04930 -0.53702
O10 0.00021 0.00106 -0.00360
O11 0.01813 -0.00046 0.00718
O12 -0.00743 -0.00064 0.00067
O13 0.00247 -0.00378 0.00040
O14 -0.00897 -0.02871 0.01626
O15 0.00306 -0.00008 -0.00149
O16 0.00400 0.00208 0.01969
O17 -0.00149 0.00112 0.00635
O18 -0.00083 0.00105 0.01717
O19 -0.00920 0.03703 0.01285
O20 0.00093 -0.00003 0.00102
O21 -0.01839 0.00084 0.09755
O22 -0.00037 -0.00065 0.00226
O23 -0.02372 0.00104 0.00963
O24 0.01212 -0.00035 -0.00327
Mo1 0.01517 -0.00179 0.00426
Mo2 -0.00673 0.00157 0.00037
Mo3 0.00376 -0.00089 0.00210
Mo4 -0.08581 -0.04444 0.42977
Mo5 -0.02832 0.00025 -0.00362
Mo6 0.01545 -0.00221 -0.00269
Mo7 -0.00743 0.00046 0.00109
Mo8 0.04171 -0.00948 -0.08459
Xe1 0.00000 -0.00005 -0.00002
Xe2 -0.00011 0.00004 0.00015
Xe3 0.00011 -0.00020 0.00010
Xe4 0.00000 0.00014 0.00021
Xe5 -0.00006 0.00006 -0.00005
Xe6 0.00014 -0.00006 -0.00017
Xe7 -0.00019 0.00014 -0.00036
Xe8 -0.00010 -0.00015 0.00019

O9 moved by 0.00155 0.00000 -0.01492; energy -96662.510105
O1 0.00194 -0.00401 0.00183
O2 -0.01623 -0.05366 -0.02074
O3 0.00415 0.00004 -0.00130
O4 0.05470 0.00124 0.00292
O5 -0.00022 -0.00101 0.00610
O6 -0.00251 0.00008 0.01344
O7 -0.01556 0.05148 -0.00987
O8 0.00366 0.00781 0.00092
O9 -0.12122 -0.05736 0.57695
O10 -0.00078 0.00062 0.00249
O11 -0.01648 0.00126 -0.00440
O12 0.00589 -0.00018 -0.00319
O13 0.00065 -0.00337 -0.00033
O14 0.00887 0.02773 -0.01679
O15 0.00174 0.00010 -0.00043
O16 -0.00804 -0.00201 -0.01725
O17 0.00131 0.00006 -0.00557
O18 0.00101 -0.00223 -0.01776
O19 0.00589 -0.02898 -0.01299
O20 -0.00114 -0.00003 -0.00019
O21 0.01847 0.00096 -0.09514
O22 -0.00020 -0.00102 -0.00327
O23 0.02465 -0.00183 -0.00705
O24 -0.01353 0.00117 0.00075
Mo1 -0.01567 -0.00175 0.00021
Mo2 0.00710 0.00190 -0.00423
Mo3 -0.00637 -0.00040 0.00054
Mo4 0.09842 0.05198 -0.47700
Mo5 0.02749 0.00332 0.00732
Mo6 -0.01463 -0.00126 -0.00107
Mo7 0.00472 0.00083 0.00151
Mo8 -0.03827 0.00842 0.08367
Xe1 -0.00009 -0.00006 -0.00004
Xe2 0.00019 0.00007 -0.00009
Xe3 0.00001 -0.00007 -0.00047
Xe4 -0.00010 0.00013 0.00016
Xe5 -0.00003 0.00005 -0.00002
Xe6 -0.00006 -0.00004 0.00023
Xe7 0.00029 0.00013 -0.00001
Xe8 -0.00001 -0.00012 0.00019

O9 moved by 0.01500 0.00000 0.00000; energy -96662.513687
O1 0.00072 -0.00261 0.00094
O2 -0.00995 -0.01661 -0.00193
O3 0.00333 -0.00002 -0.00092
O4 0.00955 0.00386 -0.03757
O5 -0.00001 -0.00048 0.00025
O6 -0.00125 0.00266 0.00148
O7 -0.00872 0.01045 0.00128
O8 0.00244 0.00615 0.00030
O9 -0.10262 -0.01489 0.10591
O10 -0.00054 0.00080 -0.00007
O11 0.00772 -0.00041 0.01038
O12 -0.00268 -0.00042 -0.00169
O13 0.00215 -0.00605 0.00026
O14 -0.00266 0.00100 -0.00459
O15 0.00295 0.00004 -0.00078
O16 -0.00292 0.00133 0.01081
O17 0.00112 0.00032 -0.00055
O18 0.00007 -0.00067 -0.00291
O19 -0.00480 0.00115 -0.00436
O20 0.00045 0.00249 0.00083
O21 0.00090 0.00122 -0.01789
O22 -0.00056 -0.00082 -0.00065
O23 0.01185 -0.00162 -0.00747
O24 -0.00604 0.00074 -0.00047
Mo1 0.00254 -0.00181 0.00466
Mo2 -0.00730 0.00136 -0.00184
Mo3 -0.00180 -0.00056 0.00100
Mo4 0.08584 0.01097 -0.07720
Mo5 0.00924 0.00172 0.00168
Mo6 -0.00650 -0.00133 -0.00104
Mo7 0.00017 0.00064 0.00084
Mo8 0.01766 0.00152 0.02134
Xe1 -0.00007 -0.00005 -0.00003
Xe2 -0.00010 0.00004 -0.00003
Xe3 0.00004 -0.00024 -0.00026
Xe4 -0.00007 0.00012 0.00017
Xe5 -0.00006 0.00005 -0.00003
Xe6 -0.00002 -0.00005 0.00007
Xe7 -0.00002 0.00015 -0.00010
Xe8 -0.00005 -0.00012 0.00017

O9 moved by -0.01500 0.00000 0.00000; energy -96662.513672
O1 -0.00098 0.00282 -0.00015
O2 0.00692 0.00970 0.00201
O3 0.00143 0.00000 -0.00100
O4 -0.01413 -0.00370 0.03835
O5 -0.00015 -0.00070 0.00042
O6 0.00146 -0.00153 -0.00220
O7 0.00904 -0.01080 -0.00197
O8 0.00062 0.00086 -0.00026
O9 0.10439 0.01322 -0.10495
O10 -0.00002 0.00088 -0.00101
O11 -0.00642 0.00125 -0.00805
O12 0.00136 -0.00040 -0.00082
O13 0.00092 -0.00098 -0.00022
O14 0.00297 -0.00078 0.00376
O15 0.00182 -0.00002 -0.00114
O16 -0.00183 -0.00132 -0.00863
O17 -0.00132 0.00087 0.00125
O18 0.00013 -0.00051 0.00226
O19 0.00177 0.00585 0.00428
O20 -0.00071 -0.00267 -0.00004
O21 -0.00040 0.00046 0.01902
O22 0.00001 -0.00085 -0.00042
O23 -0.01076 0.00084 0.01027
O24 0.00475 0.00007 -0.00206
Mo1 -0.00337 -0.00167 -0.00091
Mo2 0.00810 0.00213 -0.00198
Mo3 -0.00089 -0.00073 0.00163
Mo4 -0.08444 -0.00975 0.07586
Mo5 -0.01017 0.00178 0.00213
Mo6 0.00738 -0.00216 -0.00279
Mo7 -0.00289 0.00065 0.00179
Mo8 -0.01492 -0.00287 -0.02444
Xe1 -0.00002 -0.00005 -0.00003
Xe2 0.00017 0.00007 0.00009
Xe3 0.00007 -0.00003 -0.00012
Xe4 -0.00004 0.00014 0.00021
Xe5 -0.00003 0.00005 -0.00003
Xe6 0.00011 -0.00006 -0.00001
Xe7 0.00013 0.00012 -0.00027
Xe8 -0.00006 -0.00015 0.00020

O11 moved by 0.00000 0.01500 0.00000; energy -96662.514044
O1 -0.00028 -0.00035 -0.00002
O2 -0.01405 0.01066 0.00031
O3 0.00233 -0.00002 -0.00096
O4 -0.00270 0.00155 0.00109
O5 0.00486 -0.00794 -0.00349
O6 -0.00003 0.00154 -0.00073
O7 0.01434 0.01531 0.00094
O8 0.00130 0.00220 -0.00028
O9 -0.00055 -0.00308 -0.00042
O10 -0.00029 0.00068 -0.00078
O11 -0.01816 -0.05538 0.00669
O12 -0.00086 -0.00007 -0.00123
O13 -0.00494 -0.01954 0.00219
O14 -0.00002 -0.00018 -0.00045
O15 0.00248 0.00121 -0.00112
O16 -0.00215 0.00003 0.00085
O17 -0.00284 -0.00403 -0.00458
O18 0.00026 0.00050 -0.00021
O19 -0.00156 0.00400 -0.00004
O20 0.00793 -0.00922 -0.00388
O21 0.00150 -0.00045 -0.00077
O22 -0.00063 -0.00110 0.00021
O23 0.00111 -0.00098 0.00123
O24 -0.00245 0.00681 -0.00121
Mo1 -0.00022 -0.00318 0.00228
Mo2 0.01611 0.07061 0.00014
Mo3 -0.00105 -0.00025 0.00140
Mo4 -0.00012 0.01103 -0.00156
Mo5 -0.00039 -0.01877 0.00341
Mo6 0.00066 0.00040 0.00064
Mo7 -0.00048 -0.00208 0.00080
Mo8 0.00089 0.00001 -0.00049
Xe1 -0.00004 -0.00005 -0.00003
Xe2 0.00004 0.00006 0.00003
Xe3 0.00007 -0.00012 -0.00017
Xe4 -0.00001 0.00014 0.00021
Xe5 -0.00004 0.00005 -0.00003
Xe6 0.00003 -0.00005 0.00003
Xe7 0.00003 0.00021 -0.00018
Xe8 -0.00007 -0.00013 0.00019

O11 moved by 0.00000 -0.01500 0.00000; energy -96662.514034
O1 0.00002 0.00050 0.00081
O2 0.01137 -0.01793 -0.00037
O3 0.00245 0.00000 -0.00095
O4 -0.00217 -0.00154 0.00086
O5 -0.00497 0.00685 0.00390
O6 0.00021 -0.00037 0.00011
O7 -0.01366 -0.01522 -0.00165
O8 0.00177 0.00486 0.00032
O9 0.00110 0.00141 0.00149
O10 -0.00028 0.00101 -0.00031
O11 0.01516 0.05574 -0.00372
O12 -0.00058 -0.00075 -0.00130
O13 0.00786 0.01226 -0.00209
O14 0.00027 0.00035 -0.00034
O15 0.00228 -0.00119 -0.00080
O16 -0.00262 -0.00004 0.00107
O17 0.00274 0.00515 0.00541
O18 -0.00007 -0.00167 -0.00049
O19 -0.00151 0.00305 -0.00001
O20 -0.00833 0.00935 0.00478
O21 -0.00096 0.00212 0.00186
O22 0.00005 -0.00056 -0.00125
O23 0.00019 0.00016 0.00126
O24 0.00091 -0.00599 -0.00134
Mo1 -0.00052 -0.00030 0.00150
Mo2 -0.01100 -0.06676 -0.00440
Mo3 -0.00159 -0.00105 0.00122
Mo4 0.00240 -0.00969 -0.00124
Mo5 -0.00042 0.02219 0.00039
Mo6 0.00015 -0.00385 -0.00438
Mo7 -0.00208 0.00334 0.00186
Mo8 0.00181 -0.00129 -0.00213
Xe1 -0.00004 -0.00005 -0.00003
Xe2 0.00004 0.00005 0.00003
Xe3 0.00004 -0.00015 -0.00020
Xe4 -0.00010 0.00013 0.00017
Xe5 -0.00004 0.00005 -0.00003
Xe6 0.00005 -0.00006 0.00003
Xe7 0.00008 0.00006 -0.00019
Xe8 -0.00004 -0.00014 0.00018

O11 moved by -0.00155 0.00000 0.01492; energy -96662.513756
O1 0.00137 -0.00403 0.00244
O2 -0.00385 -0.00042 -0.00312
O3 0.00291 0.00000 -0.00108
O4 -0.00056 0.00026 0.00134
O5 -0.03768 -0.00265 0.01073
O6 0.00037 0.00036 0.00069
O7 0.00092 0.00174 -0.00367
O8 0.00298 0.00715 0.00168
O9 0.00886 -0.00125 0.00546
O10 -0.00050 0.00069 0.00204
O11 0.09658 0.00732 -0.08464
O12 0.00061 -0.00036 -0.00098
O13 -0.00106 0.00960 -0.00393
O14 0.00059 0.00213 0.00044
O15 0.00198 0.00027 -0.00068
O16 -0.00405 0.00021 0.00177
O17 0.01603 -0.00075 0.02891
O18 -0.00003 -0.00098 -0.00147
O19 -0.00099 0.00163 0.00085
O20 0.00029 -0.01566 -0.00640
O21 -0.00959 0.00048 0.01028
O22 0.00106 -0.00142 -0.00370
O23 -0.00171 -0.00034 0.00262
O24 0.00370 0.00017 -0.00187
Mo1 -0.00209 -0.00189 -0.00061
Mo2 -0.08321 0.00237 0.05574
Mo3 -0.00273 0.00002 0.00008
Mo4 0.00876 0.00011 0.01241
Mo5 -0.00168 0.00085 0.00557
Mo6 0.00194 -0.00430 -0.02368
Mo7 -0.00352 0.00018 0.00345
Mo8 0.00449 -0.00153 -0.01065
Xe1 -0.00005 -0.00005 -0.00004
Xe2 0.00005 0.00005 0.00003
Xe3 0.00005 -0.00013 -0.00019
Xe4 -0.00036 0.00018 0.00014
Xe5 -0.00003 0.00005 -0.00002
Xe6 0.00005 -0.00005 0.00004
Xe7 0.00007 0.00014 -0.00018
Xe8 0.00001 -0.00013 0.00019

O11 moved by 0.00155 0.00000 -0.01492; energy -96662.513712
O1 -0.00164 0.00427 -0.00167
O2 0.00070 -0.00660 0.00308
O3 0.00185 -0.00002 -0.00083
O4 -0.00426 -0.00024 0.00057
O5 0.03654 0.00137 -0.00997
O6 -0.00019 0.00082 -0.00137
O7 -0.00074 -0.00194 0.00284
O8 0.00008 -0.00015 -0.00164
O9 -0.00802 -0.00045 -0.00428
O10 -0.00005 0.00100 -0.00317
O11 -0.09684 -0.00649 0.08870
O12 -0.00201 -0.00046 -0.00155
O13 0.00421 -0.01698 0.00406
O14 -0.00035 -0.00201 -0.00124
O15 0.00280 -0.00025 -0.00124
O16 -0.00068 -0.00023 0.00015
O17 -0.01661 0.00201 -0.02865
O18 0.00021 -0.00019 0.00082
O19 -0.00210 0.00546 -0.00091
O20 -0.00049 0.01573 0.00730
O21 0.01039 0.00121 -0.00936
O22 -0.00164 -0.00024 0.00270
O23 0.00313 -0.00047 -0.00011
O24 -0.00516 0.00065 -0.00066
Mo1 0.00135 -0.00159 0.00442
Mo2 0.08691 0.00121 -0.06091
Mo3 0.00008 -0.00131 0.00255
Mo4 -0.00640 0.00116 -0.01509
Mo5 0.00096 0.00263 -0.00180
Mo6 -0.00120 0.00080 0.01993
Mo7 0.00086 0.00109 -0.00083
Mo8 -0.00186 0.00025 0.00810
Xe1 -0.00004 -0.00006 -0.00002
Xe2 0.00003 0.00005 0.00003
Xe3 0.00007 -0.00014 -0.00019
Xe4 0.00024 0.00009 0.00024
Xe5 -0.00005 0.00005 -0.00004
Xe6 0.00003 -0.00005 0.00002
Xe7 0.00004 0.00013 -0.00020
Xe8 -0.00013 -0.00014 0.00019

O11 moved by 0.01500 0.00000 0.00000; energy -96662.509692
O1 -0.00240 0.00007 -0.00259
O2 0.00778 -0.03993 -0.00331
O3 0.00242 -0.00023 0.00036
O4 0.03155 0.00223 -0.00850
O5 0.00886 0.00599 -0.06125
O6 -0.00302 0.00023 0.00573
O7 0.01052 0.03714 -0.00173
O8 -0.00061 0.00231 -0.00288
O9 0.00736 -0.00199 0.01896
O10 -0.00230 0.00170 -0.00740
O11 -0.62872 -0.01535 0.02840
O12 -0.02121 -0.00055 -0.00207
O13 0.01731 -0.06487 0.01064
O14 -0.00421 -0.00667 -0.00249
O15 0.00537 0.00035 0.00001
O16 -0.00155 0.00009 0.00255
O17 0.00133 -0.00119 0.01839
O18 -0.00138 -0.00092 -0.00489
O19 -0.00579 0.01077 -0.00157
O20 0.01388 0.05988 0.01960
O21 0.01168 0.00124 -0.02273
O22 -0.00564 0.00116 0.01169
O23 -0.02380 -0.00086 -0.00367
O24 -0.03655 0.00210 -0.00048
Mo1 0.02036 -0.00165 0.00257
Mo2 0.54583 0.01452 -0.03510
Mo3 0.01053 -0.00136 0.00008
Mo4 -0.04146 -0.00320 0.01861
Mo5 0.03693 -0.00004 0.00624
Mo6 0.01767 0.00177 0.01732
Mo7 0.01426 -0.00277 -0.00461
Mo8 0.01547 0.00009 0.00438
Xe1 -0.00012 -0.00006 0.00002
Xe2 -0.00005 0.00004 -0.00004
Xe3 -0.00011 -0.00013 -0.00028
Xe4 -0.00014 0.00005 0.00031
Xe5 -0.00011 0.00006 -0.00006
Xe6 0.00005 -0.00004 0.00006
Xe7 0.00024 0.00013 -0.00032
Xe8 -0.00023 -0.00010 0.00006

O11 moved by -0.01500 0.00000 0.00000; energy -96662.509453
O1 0.00221 -0.00008 0.00344
O2 -0.01081 0.03213 0.00314
O3 0.00238 0.00021 -0.00228
O4 -0.03511 -0.00215 0.01018
O5 -0.00852 -0.00738 0.06375
O6 0.00317 0.00097 -0.00646
O7 -0.01024 -0.03655 0.00094
O8 0.00376 0.00491 0.00298
O9 -0.00678 0.00026 -0.01731
O10 0.00175 -0.00003 0.00641
O11 0.67387 0.01803 -0.03110
O12 0.01979 -0.00027 -0.00045
O13 -0.01450 0.05904 -0.01078
O14 0.00441 0.00676 0.00169
O15 -0.00072 -0.00033 -0.00192
O16 -0.00325 -0.00011 -0.00060
O17 -0.00121 0.00241 -0.01710
O18 0.00151 -0.00029 0.00419
O19 0.00267 -0.00365 0.00151
O20 -0.01436 -0.06124 -0.01932
O21 -0.01094 0.00050 0.02355
O22 0.00515 -0.00288 -0.01298
O23 0.02514 0.00006 0.00628
O24 0.03488 -0.00126 -0.00198
Mo1 -0.02101 -0.00183 0.00131
Mo2 -0.59353 -0.01262 0.03430
Mo3 -0.01329 0.00009 0.00257
Mo4 0.04647 0.00432 -0.02006
Mo5 -0.03685 0.00355 -0.00240
Mo6 -0.01694 -0.00537 -0.02193
Mo7 -0.01699 0.00413 0.00731
Mo8 -0.01261 -0.00141 -0.00716
Xe1 0.00004 -0.00004 -0.00008
Xe2 0.00014 0.00007 0.00010
Xe3 0.00022 -0.00014 -0.00009
Xe4 0.00004 0.00022 0.00006
Xe5 0.00003 0.00005 0.00000
Xe6 0.00003 -0.00007 0.00001
Xe7 -0.00013 0.00013 -0.00006
Xe8 0.00013 -0.00017 0.00032

Mo1 moved by 0.00000 0.01500 0.00000; energy -96662.509173
O1 -0.00029 0.00113 0.00056
O2 -0.00165 -0.00150 0.00205
O3 0.00182 0.00015 -0.00078
O4 -0.00298 -0.00042 0.00108
O5 0.00034 -0.00217 0.00143
O6 0.01367 0.05997 -0.07644
O7 0.00026 0.00033 0.00200
O8 0.00260 0.00720 0.00035
O9 0.00014 -0.01593 0.00066
O10 -0.00072 0.00142 -0.00077
O11 0.00080 -0.00103 0.00113
O12 0.01294 0.06823 0.00097
O13 0.00161 -0.00455 -0.00002
O14 0.08168 0.16040 0.08874
O15 0.00211 0.00006 -0.00091
O16 -0.00131 -0.01941 0.00366
O17 0.00006 -0.00021 -0.00016
O18 -0.00233 0.01509 0.01160
O19 -0.09201 0.17405 0.00442
O20 0.00019 0.00070 0.00057
O21 0.00017 -0.02241 0.00257
O22 -0.00076 -0.00079 0.00001
O23 0.00292 -0.02092 0.00228
O24 -0.00415 0.00254 0.00092
Mo1 -0.02349 -0.70175 0.01045
Mo2 -0.00023 0.00430 -0.00299
Mo3 0.00163 -0.00328 0.00105
Mo4 0.00255 0.01000 -0.00040
Mo5 0.00275 -0.01208 -0.02179
Mo6 -0.00295 0.00547 -0.00127
Mo7 -0.00034 -0.00001 0.00078
Mo8 0.00532 0.29578 -0.03189
Xe1 -0.00005 -0.00005 -0.00003
Xe2 0.00005 0.00012 0.00003
Xe3 -0.00033 -0.00042 -0.00009
Xe4 -0.00005 0.00013 0.00019
Xe5 -0.00005 0.00005 -0.00003
Xe6 0.00004 -0.00001 0.00003
Xe7 0.00012 -0.00005 -0.00017
Xe8 -0.00007 -0.00012 0.00019

Mo1 moved by 0.00000 -0.01500 0.00000; energy -96662.509197
O1 0.00008 -0.00144 0.00031
O2 -0.00152 -0.00572 -0.00212
O3 0.00277 -0.00018 -0.00107
O4 -0.00180 0.00043 0.00088
O5 -0.00049 0.00100 -0.00072
O6 -0.01278 -0.06046 0.07842
O7 -0.00001 -0.00052 -0.00293
O8 0.00057 0.00030 -0.00023
O9 0.00029 0.01435 0.00071
O10 0.00006 0.00026 -0.00035
O11 0.00062 0.00185 0.00141
O12 -0.01418 -0.06912 -0.00301
O13 0.00150 -0.00259 0.00007
O14 -0.07127 -0.14301 -0.08046
O15 0.00264 -0.00004 -0.00101
O16 -0.00280 0.01945 -0.00179
O17 -0.00018 0.00138 0.00074
O18 0.00317 -0.01624 -0.01431
O19 0.10118 -0.18787 -0.00208
O20 -0.00041 -0.00077 0.00024
O21 0.00011 0.02427 -0.00050
O22 0.00007 -0.00090 -0.00087
O23 -0.00068 0.02004 0.00012
O24 0.00299 -0.00172 -0.00347
Mo1 -0.00248 0.70404 -0.02064
Mo2 0.00090 -0.00084 -0.00081
Mo3 -0.00325 0.00196 0.00161
Mo4 0.00024 -0.00857 -0.00289
Mo5 -0.00356 0.01574 0.02676
Mo6 0.00257 -0.00893 -0.00259
Mo7 -0.00240 0.00129 0.00175
Mo8 -0.00219 -0.29778 0.02895
Xe1 -0.00004 -0.00006 -0.00004
Xe2 0.00003 -0.00001 0.00003
Xe3 0.00039 0.00015 -0.00025
Xe4 -0.00007 0.00013 0.00018
Xe5 -0.00004 0.00005 -0.00003
Xe6 0.00005 -0.00010 0.00003
Xe7 -0.00003 0.00032 -0.00023
Xe8 -0.00005 -0.00015 0.00018

Mo1 moved by -0.00155 0.00000 0.01492; energy -96662.508743
O1 0.00021 0.00065 0.00127
O2 -0.00604 -0.01644 -0.01781
O3 0.00453 0.00017 -0.00146
O4 -0.00245 -0.00011 -0.00055
O5 -0.00138 0.00064 -0.00149
O6 -0.05647 -0.08797 0.51645
O7 -0.00235 0.00654 -0.02004
O8 0.00189 0.00395 0.00078
O9 0.00271 -0.00028 0.00104
O10 0.00058 0.00047 0.00245
O11 -0.00074 0.00078 -0.00121
O12 -0.09352 0.00069 0.05487
O13 0.00058 -0.00051 -0.00132
O14 0.04135 0.08164 0.07236
O15 0.00369 -0.00003 -0.00111
O16 -0.00724 -0.00333 0.00156
O17 0.00032 0.00108 0.00045
O18 0.01287 -0.01186 -0.08525
O19 0.01417 -0.04046 0.04330
O20 -0.00083 -0.00289 -0.00087
O21 -0.00106 -0.00049 -0.00170
O22 0.00132 -0.00114 -0.00269
O23 0.00105 -0.00192 0.00513
O24 0.01722 -0.00208 -0.02144
Mo1 0.09743 0.00865 -0.74867
Mo2 0.00540 0.00072 0.00621
Mo3 -0.00913 -0.00100 -0.00059
Mo4 -0.00331 0.00086 0.01494
Mo5 -0.02783 0.02646 0.20088
Mo6 -0.00126 -0.00268 -0.00828
Mo7 -0.00520 0.00071 0.00521
Mo8 0.01230 0.03959 -0.01249
Xe1 -0.00002 -0.00006 -0.00004
Xe2 0.00013 0.00006 0.00002
Xe3 0.00074 -0.00041 -0.00042
Xe4 -0.00007 0.00013 0.00018
Xe5 -0.00001 0.00006 -0.00003
Xe6 0.00001 -0.00005 0.00005
Xe7 0.00047 -0.00001 0.00014
Xe8 -0.00005 -0.00013 0.00017

Mo1 moved by 0.00155 0.00000 -0.01492; energy -96662.508414
O1 -0.00052 -0.00055 -0.00048
O2 0.00275 0.00877 0.01771
O3 0.00006 -0.00021 -0.00039
O4 -0.00241 0.00012 0.00251
O5 0.00123 -0.00182 0.00203
O6 0.06337 0.09868 -0.56771
O7 0.00241 -0.00616 0.01923
O8 0.00111 0.00318 -0.00071
O9 -0.00222 -0.00166 -0.00030
O10 -0.00116 0.00122 -0.00376
O11 0.00228 0.00004 0.00378
O12 0.09284 -0.00102 -0.06006
O13 0.00255 -0.00655 0.00138
O14 -0.04001 -0.07947 -0.07459
O15 0.00117 0.00004 -0.00084
O16 0.00277 0.00327 0.00037
O17 -0.00051 0.00012 0.00039
O18 -0.01261 0.00981 0.08486
O19 -0.01737 0.04797 -0.04451
O20 0.00063 0.00271 0.00168
O21 0.00140 0.00214 0.00370
O22 -0.00186 -0.00054 0.00173
O23 0.00007 0.00108 -0.00262
O24 -0.01824 0.00287 0.01881
Mo1 -0.10670 -0.02491 0.80619
Mo2 -0.00486 0.00277 -0.01004
Mo3 0.00721 -0.00024 0.00313
Mo4 0.00622 0.00052 -0.01795
Mo5 0.02688 -0.02250 -0.19430
Mo6 0.00221 -0.00080 0.00440
Mo7 0.00211 0.00059 -0.00254
Mo8 -0.00947 -0.03988 0.00898
Xe1 -0.00007 -0.00005 -0.00002
Xe2 -0.00004 0.00004 0.00005
Xe3 -0.00074 0.00014 0.00005
Xe4 -0.00003 0.00014 0.00020
Xe5 -0.00007 0.00005 -0.00003
Xe6 0.00007 -0.00006 0.00001
Xe7 -0.00039 0.00028 -0.00053
Xe8 -0.00006 -0.00014 0.00020

Mo1 moved by 0.01500 0.00000 0.00000; energy -96662.507610
O1 -0.00728 -0.01820 0.00214
O2 0.00869 0.01386 0.00321
O3 -0.01321 -0.00071 0.00138
O4 0.00309 0.00024 -0.00098
O5 0.00126 0.00077 -0.00784
O6 0.07293 0.01573 -0.06454
O7 0.01086 -0.01855 0.00413
O8 -0.00492 0.02105 0.00105
O9 0.00324 -0.00157 0.01626
O10 -0.00796 0.00117 -0.00827
O11 0.02121 0.00056 0.00168
O12 0.54462 0.01231 -0.02591
O13 0.00324 -0.00840 0.00059
O14 0.10410 0.09754 0.05572
O15 -0.00201 -0.00001 -0.00211
O16 -0.00618 -0.00025 0.00043
O17 -0.00043 0.00011 0.00343
O18 0.02072 -0.00088 0.02646
O19 0.10836 -0.10615 0.01205
O20 0.00176 0.00448 0.00180
O21 0.00989 -0.00275 -0.02616
O22 -0.00717 -0.00049 0.01372
O23 0.03747 -0.00041 0.00377
O24 0.01641 0.00013 0.00196
Mo1 -0.90410 -0.01062 0.00387
Mo2 -0.01454 0.00117 0.00168
Mo3 0.08053 0.00056 0.00189
Mo4 -0.02171 0.00208 -0.00052
Mo5 -0.03100 -0.00132 -0.02814
Mo6 -0.01104 0.00102 -0.00480
Mo7 -0.00325 -0.00036 -0.00385
Mo8 -0.01519 -0.00221 0.01465
Xe1 -0.00006 -0.00003 -0.00001
Xe2 0.00008 0.00004 -0.00006
Xe3 0.00043 0.00010 0.00012
Xe4 0.00005 0.00016 0.00028
Xe5 0.00004 0.00004 -0.00006
Xe6 0.00010 -0.00005 0.00009
Xe7 0.00115 0.00000 0.00053
Xe8 -0.00018 -0.00015 0.00033

Mo1 moved by -0.01500 0.00000 0.00000; energy -96662.507370
O1 0.00713 0.01865 -0.00139
O2 -0.01179 -0.02109 -0.00326
O3 0.01806 0.00070 -0.00336
O4 -0.00775 -0.00023 0.00294
O5 -0.00149 -0.00197 0.00865
O6 -0.07511 -0.01486 0.06547
O7 -0.01060 0.01848 -0.00501
O8 0.00809 -0.01429 -0.00101
O9 -0.00267 -0.00006 -0.01537
O10 0.00744 0.00052 0.00724
O11 -0.02017 0.00025 0.00084
O12 -0.59473 -0.01486 0.02713
O13 -0.00024 0.00146 -0.00056
O14 -0.10288 -0.09130 -0.05383
O15 0.00674 0.00003 0.00021
O16 0.00201 0.00024 0.00143
O17 0.00023 0.00108 -0.00281
O18 -0.02092 -0.00026 -0.02893
O19 -0.10998 0.10597 -0.01116
O20 -0.00209 -0.00475 -0.00105
O21 -0.00953 0.00457 0.02795
O22 0.00671 -0.00121 -0.01509
O23 -0.03631 -0.00038 -0.00124
O24 -0.01821 0.00064 -0.00477
Mo1 0.95378 0.01045 -0.00827
Mo2 0.01569 0.00231 -0.00550
Mo3 -0.08440 -0.00186 0.00071
Mo4 0.02446 -0.00075 -0.00229
Mo5 0.03007 0.00499 0.03314
Mo6 0.01201 -0.00450 0.00107
Mo7 0.00083 0.00167 0.00663
Mo8 0.01740 0.00049 -0.01733
Xe1 -0.00003 -0.00007 -0.00005
Xe2 0.00000 0.00006 0.00013
Xe3 -0.00048 -0.00037 -0.00040
Xe4 -0.00016 0.00011 0.00009
Xe5 -0.00012 0.00007 -0.00001
Xe6 -0.00001 -0.00005 -0.00003
Xe7 -0.00106 0.00027 -0.00094
Xe8 0.00007 -0.00012 0.00004

Mo3 moved by 0.00000 0.01500 0.00000; energy -96662.511477
O1 0.04288 0.02253 0.04038
O2 -0.00175 -0.00387 -0.00009
O3 0.01837 0.02896 -0.00375
O4 -0.00251 0.00000 0.00098
O5 -0.00103 -0.01412 0.00208
O6 0.00004 0.00123 -0.00018
O7 0.00006 0.00028 -0.00053
O8 -0.04640 0.03016 0.02315
O9 0.00037 -0.00109 0.00031
O10 0.01013 0.03912 -0.04643
O11 -0.00001 0.00081 0.00186
O12 -0.00538 0.00997 -0.00227
O13 0.00345 -0.00528 0.00128
O14 -0.00074 -0.00094 -0.00139
O15 0.00014 0.00157 0.00052
O16 -0.00222 -0.00018 0.00086
O17 -0.00082 -0.02036 0.00253
O18 -0.00008 -0.00030 -0.00018
O19 -0.00056 0.00380 0.00073
O20 -0.00149 0.00023 0.00152
O21 0.00030 0.00068 0.00070
O22 -0.00229 0.01219 0.00748
O23 0.00440 -0.00314 0.00203
O24 -0.00133 0.00106 -0.00047
Mo1 0.00102 -0.00435 0.00163
Mo2 0.00173 0.01111 -0.00182
Mo3 -0.02317 -0.39644 0.02883
Mo4 0.00155 0.00104 -0.00111
Mo5 0.00057 0.00109 0.00195
Mo6 0.00247 0.29467 -0.04146
Mo7 0.00250 -0.01320 -0.01695
Mo8 -0.00009 0.00203 -0.00178
Xe1 -0.00007 -0.00011 -0.00004
Xe2 0.00005 0.00005 0.00003
Xe3 0.00007 -0.00013 -0.00019
Xe4 -0.00035 0.00099 -0.00010
Xe5 0.00004 0.00001 -0.00006
Xe6 0.00004 -0.00005 0.00003
Xe7 0.00006 0.00014 -0.00019
Xe8 0.00006 -0.00017 0.00009

Mo3 moved by 0.00000 -0.01500 0.00000; energy -96662.511487
O1 -0.04113 -0.03905 -0.03942
O2 -0.00132 -0.00318 0.00006
O3 -0.00832 -0.02885 0.00278
O4 -0.00227 0.00002 0.00094
O5 0.00072 0.01305 -0.00087
O6 0.00012 -0.00006 -0.00034
O7 0.00019 -0.00045 -0.00025
O8 0.05114 -0.00709 -0.01794
O9 0.00019 -0.00059 0.00078
O10 -0.01061 -0.03833 0.04818
O11 0.00144 0.00001 0.00067
O12 0.00213 -0.01077 -0.00044
O13 -0.00023 -0.00221 -0.00144
O14 0.00093 0.00093 0.00053
O15 0.00472 -0.00156 -0.00256
O16 -0.00258 0.00016 0.00105
O17 0.00038 0.02166 -0.00138
O18 0.00027 -0.00089 -0.00059
O19 -0.00260 0.00343 -0.00083
O20 0.00130 -0.00025 -0.00076
O21 0.00028 0.00099 0.00032
O22 0.00211 -0.01377 -0.01008
O23 -0.00249 0.00228 0.00040
O24 0.00017 -0.00024 -0.00211
Mo1 -0.00139 0.00089 0.00215
Mo2 -0.00110 -0.00747 -0.00245
Mo3 0.01119 0.39697 -0.03548
Mo4 0.00112 0.00025 -0.00151
Mo5 -0.00147 0.00239 0.00185
Mo6 -0.00025 -0.29882 0.03814
Mo7 -0.00555 0.01460 0.02099
Mo8 0.00276 -0.00332 -0.00082
Xe1 0.00001 0.00000 -0.00001
Xe2 0.00004 0.00005 0.00003
Xe3 0.00005 -0.00014 -0.00019
Xe4 0.00023 -0.00072 0.00047
Xe5 -0.00011 0.00010 -0.00001
Xe6 0.00004 -0.00006 0.00003
Xe7 0.00006 0.00013 -0.00019
Xe8 -0.00017 -0.00010 0.00029

Mo3 moved by -0.00155 0.00000 0.01492; energy -96662.509492
O1 0.00557 -0.03795 0.03639
O2 -0.00096 -0.00148 -0.00008
O3 -0.05130 -0.00435 0.05820
O4 -0.00170 -0.00002 0.00102
O5 -0.00249 0.00014 -0.00067
O6 0.00018 0.00068 -0.00105
O7 0.00073 -0.00231 -0.00027
O8 -0.00528 0.03902 0.03918
O9 0.00003 -0.00083 0.00072
O10 -0.08018 -0.05481 0.43042
O11 -0.00186 0.00047 -0.00005
O12 0.02266 -0.00040 0.01382
O13 -0.00124 0.00351 -0.01636
O14 0.00061 0.00308 0.00024
O15 0.01821 -0.00145 -0.01572
O16 -0.00219 0.00002 0.00125
O17 -0.00147 0.00033 -0.00053
O18 0.00089 -0.00100 -0.00137
O19 -0.00064 0.00017 0.00068
O20 -0.00460 -0.01453 -0.01464
O21 -0.00034 0.00088 0.00092
O22 0.02102 -0.01114 -0.08640
O23 -0.00655 0.00017 0.00281
O24 0.00345 -0.00045 -0.01054
Mo1 -0.00819 -0.00226 0.00006
Mo2 0.00391 0.00293 0.01520
Mo3 0.11375 0.02942 -0.64688
Mo4 0.00146 0.00082 -0.00117
Mo5 -0.00521 0.00232 0.00562
Mo6 0.01765 0.02940 -0.01235
Mo7 -0.04031 0.02021 0.20350
Mo8 0.00415 -0.00032 -0.00254
Xe1 0.00001 -0.00003 -0.00004
Xe2 0.00002 0.00005 0.00002
Xe3 0.00003 -0.00014 -0.00021
Xe4 0.00075 -0.00002 0.00051
Xe5 -0.00013 0.00006 -0.00002
Xe6 0.00003 -0.00005 0.00004
Xe7 0.00006 0.00014 -0.00019
Xe8 -0.00050 -0.00028 0.00046

Mo3 moved by 0.00155 0.00000 -0.01492; energy -96662.509199
O1 -0.00531 0.03813 -0.03626
O2 -0.00216 -0.00565 0.00002
O3 0.05968 0.00482 -0.06306
O4 -0.00310 0.00004 0.00091
O5 0.00227 -0.00166 0.00106
O6 -0.00003 0.00050 0.00029
O7 -0.00052 0.00223 -0.00055
O8 0.00867 -0.03123 -0.03994
O9 0.00056 -0.00084 0.00027
O10 0.09013 0.06267 -0.47782
O11 0.00307 0.00034 0.00265
O12 -0.02482 -0.00034 -0.01703
O13 0.00414 -0.01011 0.01638
O14 -0.00034 -0.00297 -0.00102
O15 -0.01346 0.00141 0.01363
O16 -0.00255 -0.00004 0.00065
O17 0.00115 0.00085 0.00201
O18 -0.00076 -0.00017 0.00075
O19 -0.00242 0.00693 -0.00073
O20 0.00415 0.01378 0.01535
O21 0.00092 0.00080 0.00021
O22 -0.02119 0.00868 0.08579
O23 0.00853 -0.00105 -0.00036
O24 -0.00514 0.00127 0.00798
Mo1 0.00767 -0.00120 0.00373
Mo2 -0.00261 0.00068 -0.01936
Mo3 -0.13039 -0.03849 0.69831
Mo4 0.00132 0.00047 -0.00144
Mo5 0.00479 0.00114 -0.00184
Mo6 -0.01753 -0.03189 0.00774
Mo7 0.03725 -0.01838 -0.19765
Mo8 -0.00171 -0.00097 -0.00008
Xe1 -0.00011 -0.00007 -0.00002
Xe2 0.00007 0.00005 0.00004
Xe3 0.00008 -0.00012 -0.00017
Xe4 -0.00084 0.00027 -0.00012
Xe5 0.00007 0.00004 -0.00006
Xe6 0.00006 -0.00005 0.00002
Xe7 0.00005 0.00013 -0.00019
Xe8 0.00038 0.00001 -0.00009

Mo3 moved by 0.01500 0.00000 0.00000; energy -96662.507414
O1 0.04476 -0.04423 0.00183
O2 -0.00280 -0.00646 0.00063
O3 0.71526 0.01133 0.02601
O4 -0.00713 0.00009 0.00020
O5 0.00363 -0.00156 0.00481
O6 -0.00716 -0.00122 0.01976
O7 -0.00108 0.00371 0.00025
O8 0.04749 0.04791 0.01327
O9 -0.00013 -0.00128 0.00557
O10 0.08384 0.01363 -0.08456
O11 0.01274 0.00068 0.00111
O12 -0.04380 -0.00171 0.00217
O13 0.00927 -0.01346 0.00452
O14 -0.00869 -0.02496 -0.00805
O15 0.00963 -0.00026 0.00119
O16 -0.00983 -0.00005 0.00074
O17 0.00307 0.00072 -0.00313
O18 -0.00192 -0.00056 -0.01180
O19 -0.01064 0.02911 -0.00499
O20 0.00745 0.00992 0.00526
O21 0.00186 -0.00011 -0.00545
O22 0.01578 -0.00073 0.04099
O23 0.01687 -0.00122 0.00065
O24 0.01345 0.00087 0.00339
Mo1 0.08300 0.00071 0.00234
Mo2 -0.02273 0.00289 -0.00916
Mo3 -0.92713 -0.01704 0.02508
Mo4 0.00214 0.00086 -0.00113
Mo5 -0.00253 0.00071 -0.00198
Mo6 -0.01660 -0.00558 0.00727
Mo7 -0.01779 -0.00331 -0.03897
Mo8 0.00546 0.00079 0.00210
Xe1 0.00057 0.00000 0.00074
Xe2 0.00021 0.00007 0.00001
Xe3 0.00003 -0.00006 -0.00012
Xe4 0.00094 -0.00014 0.00137
Xe5 0.00065 -0.00002 -0.00063
Xe6 0.00017 -0.00005 0.00004
Xe7 0.00014 0.00008 -0.00004
Xe8 0.00153 -0.00009 -0.00130

Mo3 moved by -0.01500 0.00000 0.00000; energy -96662.507135
O1 -0.04589 0.04375 -0.00094
O2 -0.00023 -0.00060 -0.00066
O3 -0.77241 -0.01276 -0.02884
O4 0.00247 -0.00006 0.00171
O5 -0.00376 0.00037 -0.00439
O6 0.00723 0.00239 -0.02034
O7 0.00138 -0.00385 -0.00102
O8 -0.04527 -0.04033 -0.01321
O9 0.00077 -0.00041 -0.00452
O10 -0.08640 -0.01197 0.08248
O11 -0.01107 0.00013 0.00147
O12 0.04411 0.00082 -0.00399
O13 -0.00621 0.00637 -0.00445
O14 0.00889 0.02476 0.00718
O15 -0.00530 0.00025 -0.00330
O16 0.00521 0.00002 0.00116
O17 -0.00331 0.00056 0.00437
O18 0.00208 -0.00061 0.01090
O19 0.00751 -0.02170 0.00489
O20 -0.00771 -0.01008 -0.00447
O21 -0.00120 0.00178 0.00646
O22 -0.01679 -0.00092 -0.04274
O23 -0.01438 0.00037 0.00180
O24 -0.01464 -0.00005 -0.00590
Mo1 -0.08193 -0.00417 0.00165
Mo2 0.02343 0.00059 0.00519
Mo3 0.98828 0.01737 -0.02118
Mo4 0.00022 0.00043 -0.00148
Mo5 0.00155 0.00276 0.00580
Mo6 0.01597 0.00192 -0.01123
Mo7 0.01501 0.00472 0.04233
Mo8 -0.00338 -0.00205 -0.00470
Xe1 -0.00065 -0.00010 -0.00080
Xe2 -0.00014 0.00004 0.00006
Xe3 0.00007 -0.00021 -0.00026
Xe4 -0.00103 0.00039 -0.00098
Xe5 -0.00073 0.00013 0.00057
Xe6 -0.00009 -0.00006 0.00002
Xe7 -0.00003 0.00019 -0.00034
Xe8 -0.00166 -0.00017 0.00170

Xe1 moved by 0.00000 0.01500 0.00000; energy -96662.514358
O1 -0.00010 0.00011 0.00042
O2 -0.00154 -0.00353 -0.00002
O3 0.00236 0.00003 -0.00095
O4 -0.00239 -0.00001 0.00096
O5 -0.00009 -0.00061 0.00033
O6 0.00009 0.00059 -0.00033
O7 0.00012 -0.00008 -0.00040
O8 0.00152 0.00350 0.00000
O9 0.00028 -0.00084 0.00054
O10 -0.00030 0.00087 -0.00055
O11 0.00068 0.00041 0.00126
O12 -0.00070 -0.00041 -0.00126
O13 0.00158 -0.00348 -0.00001
O14 0.00012 0.00008 -0.00040
O15 0.00235 0.00000 -0.00096
O16 -0.00238 -0.00003 0.00096
O17 -0.00009 0.00058 0.00033
O18 0.00009 -0.00059 -0.00033
O19 -0.00154 0.00352 -0.00002
O20 -0.00015 -0.00010 0.00040
O21 0.00028 0.00084 0.00054
O22 -0.00029 -0.00083 -0.00053
O23 0.00068 -0.00041 0.00126
O24 -0.00070 0.00041 -0.00126
Mo1 -0.00037 -0.00174 0.00189
Mo2 0.00038 0.00180 -0.00189
Mo3 -0.00129 -0.00070 0.00134
Mo4 0.00135 0.00064 -0.00131
Mo5 -0.00037 0.00174 0.00190
Mo6 0.00039 -0.00169 -0.00190
Mo7 -0.00127 0.00060 0.00131
Mo8 0.00133 -0.00064 -0.00131
Xe1 -0.00184 -0.01293 0.00080
Xe2 0.00092 0.00384 -0.00091
Xe3 -0.00003 -0.00011 -0.00015
Xe4 0.00087 0.00576 0.00030
Xe5 -0.00006 -0.00077 0.00002
Xe6 0.00004 0.00426 -0.00008
Xe7 0.00007 0.00017 -0.00017
Xe8 -0.00002 -0.00028 0.00018

Xe1 moved by 0.00000 -0.01500 0.00000; energy -96662.514360
O1 -0.00015 0.00005 0.00037
O2 -0.00153 -0.00353 -0.00002
O3 0.00241 -0.00004 -0.00097
O4 -0.00238 0.00003 0.00096
O5 -0.00009 -0.00057 0.00033
O6 0.00010 0.00059 -0.00033
O7 0.00013 -0.00008 -0.00039
O8 0.00156 0.00356 0.00004
O9 0.00028 -0.00084 0.00053
O10 -0.00027 0.00081 -0.00052
O11 0.00070 0.00041 0.00126
O12 -0.00067 -0.00041 -0.00126
O13 0.00150 -0.00357 0.00005
O14 0.00013 0.00008 -0.00040
O15 0.00242 0.00002 -0.00095
O16 -0.00240 0.00001 0.00096
O17 -0.00009 0.00060 0.00033
O18 0.00009 -0.00059 -0.00033
O19 -0.00153 0.00353 -0.00003
O20 -0.00010 -0.00006 0.00039
O21 0.00028 0.00084 0.00054
O22 -0.00027 -0.00085 -0.00055
O23 0.00069 -0.00041 0.00126
O24 -0.00067 0.00041 -0.00126
Mo1 -0.00041 -0.00174 0.00190
Mo2 0.00040 0.00168 -0.00190
Mo3 -0.00139 -0.00059 0.00129
Mo4 0.00133 0.00065 -0.00132
Mo5 -0.00040 0.00174 0.00190
Mo6 0.00039 -0.00178 -0.00189
Mo7 -0.00141 0.00069 0.00132
Mo8 0.00135 -0.00065 -0.00132
Xe1 0.00175 0.01284 -0.00086
Xe2 -0.00093 -0.00378 0.00107
Xe3 0.00015 -0.00016 -0.00023
Xe4 -0.00080 -0.00546 0.00010
Xe5 -0.00003 0.00087 -0.00008
Xe6 -0.00004 -0.00437 0.00001
Xe7 0.00004 0.00010 -0.00021
Xe8 -0.00009 0.00001 0.00019

Xe1 moved by -0.00155 0.00000 0.01492; energy -96662.514303
O1 -0.00017 0.00021 0.00036
O2 -0.00153 -0.00352 -0.00001
O3 0.00243 0.00002 -0.00034
O4 -0.00237 0.00001 0.00098
O5 -0.00009 -0.00060 0.00039
O6 0.00009 0.00059 -0.00032
O7 0.00013 -0.00008 -0.00039
O8 0.00149 0.00341 -0.00002
O9 0.00029 -0.00084 0.00055
O10 -0.00033 0.00084 -0.00041
O11 0.00074 0.00041 0.00126
O12 -0.00075 -0.00041 -0.00127
O13 0.00158 -0.00366 0.00006
O14 0.00012 0.00008 -0.00040
O15 0.00218 -0.00006 -0.00044
O16 -0.00238 -0.00001 0.00095
O17 -0.00008 0.00058 0.00027
O18 0.00010 -0.00059 -0.00034
O19 -0.00154 0.00352 -0.00002
O20 -0.00008 0.00006 0.00043
O21 0.00029 0.00084 0.00053
O22 -0.00024 -0.00085 -0.00074
O23 0.00066 -0.00041 0.00127
O24 -0.00067 0.00041 -0.00125
Mo1 -0.00036 -0.00173 0.00189
Mo2 0.00029 0.00174 -0.00193
Mo3 -0.00063 -0.00066 0.00137
Mo4 0.00130 0.00065 -0.00133
Mo5 -0.00042 0.00174 0.00189
Mo6 0.00044 -0.00174 -0.00187
Mo7 -0.00201 0.00068 0.00128
Mo8 0.00134 -0.00065 -0.00130
Xe1 0.00210 0.00095 -0.02018
Xe2 -0.00119 -0.00104 0.00127
Xe3 -0.00072 -0.00010 0.00012
Xe4 0.00007 0.00017 -0.00021
Xe5 -0.00172 0.00002 0.01620
Xe6 0.00102 -0.00001 0.00147
Xe7 0.00066 0.00015 0.00024
Xe8 -0.00002 -0.00014 0.00001

Xe1 moved by 0.00155 0.00000 -0.01492; energy -96662.514304
O1 -0.00008 -0.00005 0.00043
O2 -0.00154 -0.00354 -0.00003
O3 0.00237 -0.00004 -0.00156
O4 -0.00240 0.00001 0.00094
O5 -0.00009 -0.00058 0.00027
O6 0.00009 0.00059 -0.00034
O7 0.00012 -0.00008 -0.00040
O8 0.00158 0.00364 0.00007
O9 0.00028 -0.00084 0.00053
O10 -0.00024 0.00084 -0.00067
O11 0.00063 0.00041 0.00127
O12 -0.00063 -0.00041 -0.00126
O13 0.00149 -0.00340 -0.00002
O14 0.00013 0.00008 -0.00040
O15 0.00262 0.00008 -0.00149
O16 -0.00239 -0.00001 0.00097
O17 -0.00010 0.00060 0.00039
O18 0.00008 -0.00059 -0.00032
O19 -0.00153 0.00353 -0.00002
O20 -0.00018 -0.00022 0.00036
O21 0.00028 0.00084 0.00055
O22 -0.00033 -0.00083 -0.00034
O23 0.00071 -0.00041 0.00126
O24 -0.00071 0.00041 -0.00127
Mo1 -0.00041 -0.00174 0.00191
Mo2 0.00049 0.00174 -0.00186
Mo3 -0.00204 -0.00063 0.00126
Mo4 0.00138 0.00065 -0.00130
Mo5 -0.00035 0.00174 0.00190
Mo6 0.00033 -0.00174 -0.00192
Mo7 -0.00067 0.00061 0.00136
Mo8 0.00134 -0.00064 -0.00133
Xe1 -0.00213 -0.00106 0.02012
Xe2 0.00124 0.00112 -0.00120
Xe3 0.00081 -0.00017 -0.00050
Xe4 -0.00020 0.00009 0.00058
Xe5 0.00163 0.00012 -0.01626
Xe6 -0.00096 -0.00010 -0.00142
Xe7 -0.00057 0.00012 -0.00063
Xe8 -0.00010 -0.00013 0.00037

Xe1 moved by 0.01500 0.00000 0.00000; energy -96662.514392
O1 -0.00016 0.00020 0.00039
O2 -0.00158 -0.00356 -0.00003
O3 0.00293 0.00004 0.00007
O4 -0.00254 0.00000 0.00095
O5 -0.00008 -0.00059 0.00032
O6 0.00010 0.00059 -0.00031
O7 0.00009 -0.00005 -0.00041
O8 0.00150 0.00343 0.00000
O9 0.00026 -0.00084 0.00058
O10 -0.00042 0.00085 -0.00071
O11 0.00060 0.00041 0.00125
O12 -0.00078 -0.00041 -0.00126
O13 0.00151 -0.00338 -0.00003
O14 0.00013 0.00002 -0.00041
O15 0.00329 0.00013 -0.00195
O16 -0.00248 -0.00001 0.00096
O17 -0.00010 0.00059 0.00033
O18 0.00009 -0.00059 -0.00037
O19 -0.00154 0.00360 -0.00004
O20 -0.00017 -0.00022 0.00035
O21 0.00027 0.00084 0.00052
O22 -0.00035 -0.00084 -0.00044
O23 0.00062 -0.00041 0.00126
O24 -0.00067 0.00042 -0.00125
Mo1 -0.00040 -0.00174 0.00192
Mo2 0.00043 0.00175 -0.00181
Mo3 -0.00072 -0.00069 0.00145
Mo4 0.00151 0.00065 -0.00132
Mo5 -0.00031 0.00174 0.00193
Mo6 0.00044 -0.00173 -0.00192
Mo7 -0.00064 0.00057 0.00129
Mo8 0.00147 -0.00065 -0.00132
Xe1 -0.00839 -0.00185 0.00122
Xe2 0.00097 0.00097 -0.00108
Xe3 0.00162 -0.00020 -0.00081
Xe4 0.00254 0.00095 0.00059
Xe5 -0.00066 0.00006 -0.00178
Xe6 0.00057 -0.00009 0.00108
Xe7 0.00116 0.00015 0.00055
Xe8 -0.00011 -0.00010 0.00022

Xe1 moved by -0.01500 0.00000 0.00000; energy -96662.514394
O1 -0.00010 -0.00004 0.00040
O2 -0.00150 -0.00349 -0.00001
O3 0.00189 -0.00005 -0.00194
O4 -0.00224 0.00001 0.00096
O5 -0.00010 -0.00059 0.00034
O6 0.00008 0.00059 -0.00035
O7 0.00017 -0.00011 -0.00038
O8 0.00158 0.00363 0.00004
O9 0.00031 -0.00084 0.00049
O10 -0.00015 0.00083 -0.00038
O11 0.00077 0.00041 0.00127
O12 -0.00060 -0.00041 -0.00127
O13 0.00156 -0.00368 0.00007
O14 0.00013 0.00015 -0.00038
O15 0.00156 -0.00011 -0.00003
O16 -0.00229 -0.00001 0.00095
O17 -0.00008 0.00059 0.00033
O18 0.00009 -0.00059 -0.00029
O19 -0.00153 0.00346 -0.00001
O20 -0.00008 0.00006 0.00044
O21 0.00030 0.00084 0.00056
O22 -0.00022 -0.00084 -0.00063
O23 0.00075 -0.00041 0.00126
O24 -0.00070 0.00040 -0.00128
Mo1 -0.00037 -0.00173 0.00187
Mo2 0.00034 0.00173 -0.00198
Mo3 -0.00194 -0.00060 0.00120
Mo4 0.00116 0.00064 -0.00131
Mo5 -0.00047 0.00173 0.00186
Mo6 0.00033 -0.00174 -0.00187
Mo7 -0.00202 0.00072 0.00134
Mo8 0.00121 -0.00065 -0.00131
Xe1 0.00827 0.00173 -0.00129
Xe2 -0.00089 -0.00088 0.00117
Xe3 -0.00161 -0.00006 0.00047
Xe4 -0.00260 -0.00066 -0.00020
Xe5 0.00057 0.00004 0.00172
Xe6 -0.00048 -0.00001 -0.00102
Xe7 -0.00111 0.00012 -0.00097
Xe8 0.00000 -0.00017 0.00016

Xe3 moved by 0.00000 0.01500 0.00000; energy -96662.514399
O1 -0.00014 0.00007 0.00040
O2 -0.00169 -0.00323 -0.00021
O3 0.00237 -0.00001 -0.00096
O4 -0.00252 0.00027 0.00066
O5 -0.00009 -0.00059 0.00033
O6 -0.00024 0.00049 -0.00028
O7 0.00061 0.00043 -0.00001
O8 0.00153 0.00352 0.00002
O9 0.00018 -0.00092 0.00046
O10 -0.00029 0.00084 -0.00054
O11 0.00069 0.00043 0.00127
O12 -0.00078 -0.00040 -0.00123
O13 0.00153 -0.00353 0.00002
O14 -0.00018 0.00071 -0.00008
O15 0.00237 0.00001 -0.00096
O16 -0.00250 -0.00010 0.00116
O17 -0.00009 0.00059 0.00033
O18 0.00009 -0.00061 -0.00034
O19 -0.00053 0.00445 -0.00064
O20 -0.00013 -0.00008 0.00039
O21 0.00027 0.00075 0.00053
O22 -0.00029 -0.00084 -0.00053
O23 0.00069 -0.00033 0.00126
O24 -0.00072 0.00042 -0.00127
Mo1 -0.00016 -0.00202 0.00165
Mo2 0.00041 0.00174 -0.00190
Mo3 -0.00127 -0.00064 0.00131
Mo4 0.00105 0.00151 -0.00151
Mo5 -0.00025 0.00155 0.00205
Mo6 0.00040 -0.00173 -0.00190
Mo7 -0.00129 0.00065 0.00131
Mo8 0.00128 -0.00067 -0.00116
Xe1 -0.00011 -0.00003 0.00000
Xe2 0.00094 0.00567 0.00017
Xe3 -0.00103 -0.00746 0.00000
Xe4 -0.00006 0.00013 0.00019
Xe5 -0.00006 0.00009 -0.00005
Xe6 0.00001 -0.00019 0.00003
Xe7 0.00007 -0.00081 -0.00019
Xe8 -0.00006 -0.00014 0.00019

Xe3 moved by 0.00000 -0.01500 0.00000; energy -96662.514403
O1 -0.00012 0.00009 0.00039
O2 -0.00139 -0.00383 0.00016
O3 0.00241 -0.00001 -0.00096
O4 -0.00226 -0.00024 0.00123
O5 -0.00009 -0.00059 0.00033
O6 0.00044 0.00069 -0.00038
O7 -0.00037 -0.00060 -0.00079
O8 0.00155 0.00353 0.00002
O9 0.00039 -0.00075 0.00061
O10 -0.00027 0.00084 -0.00054
O11 0.00068 0.00039 0.00126
O12 -0.00060 -0.00041 -0.00130
O13 0.00155 -0.00353 0.00002
O14 0.00043 -0.00055 -0.00071
O15 0.00241 0.00001 -0.00096
O16 -0.00227 0.00009 0.00076
O17 -0.00009 0.00059 0.00033
O18 0.00010 -0.00057 -0.00032
O19 -0.00255 0.00260 0.00060
O20 -0.00012 -0.00008 0.00040
O21 0.00030 0.00092 0.00055
O22 -0.00027 -0.00084 -0.00055
O23 0.00069 -0.00049 0.00127
O24 -0.00066 0.00040 -0.00126
Mo1 -0.00063 -0.00145 0.00215
Mo2 0.00036 0.00174 -0.00190
Mo3 -0.00141 -0.00065 0.00132
Mo4 0.00158 -0.00020 -0.00116
Mo5 -0.00053 0.00192 0.00174
Mo6 0.00037 -0.00175 -0.00189
Mo7 -0.00139 0.00064 0.00132
Mo8 0.00136 -0.00061 -0.00145
Xe1 0.00002 -0.00008 -0.00005
Xe2 -0.00067 -0.00554 -0.00008
Xe3 0.00106 0.00709 -0.00037
Xe4 -0.00005 0.00014 0.00019
Xe5 -0.00003 0.00002 -0.00001
Xe6 0.00007 0.00009 0.00003
Xe7 0.00004 0.00109 -0.00019
Xe8 -0.00006 -0.00013 0.00019

Xe3 moved by -0.00155 0.00000 0.01492; energy -96662.514310
O1 -0.00015 0.00014 0.00038
O2 -0.00137 -0.00366 0.00027
O3 0.00234 -0.00001 -0.00095
O4 -0.00276 -0.00033 0.00106
O5 -0.00010 -0.00059 0.00033
O6 -0.00010 0.00058 -0.00047
O7 0.00058 0.00042 0.00003
O8 0.00151 0.00347 0.00001
O9 0.00022 -0.00086 0.00081
O10 -0.00030 0.00084 -0.00052
O11 0.00061 0.00042 0.00126
O12 -0.00055 -0.00040 -0.00127
O13 0.00151 -0.00351 0.00001
O14 -0.00060 0.00112 0.00026
O15 0.00233 0.00001 -0.00096
O16 -0.00142 0.00017 0.00091
O17 -0.00011 0.00059 0.00035
O18 0.00011 -0.00060 -0.00042
O19 -0.00266 0.00201 0.00064
O20 -0.00016 -0.00010 0.00038
O21 0.00038 0.00084 0.00040
O22 -0.00030 -0.00084 -0.00053
O23 0.00054 -0.00042 0.00126
O24 -0.00080 0.00040 -0.00128
Mo1 -0.00018 -0.00162 0.00161
Mo2 0.00047 0.00174 -0.00189
Mo3 -0.00127 -0.00065 0.00130
Mo4 0.00240 0.00039 -0.00097
Mo5 0.00022 0.00171 0.00225
Mo6 0.00055 -0.00174 -0.00189
Mo7 -0.00120 0.00065 0.00133
Mo8 -0.00033 -0.00053 -0.00117
Xe1 -0.00084 -0.00001 0.00027
Xe2 0.00016 0.00007 -0.00037
Xe3 0.00236 0.00019 -0.01908
Xe4 -0.00005 0.00014 0.00019
Xe5 0.00061 0.00004 0.00041
Xe6 0.00008 -0.00005 -0.00015
Xe7 -0.00164 0.00010 0.01604
Xe8 -0.00006 -0.00014 0.00019

Xe3 moved by 0.00155 0.00000 -0.01492; energy -96662.514316
O1 -0.00010 0.00002 0.00041
O2 -0.00172 -0.00339 -0.00033
O3 0.00244 -0.00001 -0.00097
O4 -0.00202 0.00036 0.00086
O5 -0.00008 -0.00059 0.00033
O6 0.00030 0.00060 -0.00019
O7 -0.00034 -0.00060 -0.00083
O8 0.00157 0.00358 0.00003
O9 0.00035 -0.00082 0.00027
O10 -0.00027 0.00084 -0.00056
O11 0.00076 0.00040 0.00127
O12 -0.00082 -0.00042 -0.00126
O13 0.00156 -0.00355 0.00003
O14 0.00084 -0.00094 -0.00104
O15 0.00245 0.00001 -0.00096
O16 -0.00335 -0.00019 0.00102
O17 -0.00007 0.00059 0.00031
O18 0.00007 -0.00058 -0.00024
O19 -0.00043 0.00502 -0.00068
O20 -0.00010 -0.00006 0.00041
O21 0.00019 0.00084 0.00068
O22 -0.00027 -0.00084 -0.00054
O23 0.00083 -0.00040 0.00127
O24 -0.00058 0.00041 -0.00124
Mo1 -0.00060 -0.00186 0.00219
Mo2 0.00030 0.00173 -0.00190
Mo3 -0.00141 -0.00064 0.00133
Mo4 0.00026 0.00090 -0.00166
Mo5 -0.00101 0.00176 0.00154
Mo6 0.00023 -0.00173 -0.00190
Mo7 -0.00148 0.00065 0.00130
Mo8 0.00298 -0.00076 -0.00146
Xe1 0.00077 -0.00010 -0.00034
Xe2 -0.00010 0.00004 0.00043
Xe3 -0.00216 -0.00040 0.01872
Xe4 -0.00006 0.00013 0.00019
Xe5 -0.00068 0.00007 -0.00046
Xe6 0.00001 -0.00006 0.00021
Xe7 0.00175 0.00010 -0.01642
Xe8 -0.00005 -0.00013 0.00019

Xe3 moved by 0.01500 0.00000 0.00000; energy -96662.514340
O1 -0.00011 0.00003 0.00041
O2 -0.00136 -0.00371 0.00016
O3 0.00236 -0.00001 -0.00096
O4 -0.00251 -0.00011 0.00087
O5 -0.00010 -0.00060 0.00038
O6 0.00415 0.00055 0.00006
O7 0.00072 0.00060 0.00008
O8 0.00155 0.00357 0.00003
O9 0.00027 -0.00096 0.00059
O10 -0.00030 0.00083 -0.00049
O11 0.00052 0.00042 0.00124
O12 -0.00078 -0.00036 -0.00157
O13 0.00151 -0.00352 0.00002
O14 0.00133 -0.00141 -0.00125
O15 0.00239 0.00001 -0.00095
O16 -0.00306 -0.00009 0.00122
O17 -0.00009 0.00059 0.00027
O18 0.00005 -0.00061 -0.00051
O19 0.00045 0.00599 -0.00113
O20 -0.00015 -0.00008 0.00039
O21 0.00021 0.00082 0.00029
O22 -0.00028 -0.00084 -0.00059
O23 0.00087 -0.00038 0.00130
O24 -0.00086 0.00042 -0.00121
Mo1 0.00003 -0.00209 0.00269
Mo2 0.00049 0.00175 -0.00191
Mo3 -0.00136 -0.00064 0.00129
Mo4 0.00232 0.00036 -0.00043
Mo5 0.00069 0.00167 0.00243
Mo6 0.00026 -0.00173 -0.00190
Mo7 -0.00126 0.00065 0.00133
Mo8 0.00292 -0.00076 -0.00159
Xe1 0.00162 -0.00014 -0.00065
Xe2 0.00264 0.00090 0.00044
Xe3 -0.01540 -0.00118 0.00046
Xe4 -0.00009 0.00013 0.00019
Xe5 0.00112 0.00004 0.00073
Xe6 -0.00002 -0.00009 0.00006
Xe7 -0.00065 0.00012 -0.00197
Xe8 -0.00008 -0.00013 0.00018

Xe3 moved by -0.01500 0.00000 0.00000; energy -96662.514337
O1 -0.00014 0.00013 0.00038
O2 -0.00172 -0.00333 -0.00022
O3 0.00242 -0.00001 -0.00096
O4 -0.00227 0.00012 0.00105
O5 -0.00007 -0.00058 0.00028
O6 -0.00417 0.00064 -0.00074
O7 -0.00050 -0.00079 -0.00089
O8 0.00152 0.00348 0.00002
O9 0.00029 -0.00071 0.00049
O10 -0.00027 0.00084 -0.00059
O11 0.00086 0.00040 0.00129
O12 -0.00059 -0.00045 -0.00095
O13 0.00156 -0.00353 0.00003
O14 -0.00113 0.00162 0.00049
O15 0.00240 0.00001 -0.00097
O16 -0.00170 0.00007 0.00069
O17 -0.00009 0.00059 0.00039
O18 0.00013 -0.00057 -0.00015
O19 -0.00361 0.00097 0.00113
O20 -0.00010 -0.00008 0.00041
O21 0.00036 0.00086 0.00079
O22 -0.00029 -0.00084 -0.00049
O23 0.00050 -0.00043 0.00123
O24 -0.00050 0.00040 -0.00132
Mo1 -0.00088 -0.00137 0.00110
Mo2 0.00028 0.00173 -0.00189
Mo3 -0.00132 -0.00066 0.00134
Mo4 0.00035 0.00094 -0.00223
Mo5 -0.00151 0.00181 0.00133
Mo6 0.00051 -0.00175 -0.00189
Mo7 -0.00143 0.00064 0.00131
Mo8 -0.00028 -0.00053 -0.00103
Xe1 -0.00161 0.00003 0.00055
Xe2 -0.00250 -0.00077 -0.00037
Xe3 0.01583 0.00092 -0.00084
Xe4 -0.00003 0.00014 0.00018
Xe5 -0.00115 0.00007 -0.00075
Xe6 0.00010 -0.00002 0.00000
Xe7 0.00077 0.00015 0.00159
Xe8 -0.00003 -0.00013 0.00020
```

The force constants are Φ(iα, jβ) = −ΔF(jβ)/Δu(iα), with the forces at rest taken off. In the first cell the force on O1 changes by -0.41386 eV/Å along its shift, so its spring that way is 0.41386/0.015 = 27.590 eV/Å² from this one sense. The two senses are averaged, and symmetry supplies the other atoms.

An exact Φ is symmetric, and each row sums to zero over the atoms, since moving the whole crystal costs nothing. The raw one is asymmetric by 0.0013 eV/Å² in root mean square and 0.015 at most, and its sums miss zero by up to 0.001. Both faults were taken out. That repair, weighted by the masses and applied to a mode's eigenvector, measures the mode's noise, which is taken as no less than the root-mean-square asymmetry divided by the mode's mean mass, weighted by the squared displacements. For the lowest mode its size is 2.32e-05 eV/Å²/amu, which is worth 521.47 × √2.32e-05 = 2.5 cm⁻¹. A mode whose frequency is under its own noise can't be told from zero.

Each site's own block of Φ gives the springs that hold it when all other atoms stand still, and the frequencies at which it would rattle alone:

| Site | Atoms | Principal springs (eV/Å²) | Lone frequencies (cm⁻¹) |
| --- | --- | --- | --- |
| O1 | 4 | 4.32 6.89 33.53 | 271 342 755 |
| O2 | 4 | 4.16 6.55 33.53 | 266 334 755 |
| O3 | 4 | 2.85 3.93 52.39 | 220 259 944 |
| O5 | 4 | 4.79 5.26 45.42 | 285 299 879 |
| O9 | 4 | 5.21 5.52 38.58 | 297 306 810 |
| O11 | 4 | 3.63 5.54 43.56 | 248 307 860 |
| Mo1 | 4 | 46.63 52.24 61.98 | 364 385 419 |
| Mo3 | 4 | 26.18 45.02 64.02 | 272 357 426 |
| Xe1 | 4 | 0.51 0.89 1.36 | 32 43 53 |
| Xe3 | 4 | 0.48 1.04 1.27 | 31 46 51 |

### The modes

Dividing Φ by the square roots of the two masses gives the dynamical matrix, whose eigenvalues are the squared frequencies. Three are the crystal's rigid translations, which leaves 117 optical modes. The matrix was first split by the point group's representations, so that each mode has a label however close two frequencies lie. By symmetry the optical modes are 30Ag + 30Bg, allowed in Raman spectra alone; 29Au + 28Bu, allowed in infrared spectra alone.

For the highest mode the eigenvalue is 3.9589 eV/Å²/amu, and 521.47 × √3.9589 = 1037.6 cm⁻¹. These are transverse frequencies, without the field of a long polar wave. The number of atoms that take part is the inverse of the sum of the squares of their shares of the kinetic energy.

| Mode | cm⁻¹ | THz | Symmetry | Allowed in | Atoms taking part | Kinetic energy and motion |
| --- | --- | --- | --- | --- | --- | --- |
| 1 | 14.6 | 0.44 | Bu | infrared | 6.9 | Xe 90% |
| 2 | 16.3 | 0.49 | Ag | Raman | 6.9 | Xe 100% |
| 3 | 16.9 | 0.51 | Au | infrared | 17.4 | Xe 55%, Mo 29%, O 16% |
| 4 | 17.9 | 0.54 | Ag | Raman | 5.6 | Xe 100% |
| 5 | 19.4 | 0.58 | Bu | infrared | 6.6 | Xe 98% |
| 6 | 23.0 | 0.69 | Bu | infrared | 10.2 | Xe 63%, Mo 24% |
| 7 | 25.4 | 0.76 | Au | infrared | 7.6 | Xe 88% |
| 8 | 27.2 | 0.82 | Bg | Raman | 6.1 | Xe 90% |
| 9 | 28.0 | 0.84 | Bg | Raman | 4.8 | Xe 98% |
| 10 | 30.7 | 0.92 | Ag | Raman | 6.0 | Xe 99% |
| 11 | 33.9 | 1.02 | Bu | infrared | 8.2 | Xe 68%, Mo 21% |
| 12 | 35.9 | 1.08 | Bg | Raman | 12.7 | Xe 56%, O 37% |
| 13 | 36.0 | 1.08 | Ag | Raman | 4.5 | Xe 100% |
| 14 | 39.2 | 1.17 | Au | infrared | 9.0 | Xe 91% |
| 15 | 41.4 | 1.24 | Bg | Raman | 29.6 | O 53%, Mo 26%, Xe 20% |
| 16 | 45.1 | 1.35 | Ag | Raman | 6.4 | Xe 99% |
| 17 | 45.3 | 1.36 | Au | infrared | 8.9 | Xe 90% |
| 18 | 46.5 | 1.39 | Bu | infrared | 7.1 | Xe 97% |
| 19 | 48.9 | 1.47 | Ag | Raman | 7.9 | Xe 100% |
| 20 | 53.7 | 1.61 | Bu | infrared | 16.0 | Xe 52%, O 38% |
| 21 | 53.9 | 1.62 | Au | infrared | 21.2 | O 69%, Xe 28% |
| 22 | 55.2 | 1.66 | Bg | Raman | 15.7 | Xe 60%, O 35% |
| 23 | 55.7 | 1.67 | Bu | infrared | 21.7 | O 53%, Xe 36% |
| 24 | 56.6 | 1.70 | Ag | Raman | 16.7 | Mo 66%, O 32% |
| 25 | 59.0 | 1.77 | Bg | Raman | 12.9 | Xe 73%, O 24% |
| 26 | 69.2 | 2.07 | Bg | Raman | 4.4 | Xe 96% |
| 27 | 69.7 | 2.09 | Au | infrared | 4.3 | Xe 100% |
| 28 | 71.3 | 2.14 | Au | infrared | 4.3 | Xe 100% |
| 29 | 71.5 | 2.14 | Bg | Raman | 4.1 | Xe 99% |
| 30 | 73.7 | 2.21 | Bg | Raman | 22.8 | O 58%, Mo 40% |
| 31 | 78.1 | 2.34 | Ag | Raman | 14.5 | Mo 71%, O 29% |
| 32 | 85.5 | 2.56 | Bg | Raman | 16.9 | Mo 65%, O 30% |
| 33 | 93.5 | 2.80 | Ag | Raman | 19.8 | O 56%, Mo 44% |
| 34 | 99.4 | 2.98 | Bu | infrared | 23.1 | O 70%, Mo 30% |
| 35 | 102.0 | 3.06 | Ag | Raman | 20.7 | Mo 54%, O 45% |
| 36 | 118.0 | 3.54 | Au | infrared | 21.7 | O 75%, Mo 24% |
| 37 | 120.4 | 3.61 | Ag | Raman | 24.6 | O 58%, Mo 42% |
| 38 | 124.4 | 3.73 | Bg | Raman | 19.3 | O 86% |
| 39 | 126.9 | 3.81 | Bu | infrared | 18.9 | Mo 59%, O 41% |
| 40 | 129.1 | 3.87 | Bu | infrared | 16.6 | Mo 61%, O 39% |
| 41 | 133.2 | 3.99 | Au | infrared | 8.6 | Mo 70%, O 30% |
| 42 | 139.9 | 4.19 | Au | infrared | 22.3 | O 83%, Mo 17% |
| 43 | 157.3 | 4.72 | Ag | Raman | 10.0 | O 95% |
| 44 | 163.1 | 4.89 | Ag | Raman | 19.4 | Mo 56%, O 44% |
| 45 | 170.9 | 5.12 | Bg | Raman | 16.7 | Mo 65%, O 35% |
| 46 | 180.4 | 5.41 | Bg | Raman | 20.5 | Mo 56%, O 44% |
| 47 | 184.0 | 5.51 | Au | infrared | 14.2 | Mo 64%, O 36% |
| 48 | 186.9 | 5.60 | Bu | infrared | 18.5 | Mo 58%, O 42% |
| 49 | 203.8 | 6.11 | Au | infrared | 24.3 | O 77%, Mo 23% |
| 50 | 206.6 | 6.19 | Bu | infrared | 7.6 | O 90% |
| 51 | 209.5 | 6.28 | Bg | Raman | 9.1 | O 84%, Mo 16% |
| 52 | 218.0 | 6.54 | Au | infrared | 14.8 | O 53%, Mo 47% |
| 53 | 223.7 | 6.71 | Ag | Raman | 16.0 | O 92% |
| 54 | 226.1 | 6.78 | Bu | infrared | 20.4 | O 93% |
| 55 | 231.1 | 6.93 | Bg | Raman | 14.0 | O 65%, Mo 35% |
| 56 | 242.7 | 7.28 | Au | infrared | 27.9 | O 64%, Mo 36% |
| 57 | 242.7 | 7.28 | Ag | Raman | 7.0 | O 82%, Mo 18% |
| 58 | 251.4 | 7.54 | Au | infrared | 20.5 | O 61%, Mo 39% |
| 59 | 258.3 | 7.74 | Ag | Raman | 23.5 | O 86% |
| 60 | 260.3 | 7.80 | Bu | infrared | 23.8 | O 88% |
| 61 | 261.7 | 7.85 | Bg | Raman | 20.0 | Mo 56%, O 44% |
| 62 | 275.7 | 8.26 | Ag | Raman | 18.9 | O 74%, Mo 26% |
| 63 | 275.7 | 8.27 | Bu | infrared | 28.4 | O 83%, Mo 17% |
| 64 | 280.4 | 8.41 | Au | infrared | 11.6 | O 88% |
| 65 | 286.5 | 8.59 | Bg | Raman | 10.6 | O 87% |
| 66 | 288.4 | 8.65 | Ag | Raman | 19.9 | O 91% |
| 67 | 292.9 | 8.78 | Au | infrared | 19.3 | O 89% |
| 68 | 297.1 | 8.91 | Bg | Raman | 14.4 | O 88% |
| 69 | 300.8 | 9.02 | Au | infrared | 17.4 | O 79%, Mo 21% |
| 70 | 315.7 | 9.46 | Bg | Raman | 13.2 | O 92% |
| 71 | 316.1 | 9.48 | Ag | Raman | 8.3 | O 92% |
| 72 | 317.3 | 9.51 | Au | infrared | 17.9 | O 96% |
| 73 | 318.4 | 9.54 | Bu | infrared | 20.8 | O 96% |
| 74 | 333.2 | 9.99 | Ag | Raman | 23.8 | O 79%, Mo 21% |
| 75 | 345.4 | 10.36 | Bu | infrared | 18.9 | O 85%, Mo 15% |
| 76 | 349.9 | 10.49 | Bu | infrared | 16.2 | O 80%, Mo 20% |
| 77 | 352.5 | 10.57 | Au | infrared | 13.1 | O 92% |
| 78 | 361.9 | 10.85 | Ag | Raman | 10.2 | O 83%, Mo 17% |
| 79 | 364.0 | 10.91 | Bg | Raman | 17.0 | O 88% |
| 80 | 369.8 | 11.08 | Bg | Raman | 19.8 | O 94% |
| 81 | 370.2 | 11.10 | Bu | infrared | 10.4 | O 81%, Mo 19% |
| 82 | 370.7 | 11.11 | Ag | Raman | 14.1 | O 83%, Mo 17% |
| 83 | 376.7 | 11.29 | Bu | infrared | 17.9 | O 79%, Mo 21% |
| 84 | 385.4 | 11.55 | Bg | Raman | 25.3 | O 86% |
| 85 | 388.5 | 11.65 | Au | infrared | 13.3 | O 83%, Mo 17% |
| 86 | 403.5 | 12.10 | Bu | infrared | 15.7 | O 53%, Mo 47% |
| 87 | 404.2 | 12.12 | Ag | Raman | 16.1 | O 54%, Mo 46% |
| 88 | 406.4 | 12.18 | Au | infrared | 12.7 | O 88% |
| 89 | 408.9 | 12.26 | Bg | Raman | 19.0 | O 86% |
| 90 | 420.8 | 12.62 | Bu | infrared | 16.9 | O 95% |
| 91 | 421.3 | 12.63 | Ag | Raman | 16.8 | O 97% |
| 92 | 427.5 | 12.82 | Au | infrared | 21.5 | O 57%, Mo 43% |
| 93 | 429.6 | 12.88 | Bg | Raman | 20.7 | O 53%, Mo 47% |
| 94 | 656.6 | 19.68 | Ag | Raman | 11.2 | O 83%, Mo 17%; stretches Mo–O |
| 95 | 657.4 | 19.71 | Bu | infrared | 11.5 | O 83%, Mo 17%; stretches Mo–O |
| 96 | 666.8 | 19.99 | Au | infrared | 12.0 | O 84%, Mo 16%; stretches Mo–O |
| 97 | 668.1 | 20.03 | Bg | Raman | 12.4 | O 83%, Mo 17%; stretches Mo–O |
| 98 | 762.9 | 22.87 | Ag | Raman | 7.0 | O 88%; stretches Mo–O |
| 99 | 777.1 | 23.30 | Bu | infrared | 5.3 | O 89%; stretches Mo–O |
| 100 | 794.8 | 23.83 | Au | infrared | 18.4 | O 83%, Mo 17%; stretches Mo–O |
| 101 | 810.0 | 24.28 | Bg | Raman | 20.3 | O 83%, Mo 17%; stretches Mo–O |
| 102 | 853.8 | 25.60 | Ag | Raman | 14.6 | O 85%, Mo 15%; stretches Mo–O |
| 103 | 856.6 | 25.68 | Bu | infrared | 6.3 | O 89%; stretches Mo–O |
| 104 | 866.9 | 25.99 | Ag | Raman | 16.1 | O 87%; stretches Mo–O |
| 105 | 892.2 | 26.75 | Au | infrared | 10.8 | O 83%, Mo 17%; stretches Mo–O |
| 106 | 898.1 | 26.92 | Bg | Raman | 10.8 | O 85%, Mo 15%; stretches Mo–O |
| 107 | 939.1 | 28.15 | Bu | infrared | 14.2 | O 91%; stretches Mo–O |
| 108 | 953.7 | 28.59 | Au | infrared | 12.6 | O 86%; stretches Mo–O |
| 109 | 956.1 | 28.66 | Bg | Raman | 12.4 | O 85%; stretches Mo–O |
| 110 | 971.3 | 29.12 | Ag | Raman | 16.5 | O 97%; stretches Mo–O |
| 111 | 972.7 | 29.16 | Bu | infrared | 7.4 | O 91%; stretches Mo–O |
| 112 | 1026.4 | 30.77 | Au | infrared | 11.8 | O 88%; stretches Mo–O |
| 113 | 1027.7 | 30.81 | Bg | Raman | 11.2 | O 92%; stretches Mo–O |
| 114 | 1031.7 | 30.93 | Bu | infrared | 7.7 | O 88%; stretches Mo–O |
| 115 | 1033.8 | 30.99 | Bg | Raman | 13.1 | O 92%; stretches Mo–O |
| 116 | 1034.9 | 31.03 | Ag | Raman | 6.5 | O 88%; stretches Mo–O |
| 117 | 1037.6 | 31.11 | Au | infrared | 20.0 | O 96%; stretches Mo–O |

The eigenvectors of the lowest and highest modes follow, weighted by mass and of unit length, with one partner of any degenerate set:

| Atom | 15 cm⁻¹ (Bu) | 16 cm⁻¹ (Ag) | 17 cm⁻¹ (Au) | 1035 cm⁻¹ (Ag) | 1038 cm⁻¹ (Au) |
| --- | --- | --- | --- | --- | --- |
| O1 | -0.002 -0.001 -0.039 | 0.001 0.001 -0.006 | -0.002 0.076 -0.006 | -0.012 0.063 -0.016 | 0.051 -0.146 0.036 |
| O2 | 0.009 -0.001 -0.036 | -0.005 0.001 0.007 | 0.005 0.078 -0.005 | 0.012 0.063 0.015 | 0.053 0.149 0.024 |
| O3 | 0.002 0.006 -0.031 | -0.001 0.005 -0.003 | -0.002 0.077 0.030 | 0.440 0.009 0.003 | -0.250 -0.005 -0.002 |
| O4 | 0.002 0.006 -0.031 | 0.001 -0.005 0.003 | -0.002 0.077 0.030 | -0.440 -0.009 -0.003 | -0.250 -0.005 -0.002 |
| O5 | 0.003 -0.001 -0.038 | -0.001 0.001 -0.005 | 0.025 0.081 0.002 | 0.002 -0.004 0.016 | -0.035 -0.035 0.273 |
| O6 | 0.003 -0.001 -0.038 | 0.001 -0.001 0.005 | 0.025 0.081 0.002 | -0.002 0.004 -0.016 | -0.035 -0.035 0.273 |
| O7 | -0.002 -0.001 -0.039 | -0.001 -0.001 0.006 | -0.002 0.076 -0.006 | 0.012 -0.063 0.016 | 0.051 -0.146 0.036 |
| O8 | 0.009 -0.001 -0.036 | 0.005 -0.001 -0.007 | 0.005 0.078 -0.005 | -0.012 -0.063 -0.015 | 0.053 0.149 0.024 |
| O9 | 0.000 0.000 -0.037 | 0.001 0.000 0.005 | -0.027 0.078 -0.003 | 0.001 0.007 -0.047 | 0.024 0.011 -0.122 |
| O10 | 0.000 0.000 -0.037 | -0.001 0.000 -0.005 | -0.027 0.078 -0.003 | -0.001 -0.007 0.047 | 0.024 0.011 -0.122 |
| O11 | 0.003 -0.008 -0.039 | 0.000 0.000 -0.002 | 0.001 0.080 -0.024 | 0.119 0.003 -0.003 | 0.182 0.004 -0.001 |
| O12 | 0.003 -0.008 -0.039 | 0.000 0.000 0.002 | 0.001 0.080 -0.024 | -0.119 -0.003 0.003 | 0.182 0.004 -0.001 |
| O13 | 0.009 0.001 -0.036 | 0.005 0.001 -0.007 | -0.005 0.078 0.005 | -0.012 0.063 -0.015 | -0.053 0.149 -0.024 |
| O14 | -0.002 0.001 -0.039 | -0.001 0.001 0.006 | 0.002 0.076 0.006 | 0.012 0.063 0.016 | -0.051 -0.146 -0.036 |
| O15 | 0.002 -0.006 -0.031 | -0.001 -0.005 -0.003 | 0.002 0.077 -0.030 | 0.440 -0.009 0.003 | 0.250 -0.005 0.002 |
| O16 | 0.002 -0.006 -0.031 | 0.001 0.005 0.003 | 0.002 0.077 -0.030 | -0.440 0.009 -0.003 | 0.250 -0.005 0.002 |
| O17 | 0.003 0.001 -0.038 | -0.001 -0.001 -0.005 | -0.025 0.081 -0.002 | 0.002 0.004 0.016 | 0.035 -0.035 -0.273 |
| O18 | 0.003 0.001 -0.038 | 0.001 0.001 0.005 | -0.025 0.081 -0.002 | -0.002 -0.004 -0.016 | 0.035 -0.035 -0.273 |
| O19 | 0.009 0.001 -0.036 | -0.005 -0.001 0.007 | -0.005 0.078 0.005 | 0.012 -0.063 0.015 | -0.053 0.149 -0.024 |
| O20 | -0.002 0.001 -0.039 | 0.001 -0.001 -0.006 | 0.002 0.076 0.006 | -0.012 -0.063 -0.016 | -0.051 -0.146 -0.036 |
| O21 | 0.000 0.000 -0.037 | 0.001 0.000 0.005 | 0.027 0.078 0.003 | 0.001 -0.007 -0.047 | -0.024 0.011 0.122 |
| O22 | 0.000 0.000 -0.037 | -0.001 0.000 -0.005 | 0.027 0.078 0.003 | -0.001 0.007 0.047 | -0.024 0.011 0.122 |
| O23 | 0.003 0.008 -0.039 | 0.000 0.000 -0.002 | -0.001 0.080 0.024 | 0.119 -0.003 -0.003 | -0.182 0.004 0.001 |
| O24 | 0.003 0.008 -0.039 | 0.000 0.000 0.002 | -0.001 0.080 0.024 | -0.119 0.003 0.003 | -0.182 0.004 0.001 |
| Mo1 | 0.007 -0.005 -0.094 | -0.001 0.002 0.012 | 0.006 0.195 -0.005 | 0.033 0.001 -0.004 | -0.016 0.011 -0.067 |
| Mo2 | 0.007 -0.005 -0.094 | 0.001 -0.002 -0.012 | 0.006 0.195 -0.005 | -0.033 -0.001 0.004 | -0.016 0.011 -0.067 |
| Mo3 | 0.006 0.000 -0.089 | -0.001 0.001 -0.013 | -0.005 0.187 0.005 | -0.172 -0.002 -0.013 | 0.076 -0.001 0.022 |
| Mo4 | 0.006 0.000 -0.089 | 0.001 -0.001 0.013 | -0.005 0.187 0.005 | 0.172 0.002 0.013 | 0.076 -0.001 0.022 |
| Mo5 | 0.007 0.005 -0.094 | -0.001 -0.002 0.012 | -0.006 0.195 0.005 | 0.033 -0.001 -0.004 | 0.016 0.011 0.067 |
| Mo6 | 0.007 0.005 -0.094 | 0.001 0.002 -0.012 | -0.006 0.195 0.005 | -0.033 0.001 0.004 | 0.016 0.011 0.067 |
| Mo7 | 0.006 0.000 -0.089 | -0.001 -0.001 -0.013 | 0.005 0.187 -0.005 | -0.172 0.002 -0.013 | -0.076 -0.001 -0.022 |
| Mo8 | 0.006 0.000 -0.089 | 0.001 0.001 0.013 | 0.005 0.187 -0.005 | 0.172 -0.002 0.013 | -0.076 -0.001 -0.022 |
| Xe1 | -0.038 -0.004 0.429 | -0.062 0.192 0.183 | 0.089 -0.304 0.002 | 0.000 0.000 0.000 | 0.000 0.000 0.000 |
| Xe2 | -0.038 -0.004 0.429 | 0.062 -0.192 -0.183 | 0.089 -0.304 0.002 | 0.000 0.000 0.000 | 0.000 0.000 0.000 |
| Xe3 | 0.021 0.000 -0.197 | -0.030 -0.228 0.350 | 0.044 -0.187 -0.003 | 0.000 0.000 0.000 | 0.000 0.000 0.000 |
| Xe4 | 0.021 0.000 -0.197 | 0.030 0.228 -0.350 | 0.044 -0.187 -0.003 | 0.000 0.000 0.000 | 0.000 0.000 0.000 |
| Xe5 | -0.038 0.004 0.429 | -0.062 -0.192 0.183 | -0.089 -0.304 -0.002 | 0.000 0.000 0.000 | 0.000 0.000 0.000 |
| Xe6 | -0.038 0.004 0.429 | 0.062 0.192 -0.183 | -0.089 -0.304 -0.002 | 0.000 0.000 0.000 | 0.000 0.000 0.000 |
| Xe7 | 0.021 0.000 -0.197 | -0.030 0.228 0.350 | -0.044 -0.187 0.003 | 0.000 0.000 0.000 | 0.000 0.000 0.000 |
| Xe8 | 0.021 0.000 -0.197 | 0.030 -0.228 -0.350 | -0.044 -0.187 0.003 | 0.000 0.000 0.000 | 0.000 0.000 0.000 |

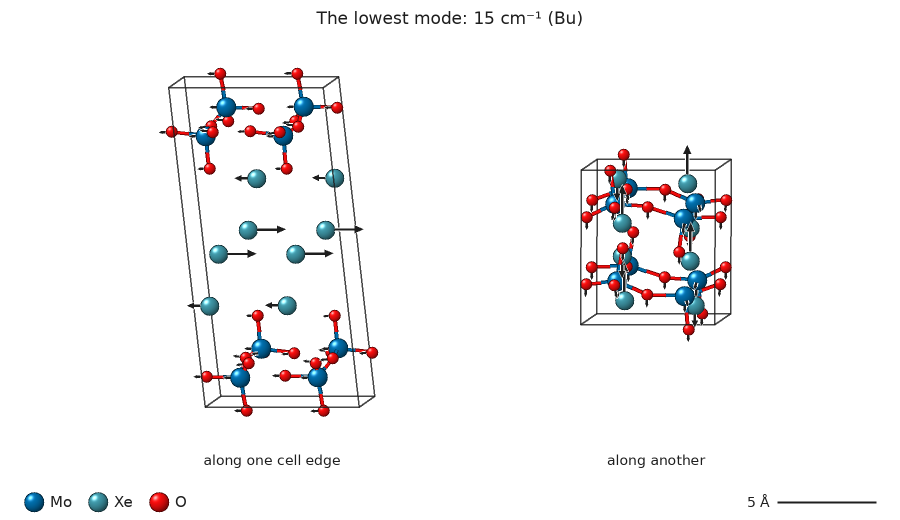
The lowest mode of polymorph S227 of MoXeO3, at 15 cm⁻¹ (Bu). Its kinetic energy and motion: Xe 90%. The arrows give the atoms' displacements, much enlarged and seen along two edges of the cell. Those under 15% of the largest are left out.

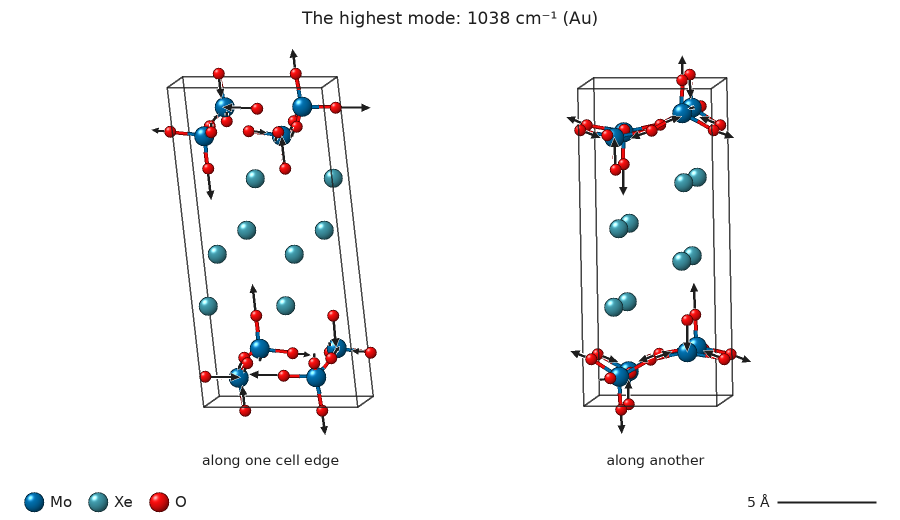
The highest mode of polymorph S227 of MoXeO3, at 1038 cm⁻¹ (Au). Its kinetic energy and motion: O 96%; stretches Mo–O. The arrows give the atoms' displacements, much enlarged and seen along two edges of the cell. Those under 15% of the largest are left out.

### Convergence and error bars

To test the settings, a mode was frozen in, by 0.03 Å for the atom that moves most, in both senses. The table has its normal coordinate Q in Å √amu, and the returned forces projected on it, in eV/(Å √amu). The frequency is 521.47 times the root of (F₋ − F₊)/2Q.

| Mode | k-mesh | Cutoff (eV) | Q | F₊ | F₋ | cm⁻¹ |
| --- | --- | --- | --- | --- | --- | --- |
| 140 cm⁻¹ (Au) | 5×4×2 | 500 | 0.44635 | -0.032300 | 0.032300 | 140.28 |
| 140 cm⁻¹ (Au) | 7×6×3 | 500 | 0.44635 | -0.032303 | 0.032303 | 140.29 |
| 140 cm⁻¹ (Au) | 5×4×2 | 650 | 0.44635 | -0.032357 | 0.032357 | 140.40 |
| 1038 cm⁻¹ (Au) | 5×4×2 | 500 | 0.43216 | -1.713752 | 1.713752 | 1038.44 |
| 1038 cm⁻¹ (Au) | 7×6×3 | 500 | 0.43216 | -1.713750 | 1.713750 | 1038.44 |
| 1038 cm⁻¹ (Au) | 5×4×2 | 650 | 0.43216 | -1.712751 | 1.712751 | 1038.14 |

So the mode at 140 cm⁻¹ (Au) moves by 0.01 for the finer mesh, 0.13 for the higher cutoff, 0.38 for freezing the mode in place of single atoms and 0.31 for the noise in the force constants, which add in quadrature to ±0.6 cm⁻¹.

So the mode at 1038 cm⁻¹ (Au) moves by 0.00 for the finer mesh, 0.30 for the higher cutoff, 0.87 for freezing the mode in place of single atoms and 0.05 for the noise in the force constants, which add in quadrature to ±1.0 cm⁻¹.

The error bars are numerical, and rounded up. They leave out the functional's own error, which is usually the larger, and all effects of temperature.

### Against the learned potential

The search for structures calculated the same modes in its learned interatomic potential, which is neither PET-MAD nor PET-OMat, and returned the frequencies in the last column.

| Place | DFT (cm⁻¹) | Potential (cm⁻¹) |
| --- | --- | --- |
| 1 | 15 | 14 |
| 2 | 16 | 14 |
| 3 | 17 | 16 |
| 4 | 18 | 16 |
| 5 | 19 | 18 |
| 6 | 23 | 22 |
| 7 | 25 | 25 |
| 8 | 27 | 25 |
| 9 | 28 | 27 |
| 10 | 31 | 28 |
| 11 | 34 | 32 |
| 12 | 36 | 35 |
| 13 | 36 | 37 |
| 14 | 39 | 38 |
| 15 | 41 | 43 |
| 16 | 45 | 43 |
| 17 | 45 | 44 |
| 18 | 47 | 45 |
| 19 | 49 | 45 |
| 20 | 54 | 51 |
| 21 | 54 | 54 |
| 22 | 55 | 56 |
| 23 | 56 | 57 |
| 24 | 57 | 58 |
| 25 | 59 | 60 |
| 26 | 69 | 64 |
| 27 | 70 | 64 |
| 28 | 71 | 65 |
| 29 | 72 | 65 |
| 30 | 74 | 72 |
| 31 | 78 | 74 |
| 32 | 85 | 85 |
| 33 | 94 | 86 |
| 34 | 99 | 88 |
| 35 | 102 | 101 |
| 36 | 118 | 117 |
| 37 | 120 | 120 |
| 38 | 124 | 123 |
| 39 | 127 | 125 |
| 40 | 129 | 129 |
| 41 | 133 | 135 |
| 42 | 140 | 138 |
| 43 | 157 | 155 |
| 44 | 163 | 163 |
| 45 | 171 | 171 |
| 46 | 180 | 175 |
| 47 | 184 | 177 |
| 48 | 187 | 191 |
| 49 | 204 | 201 |
| 50 | 207 | 203 |
| 51 | 210 | 208 |
| 52 | 218 | 218 |
| 53 | 224 | 219 |
| 54 | 226 | 223 |
| 55 | 231 | 229 |
| 56 | 243 | 239 |
| 57 | 243 | 246 |
| 58 | 251 | 250 |
| 59 | 258 | 256 |
| 60 | 260 | 262 |
| 61 | 262 | 264 |
| 62 | 276 | 276 |
| 63 | 276 | 276 |
| 64 | 280 | 280 |
| 65 | 287 | 284 |
| 66 | 288 | 289 |
| 67 | 293 | 294 |
| 68 | 297 | 295 |
| 69 | 301 | 296 |
| 70 | 316 | 313 |
| 71 | 316 | 315 |
| 72 | 317 | 319 |
| 73 | 318 | 320 |
| 74 | 333 | 333 |
| 75 | 345 | 347 |
| 76 | 350 | 349 |
| 77 | 352 | 351 |
| 78 | 362 | 362 |
| 79 | 364 | 369 |
| 80 | 370 | 370 |
| 81 | 370 | 374 |
| 82 | 371 | 378 |
| 83 | 377 | 379 |
| 84 | 385 | 387 |
| 85 | 388 | 390 |
| 86 | 403 | 395 |
| 87 | 404 | 396 |
| 88 | 406 | 406 |
| 89 | 409 | 407 |
| 90 | 421 | 415 |
| 91 | 421 | 415 |
| 92 | 428 | 422 |
| 93 | 430 | 423 |
| 94 | 657 | 656 |
| 95 | 657 | 657 |
| 96 | 667 | 667 |
| 97 | 668 | 668 |
| 98 | 763 | 789 |
| 99 | 777 | 804 |
| 100 | 795 | 811 |
| 101 | 810 | 829 |
| 102 | 854 | 862 |
| 103 | 857 | 877 |
| 104 | 867 | 885 |
| 105 | 892 | 897 |
| 106 | 898 | 904 |
| 107 | 939 | 954 |
| 108 | 954 | 956 |
| 109 | 956 | 957 |
| 110 | 971 | 975 |
| 111 | 973 | 978 |
| 112 | 1026 | 1013 |
| 113 | 1028 | 1014 |
| 114 | 1032 | 1017 |
| 115 | 1034 | 1017 |
| 116 | 1035 | 1030 |
| 117 | 1038 | 1035 |

Paired in order of frequency, the learned potential's 117 optical modes differ from DFT's by 7 cm⁻¹ in root mean square, and by 27 at most. Above 100 cm⁻¹ the potential is 0.0% lower at the median. Its lowest is 14 cm⁻¹ and its highest 1035. Each method is on its own relaxed cell.

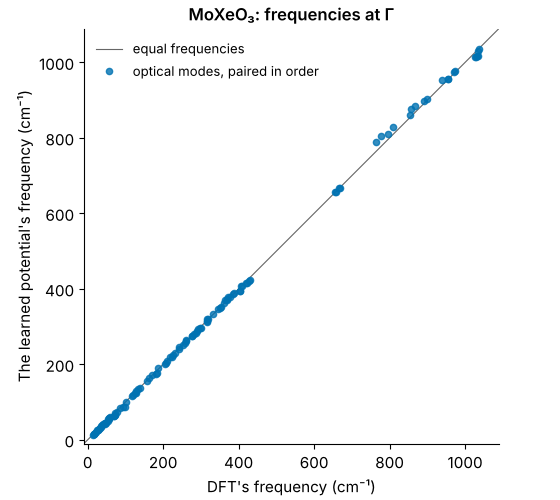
The optical frequencies at Γ of polymorph S227 of MoXeO3, in the learned potential against DFT, paired in order of frequency and not by symmetry. An imaginary frequency is drawn as negative.


```
Our DFT code, r²SCAN+rVV10, a relaxation of the cell and the atoms: 40 atoms (P2_1/c at rest), 5×4×2 k-points, 500 eV, 30 s on one NVIDIA GB200 GPU
Our DFT code, r²SCAN+rVV10, the forces and stress at rest: 40 atoms (P2_1/c at rest), 5×4×2 k-points, 500 eV, 7 s on one NVIDIA GB200 GPU
Our DFT code, r²SCAN+rVV10, the forces of a displaced cell: 40 atoms (P2_1/c at rest), 5×4×2 k-points, 500 eV, 8 s (median of 60 runs) on one NVIDIA GB200 GPU
Our DFT code, r²SCAN+rVV10, the forces of a frozen mode: 40 atoms (P2_1/c at rest), 5×4×2 k-points, 500 eV, 7 s (median of 4 runs) on one NVIDIA GB200 GPU
Our DFT code, r²SCAN+rVV10, the forces of a frozen mode: 40 atoms (P2_1/c at rest), 7×6×3 k-points, 500 eV, 10 s (median of 4 runs) on one NVIDIA GB200 GPU
Our DFT code, r²SCAN+rVV10, the forces of a frozen mode: 40 atoms (P2_1/c at rest), 5×4×2 k-points, 650 eV, 9 s (median of 4 runs) on one NVIDIA GB200 GPU
```

### Limits

Only Γ was calculated, so these modes say nothing of distortions that enlarge the cell. They are harmonic, at 0 K.

## The vibrations under pressure: polymorph S227 of MoXeO3

The modes are from r²SCAN+rVV10, in our DFT code.

Pressure shortens bonds and usually raises their frequencies, and a mode that falls instead may point to a coming distortion. The elastic constants and the atoms' shifts under strain, from strained cells, gave the cell and the atoms for a small pressure of each sign. Each of those cells then had its force constants calculated as the relaxed one had, by displacements of 0.015 Å in r²SCAN+rVV10, in our DFT code.

### The squeezed cell

Its vectors, as rows in Å, are:

```
 0.0000   6.8118   0.0000
-0.8171   0.0000   7.8379
16.2728   0.0000  -0.0150
```

It returned this stress in GPa, positive in tension:

```
-0.1515   0.0000  -0.0018
 0.0000  -0.1435   0.0000
-0.0018   0.0000  -0.1458
```

So its pressure is +0.1507 GPa from the relaxed cell's -0.0037, at a volume -1.20% from it. The largest force left on an atom is 4.5 meV/Å. Its displaced cells returned these forces in eV/Å, with the shifts in Å:

```
at rest
O1 0.00044 0.00004 0.00089
O2 -0.00224 -0.00392 0.00022
O3 0.00348 0.00000 -0.00097
O4 -0.00348 0.00000 0.00097
O5 0.00038 0.00005 -0.00168
O6 -0.00038 -0.00005 0.00168
O7 -0.00044 -0.00004 -0.00089
O8 0.00224 0.00392 -0.00022
O9 0.00064 -0.00042 -0.00026
O10 -0.00064 0.00042 0.00026
O11 0.00034 0.00033 0.00153
O12 -0.00034 -0.00033 -0.00153
O13 0.00224 -0.00392 -0.00022
O14 -0.00044 0.00004 -0.00089
O15 0.00348 0.00000 -0.00097
O16 -0.00348 0.00000 0.00097
O17 0.00038 -0.00005 -0.00168
O18 -0.00038 0.00005 0.00168
O19 -0.00224 0.00392 0.00022
O20 0.00044 -0.00004 0.00089
O21 0.00064 0.00042 -0.00026
O22 -0.00064 -0.00042 0.00026
O23 0.00034 -0.00033 0.00153
O24 -0.00034 0.00033 -0.00153
Mo1 0.00042 -0.00167 0.00076
Mo2 -0.00042 0.00167 -0.00076
Mo3 -0.00070 -0.00084 0.00131
Mo4 0.00070 0.00084 -0.00131
Mo5 0.00042 0.00167 0.00076
Mo6 -0.00042 -0.00167 -0.00076
Mo7 -0.00070 0.00084 0.00131
Mo8 0.00070 -0.00084 -0.00131
Xe1 0.00013 -0.00009 -0.00003
Xe2 -0.00013 0.00009 0.00003
Xe3 -0.00083 -0.00008 -0.00029
Xe4 0.00083 0.00008 0.00029
Xe5 0.00013 0.00009 -0.00003
Xe6 -0.00013 -0.00009 0.00003
Xe7 -0.00083 0.00008 -0.00029
Xe8 0.00083 -0.00008 0.00029

O1 moved by 0.00000 0.01500 0.00000
O1 0.13152 -0.41375 0.10050
O2 -0.00185 -0.00101 0.00030
O3 -0.03150 0.01821 0.00357
O4 -0.00525 -0.00008 0.00091
O5 -0.00870 0.01813 0.03152
O6 0.00037 0.00041 -0.00060
O7 -0.00005 -0.00316 -0.00052
O8 0.06058 0.14857 0.04085
O9 -0.00209 -0.00032 0.00357
O10 0.01016 0.03123 -0.05162
O11 0.00036 -0.00008 -0.00266
O12 0.03651 0.01490 0.00431
O13 0.01081 -0.02690 -0.00289
O14 -0.00065 0.01013 0.00113
O15 0.00461 -0.00022 -0.00362
O16 -0.00798 0.00026 0.00223
O17 0.00805 -0.00022 -0.05125
O18 0.00020 -0.00057 0.00075
O19 -0.00282 -0.00811 0.00138
O20 0.01009 0.02323 -0.00005
O21 -0.00193 0.00045 -0.00053
O22 -0.00147 0.01319 0.02870
O23 -0.05946 -0.00929 0.01091
O24 0.00640 0.00005 -0.00291
Mo1 -0.01771 -0.00041 -0.00050
Mo2 -0.01905 0.00214 0.00323
Mo3 -0.04636 0.03864 -0.04178
Mo4 0.00455 0.00121 -0.00319
Mo5 -0.00415 0.00246 0.00310
Mo6 -0.09047 0.14027 -0.08822
Mo7 -0.01082 0.00123 0.01525
Mo8 0.02544 -0.00181 -0.00173
Xe1 0.00026 -0.00006 0.00013
Xe2 -0.00009 0.00010 0.00003
Xe3 -0.00088 -0.00009 -0.00023
Xe4 0.00160 0.00064 0.00094
Xe5 0.00028 0.00007 -0.00017
Xe6 -0.00005 -0.00009 0.00003
Xe7 -0.00083 0.00008 -0.00026
Xe8 0.00240 0.00059 -0.00064

O1 moved by 0.00000 -0.01500 0.00000
O1 -0.13662 0.41306 -0.10530
O2 -0.00263 -0.00681 0.00014
O3 0.03663 -0.01814 -0.00536
O4 -0.00170 0.00009 0.00104
O5 0.00956 -0.01808 -0.03470
O6 -0.00114 -0.00052 0.00397
O7 -0.00084 0.00306 -0.00125
O8 -0.05560 -0.13951 -0.04070
O9 0.00339 -0.00051 -0.00412
O10 -0.01092 -0.02983 0.04982
O11 0.00028 0.00076 0.00574
O12 -0.03705 -0.01569 -0.00730
O13 -0.00628 0.01886 0.00243
O14 -0.00025 -0.01010 -0.00293
O15 0.00233 0.00020 0.00160
O16 0.00107 -0.00027 -0.00030
O17 -0.00773 0.00088 0.04882
O18 -0.00096 0.00067 0.00256
O19 -0.00170 0.01604 -0.00097
O20 -0.00913 -0.02309 0.00180
O21 0.00322 0.00038 0.00002
O22 0.00028 -0.01415 -0.02812
O23 0.06152 0.00906 -0.00820
O24 -0.00698 0.00060 -0.00017
Mo1 0.01888 -0.00290 0.00207
Mo2 0.01825 0.00122 -0.00546
Mo3 0.04194 -0.02492 0.04370
Mo4 -0.00313 0.00045 0.00058
Mo5 0.00496 0.00091 -0.00155
Mo6 0.09800 -0.16126 0.09454
Mo7 0.00919 0.00063 -0.01169
Mo8 -0.02424 0.00011 -0.00088
Xe1 0.00000 -0.00013 -0.00017
Xe2 -0.00016 0.00009 0.00002
Xe3 -0.00078 -0.00007 -0.00034
Xe4 0.00007 -0.00048 -0.00036
Xe5 -0.00002 0.00012 0.00011
Xe6 -0.00020 -0.00010 0.00002
Xe7 -0.00083 0.00008 -0.00031
Xe8 -0.00070 -0.00073 0.00119

O1 moved by -0.00156 0.00000 0.01492
O1 -0.04395 0.08972 -0.12789
O2 -0.00240 -0.00425 0.00025
O3 0.00804 -0.00268 -0.00512
O4 -0.00333 0.00000 0.00109
O5 -0.00824 0.01405 0.01605
O6 -0.00045 -0.00018 0.00131
O7 -0.00066 0.00028 -0.00091
O8 -0.01584 -0.03142 -0.01240
O9 0.00110 -0.00039 -0.00146
O10 0.00193 -0.02131 0.00852
O11 -0.00241 -0.00007 0.00316
O12 -0.00272 -0.00049 -0.00513
O13 0.00296 -0.00662 0.00204
O14 -0.00021 -0.00201 -0.00117
O15 0.00208 0.00029 -0.00012
O16 -0.00207 -0.00017 0.00059
O17 0.00771 -0.01977 0.02413
O18 -0.00049 0.00032 0.00247
O19 -0.00116 0.00606 0.00008
O20 0.00094 0.00186 0.00354
O21 0.00102 0.00039 0.00028
O22 -0.00455 0.01156 0.01758
O23 0.01846 0.00488 -0.00354
O24 -0.00196 0.00038 -0.00090
Mo1 0.00293 -0.00152 0.00186
Mo2 0.00313 0.00417 -0.01985
Mo3 -0.00413 0.03513 0.03659
Mo4 0.00143 0.00069 -0.00114
Mo5 0.00164 0.00154 -0.00031
Mo6 0.04448 -0.08000 0.07358
Mo7 0.00335 -0.00051 -0.01285
Mo8 -0.00602 0.00004 -0.00143
Xe1 0.00012 -0.00007 -0.00005
Xe2 -0.00014 0.00009 0.00003
Xe3 -0.00081 -0.00008 -0.00030
Xe4 0.00130 0.00046 0.00075
Xe5 0.00009 0.00009 0.00000
Xe6 -0.00015 -0.00010 0.00003
Xe7 -0.00084 0.00008 -0.00029
Xe8 -0.00021 -0.00044 0.00094

O1 moved by 0.00156 0.00000 -0.01492
O1 0.04370 -0.08695 0.13013
O2 -0.00207 -0.00359 0.00020
O3 -0.00103 0.00260 0.00319
O4 -0.00361 0.00001 0.00086
O5 0.00908 -0.01421 -0.01945
O6 -0.00031 0.00008 0.00206
O7 -0.00022 -0.00037 -0.00087
O8 0.02025 0.03903 0.01194
O9 0.00018 -0.00044 0.00094
O10 -0.00329 0.02250 -0.00795
O11 0.00311 0.00075 -0.00008
O12 0.00189 -0.00028 0.00205
O13 0.00151 -0.00115 -0.00247
O14 -0.00068 0.00208 -0.00061
O15 0.00486 -0.00029 -0.00183
O16 -0.00487 0.00016 0.00136
O17 -0.00661 0.01893 -0.02687
O18 -0.00027 -0.00022 0.00087
O19 -0.00332 0.00180 0.00035
O20 -0.00009 -0.00198 -0.00176
O21 0.00027 0.00044 -0.00082
O22 0.00323 -0.01210 -0.01685
O23 -0.01769 -0.00552 0.00658
O24 0.00130 0.00029 -0.00215
Mo1 -0.00202 -0.00183 -0.00033
Mo2 -0.00390 -0.00085 0.01819
Mo3 0.00306 -0.03804 -0.03423
Mo4 -0.00006 0.00098 -0.00146
Mo5 -0.00081 0.00181 0.00184
Mo6 -0.04483 0.07596 -0.07608
Mo7 -0.00476 0.00215 0.01552
Mo8 0.00741 -0.00170 -0.00117
Xe1 0.00013 -0.00012 0.00000
Xe2 -0.00012 0.00010 0.00002
Xe3 -0.00084 -0.00008 -0.00027
Xe4 0.00035 -0.00030 -0.00019
Xe5 0.00016 0.00010 -0.00005
Xe6 -0.00011 -0.00009 0.00002
Xe7 -0.00082 0.00008 -0.00028
Xe8 0.00186 0.00027 -0.00036

O1 moved by 0.01500 0.00000 -0.00001
O1 -0.12306 0.13560 -0.05659
O2 -0.00218 -0.00440 0.00014
O3 0.00993 -0.02445 -0.00054
O4 -0.00214 0.00001 0.00113
O5 -0.00016 -0.00958 -0.01527
O6 0.00006 0.00015 -0.00019
O7 -0.00037 0.00035 -0.00110
O8 -0.03030 -0.05664 -0.02019
O9 0.00151 -0.00038 -0.00228
O10 -0.00949 -0.00603 0.01513
O11 -0.00195 0.00017 0.00282
O12 0.01020 0.01390 0.00052
O13 -0.00234 0.00456 0.00077
O14 0.00121 0.00023 -0.00048
O15 0.00137 -0.00014 0.00000
O16 -0.00076 -0.00014 0.00065
O17 -0.00869 0.00040 0.01858
O18 -0.00039 0.00035 0.00372
O19 0.00054 0.00260 0.00132
O20 -0.00425 -0.00968 0.00092
O21 0.00123 0.00054 0.00084
O22 -0.00342 -0.00635 -0.00926
O23 0.01455 -0.00861 0.00349
O24 -0.00464 0.00048 -0.00151
Mo1 -0.00686 -0.00183 0.00037
Mo2 0.01043 0.00179 -0.00205
Mo3 0.04452 0.04074 0.01193
Mo4 -0.00060 0.00076 -0.00080
Mo5 0.00231 0.00137 0.00024
Mo6 0.10326 -0.07893 0.05191
Mo7 0.00688 0.00224 -0.00234
Mo8 -0.00820 -0.00001 -0.00175
Xe1 0.00009 -0.00007 -0.00008
Xe2 -0.00017 0.00009 0.00003
Xe3 -0.00082 -0.00009 -0.00031
Xe4 0.00151 0.00063 0.00087
Xe5 0.00008 0.00012 0.00002
Xe6 -0.00012 -0.00009 0.00002
Xe7 -0.00085 0.00009 -0.00032
Xe8 0.00209 0.00023 -0.00033

O1 moved by -0.01500 0.00000 0.00001
O1 0.12411 -0.13202 0.05708
O2 -0.00230 -0.00344 0.00030
O3 -0.00309 0.02503 -0.00147
O4 -0.00481 0.00000 0.00082
O5 0.00080 0.00966 0.01196
O6 -0.00082 -0.00026 0.00355
O7 -0.00051 -0.00043 -0.00068
O8 0.03449 0.06392 0.01962
O9 -0.00023 -0.00045 0.00175
O10 0.00830 0.00674 -0.01466
O11 0.00260 0.00049 0.00024
O12 -0.01083 -0.01435 -0.00352
O13 0.00681 -0.01237 -0.00121
O14 -0.00208 -0.00017 -0.00130
O15 0.00558 0.00015 -0.00195
O16 -0.00618 0.00013 0.00129
O17 0.00924 -0.00035 -0.02173
O18 -0.00037 -0.00025 -0.00036
O19 -0.00502 0.00525 -0.00088
O20 0.00512 0.00956 0.00087
O21 0.00005 0.00029 -0.00137
O22 0.00221 0.00543 0.00963
O23 -0.01378 0.00752 -0.00025
O24 0.00396 0.00019 -0.00154
Mo1 0.00778 -0.00150 0.00116
Mo2 -0.01124 0.00159 0.00037
Mo3 -0.04612 -0.04302 -0.00913
Mo4 0.00201 0.00090 -0.00181
Mo5 -0.00145 0.00198 0.00129
Mo6 -0.10364 0.07297 -0.05237
Mo7 -0.00829 -0.00055 0.00502
Mo8 0.00954 -0.00168 -0.00085
Xe1 0.00016 -0.00012 0.00003
Xe2 -0.00008 0.00010 0.00002
Xe3 -0.00084 -0.00007 -0.00026
Xe4 0.00013 -0.00048 -0.00032
Xe5 0.00018 0.00007 -0.00007
Xe6 -0.00013 -0.00010 0.00003
Xe7 -0.00080 0.00007 -0.00025
Xe8 -0.00047 -0.00041 0.00093

O2 moved by 0.00000 0.01500 0.00000
O1 -0.00004 0.00295 0.00051
O2 -0.14353 -0.42866 -0.08089
O3 0.00511 0.00005 -0.00086
O4 0.02971 0.01928 0.00285
O5 -0.00039 -0.00032 0.00020
O6 0.00674 0.00831 -0.02738
O7 -0.06088 0.14436 -0.04268
O8 0.00177 0.00108 -0.00033
O9 -0.01279 0.00997 0.04934
O10 0.00201 0.00049 -0.00377
O11 -0.03565 0.01457 0.00098
O12 -0.00161 -0.00169 0.00199
O13 0.00238 0.00602 -0.00156
O14 -0.00892 -0.02293 0.00099
O15 0.00814 -0.00036 -0.00233
O16 -0.00446 0.00020 0.00364
O17 -0.00017 0.00064 -0.00035
O18 -0.00136 0.02295 0.05508
O19 -0.01163 0.02796 0.00209
O20 0.00177 -0.01207 -0.00110
O21 0.00307 0.02209 -0.03379
O22 0.00188 -0.00063 0.00074
O23 -0.00689 0.00015 0.00271
O24 0.06076 -0.01543 -0.00827
Mo1 0.01795 0.00040 -0.00988
Mo2 0.01694 0.00521 0.00146
Mo3 -0.00367 -0.00120 0.00308
Mo4 0.04605 0.02673 0.04095
Mo5 0.10173 0.17263 0.05419
Mo6 0.00447 -0.00268 -0.00331
Mo7 -0.02597 0.00102 0.00205
Mo8 0.01067 -0.00240 -0.00742
Xe1 0.00009 -0.00010 -0.00002
Xe2 -0.00023 0.00006 -0.00011
Xe3 -0.00102 0.00024 -0.00045
Xe4 0.00088 0.00008 0.00023
Xe5 0.00005 0.00009 -0.00003
Xe6 -0.00029 -0.00005 0.00015
Xe7 -0.00351 0.00108 0.00106
Xe8 0.00083 -0.00008 0.00026

O2 moved by 0.00000 -0.01500 0.00000
O1 0.00093 -0.00285 0.00127
O2 0.14816 0.42630 0.07914
O3 0.00183 -0.00006 -0.00109
O4 -0.03494 -0.01916 -0.00093
O5 0.00116 0.00042 -0.00355
O6 -0.00732 -0.00797 0.03010
O7 0.05976 -0.14371 0.04074
O8 0.00271 0.00675 -0.00011
O9 0.01351 -0.01118 -0.04794
O10 -0.00331 0.00035 0.00434
O11 0.03622 -0.01401 0.00204
O12 0.00103 0.00104 -0.00508
O13 0.00211 -0.01393 0.00112
O14 0.00800 0.02282 -0.00274
O15 -0.00126 0.00038 0.00040
O16 -0.00247 -0.00021 -0.00162
O17 0.00093 -0.00075 -0.00298
O18 0.00075 -0.02280 -0.05323
O19 0.00706 -0.01982 -0.00163
O20 -0.00088 0.01209 0.00290
O21 -0.00182 -0.02098 0.03294
O22 -0.00317 -0.00019 -0.00024
O23 0.00751 -0.00083 0.00038
O24 -0.06320 0.01680 0.00538
Mo1 -0.01719 -0.00403 0.01213
Mo2 -0.01810 -0.00182 -0.00302
Mo3 0.00224 -0.00048 -0.00048
Mo4 -0.04235 -0.01089 -0.03908
Mo5 -0.11153 -0.19063 -0.05434
Mo6 -0.00530 -0.00064 0.00174
Mo7 0.02487 0.00063 0.00058
Mo8 -0.00910 0.00067 0.00394
Xe1 0.00016 -0.00009 -0.00003
Xe2 -0.00003 0.00013 0.00015
Xe3 -0.00065 -0.00039 -0.00014
Xe4 0.00078 0.00009 0.00034
Xe5 0.00021 0.00010 -0.00002
Xe6 0.00002 -0.00014 -0.00010
Xe7 0.00181 -0.00090 -0.00162
Xe8 0.00083 -0.00008 0.00031

O2 moved by -0.00156 0.00000 0.01492
O1 0.00035 0.00009 0.00092
O2 -0.00353 -0.06928 -0.10348
O3 0.00348 -0.00001 -0.00089
O4 0.00575 0.00341 -0.00207
O5 0.00028 0.00020 -0.00176
O6 -0.01232 -0.01482 0.02822
O7 -0.01697 0.03463 -0.01296
O8 0.00220 0.00385 -0.00012
O9 -0.00052 0.01675 0.01934
O10 -0.00045 0.00041 -0.00040
O11 -0.00380 0.00198 -0.00178
O12 -0.00302 -0.00062 -0.00031
O13 0.00230 -0.00257 -0.00038
O14 0.00101 0.00356 0.00145
O15 0.00432 0.00001 -0.00122
O16 -0.00428 0.00012 0.00189
O17 0.00035 -0.00001 -0.00110
O18 0.00928 0.02350 0.00847
O19 -0.00150 0.00115 0.00290
O20 0.00125 -0.00127 0.00073
O21 -0.00334 -0.01151 0.01295
O22 -0.00047 -0.00038 0.00055
O23 -0.00076 -0.00032 0.00224
O24 0.00851 -0.00241 -0.00425
Mo1 0.00259 0.00049 -0.01629
Mo2 0.00122 0.00186 0.00011
Mo3 0.00007 -0.00089 0.00127
Mo4 0.00939 0.02758 0.03986
Mo5 0.00024 -0.01259 0.04270
Mo6 -0.00004 -0.00162 -0.00197
Mo7 -0.00464 0.00016 0.00150
Mo8 0.00439 -0.00204 -0.01713
Xe1 0.00012 -0.00009 -0.00002
Xe2 -0.00015 0.00008 -0.00002
Xe3 -0.00064 -0.00027 0.00004
Xe4 0.00083 0.00008 0.00028
Xe5 0.00011 0.00009 -0.00002
Xe6 -0.00017 -0.00006 0.00006
Xe7 -0.00225 0.00086 0.00040
Xe8 0.00083 -0.00008 0.00028

O2 moved by 0.00156 0.00000 -0.01492
O1 0.00052 0.00001 0.00085
O2 -0.00184 0.05947 0.10372
O3 0.00347 0.00000 -0.00106
O4 -0.01265 -0.00343 0.00397
O5 0.00048 -0.00010 -0.00161
O6 0.01126 0.01435 -0.02447
O7 0.01593 -0.03443 0.01104
O8 0.00227 0.00397 -0.00033
O9 0.00180 -0.01695 -0.01938
O10 -0.00082 0.00042 0.00090
O11 0.00455 -0.00139 0.00481
O12 0.00231 -0.00004 -0.00274
O13 0.00219 -0.00526 -0.00006
O14 -0.00191 -0.00351 -0.00320
O15 0.00265 0.00000 -0.00073
O16 -0.00266 -0.00013 0.00007
O17 0.00040 -0.00009 -0.00223
O18 -0.01025 -0.02384 -0.00497
O19 -0.00301 0.00678 -0.00245
O20 -0.00035 0.00117 0.00106
O21 0.00463 0.01258 -0.01350
O22 -0.00081 -0.00045 -0.00001
O23 0.00138 -0.00035 0.00082
O24 -0.00903 0.00304 0.00118
Mo1 -0.00169 -0.00387 0.01785
Mo2 -0.00209 0.00150 -0.00165
Mo3 -0.00145 -0.00078 0.00135
Mo4 -0.00799 -0.02618 -0.04302
Mo5 0.00190 0.01801 -0.04113
Mo6 -0.00076 -0.00173 0.00043
Mo7 0.00316 0.00150 0.00111
Mo8 -0.00292 0.00032 0.01440
Xe1 0.00013 -0.00009 -0.00003
Xe2 -0.00011 0.00011 0.00007
Xe3 -0.00101 0.00010 -0.00061
Xe4 0.00082 0.00008 0.00029
Xe5 0.00014 0.00010 -0.00003
Xe6 -0.00008 -0.00013 -0.00001
Xe7 0.00060 -0.00071 -0.00097
Xe8 0.00083 -0.00008 0.00029

O2 moved by 0.01500 0.00000 -0.00001
O1 0.00050 0.00043 0.00073
O2 -0.13404 -0.14705 -0.01403
O3 0.00484 -0.00001 -0.00083
O4 0.00126 0.02383 0.00741
O5 0.00080 0.00003 -0.00346
O6 -0.00058 0.00769 -0.01384
O7 -0.03268 0.05770 -0.02229
O8 0.00235 0.00345 -0.00024
O9 -0.00780 0.00238 0.01359
O10 0.00029 0.00057 -0.00180
O11 0.00969 -0.01233 0.00014
O12 -0.00248 -0.00059 -0.00030
O13 0.00374 -0.00407 -0.00001
O14 -0.00501 -0.00848 -0.00066
O15 0.00625 -0.00007 -0.00132
O16 -0.00588 0.00037 0.00178
O17 0.00040 0.00014 0.00033
O18 -0.00768 0.00768 0.02289
O19 -0.00668 0.01325 0.00051
O20 0.00322 0.00054 0.00226
O21 -0.00270 0.00626 -0.00823
O22 -0.00002 -0.00026 0.00124
O23 -0.00387 -0.00030 0.00164
O24 0.01562 0.00639 -0.00263
Mo1 0.01070 -0.00172 -0.00253
Mo2 -0.00705 0.00271 -0.00106
Mo3 -0.00206 -0.00105 0.00177
Mo4 0.04721 -0.04840 -0.00388
Mo5 0.10952 0.09689 0.02717
Mo6 0.00125 -0.00173 -0.00158
Mo7 -0.00983 -0.00020 0.00127
Mo8 0.00844 -0.00269 -0.00322
Xe1 0.00008 -0.00010 -0.00003
Xe2 -0.00017 0.00007 -0.00002
Xe3 -0.00063 -0.00025 -0.00006
Xe4 0.00084 0.00007 0.00026
Xe5 0.00013 0.00010 -0.00003
Xe6 -0.00015 -0.00014 0.00007
Xe7 0.00139 -0.00105 -0.00129
Xe8 0.00080 -0.00007 0.00025

O2 moved by -0.01500 0.00000 0.00001
O1 0.00039 -0.00035 0.00105
O2 0.12972 0.14412 0.01498
O3 0.00211 0.00000 -0.00112
O4 -0.00816 -0.02332 -0.00532
O5 -0.00003 0.00008 0.00010
O6 -0.00004 -0.00782 0.01716
O7 0.03211 -0.05841 0.02073
O8 0.00214 0.00439 -0.00020
O9 0.00901 -0.00334 -0.01413
O10 -0.00157 0.00026 0.00234
O11 -0.00904 0.01320 0.00291
O12 0.00183 -0.00008 -0.00277
O13 0.00073 -0.00380 -0.00043
O14 0.00415 0.00861 -0.00115
O15 0.00068 0.00008 -0.00062
O16 -0.00107 -0.00038 0.00016
O17 0.00037 -0.00025 -0.00368
O18 0.00717 -0.00751 -0.01986
O19 0.00221 -0.00545 -0.00008
O20 -0.00234 -0.00058 -0.00049
O21 0.00392 -0.00557 0.00787
O22 -0.00127 -0.00057 -0.00072
O23 0.00456 -0.00037 0.00141
O24 -0.01650 -0.00613 -0.00046
Mo1 -0.00993 -0.00165 0.00425
Mo2 0.00611 0.00063 -0.00047
Mo3 0.00066 -0.00061 0.00083
Mo4 -0.04552 0.04959 0.00091
Mo5 -0.10952 -0.09734 -0.02597
Mo6 -0.00211 -0.00162 0.00006
Mo7 0.00853 0.00185 0.00134
Mo8 -0.00704 0.00101 0.00054
Xe1 0.00017 -0.00009 -0.00002
Xe2 -0.00008 0.00012 0.00007
Xe3 -0.00102 0.00009 -0.00050
Xe4 0.00082 0.00009 0.00032
Xe5 0.00013 0.00009 -0.00002
Xe6 -0.00010 -0.00005 -0.00002
Xe7 -0.00298 0.00117 0.00069
Xe8 0.00085 -0.00009 0.00032

O3 moved by 0.00000 0.01500 0.00000
O1 -0.02409 0.01806 -0.00434
O2 -0.00224 -0.00388 0.00022
O3 -0.00910 -0.04278 0.00078
O4 -0.00344 0.00000 0.00098
O5 0.00037 0.00028 -0.00164
O6 -0.00038 0.00000 0.00139
O7 -0.00044 -0.00011 -0.00090
O8 0.02601 0.02327 0.00573
O9 0.00063 -0.00039 -0.00032
O10 0.00323 -0.00533 -0.00038
O11 0.00012 0.00032 0.00151
O12 0.00159 0.00120 -0.00109
O13 0.00187 -0.00371 -0.00038
O14 -0.00032 0.00025 -0.00073
O15 0.00370 -0.00050 -0.00090
O16 -0.00342 0.00001 0.00097
O17 0.00023 0.00018 -0.00159
O18 -0.00037 0.00000 0.00176
O19 -0.00218 0.00360 0.00021
O20 0.00059 -0.00027 0.00062
O21 0.00061 0.00043 -0.00019
O22 -0.00205 -0.00273 -0.00209
O23 0.00007 0.00085 0.00122
O24 -0.00043 0.00037 -0.00176
Mo1 -0.00019 -0.00151 0.00088
Mo2 -0.00021 0.00127 -0.00088
Mo3 0.00871 0.02794 -0.00226
Mo4 0.00078 0.00083 -0.00132
Mo5 0.00045 0.00172 0.00080
Mo6 -0.00025 -0.02091 0.00269
Mo7 -0.00046 0.00242 0.00277
Mo8 0.00072 -0.00100 -0.00132
Xe1 0.00019 -0.00008 0.00003
Xe2 -0.00013 0.00007 0.00003
Xe3 -0.00083 -0.00008 -0.00028
Xe4 0.00071 0.00036 -0.00011
Xe5 0.00000 0.00006 0.00003
Xe6 -0.00013 -0.00011 0.00002
Xe7 -0.00083 0.00008 -0.00029
Xe8 0.00092 -0.00019 0.00011

O3 moved by 0.00000 -0.01500 0.00000
O1 0.02539 -0.01830 0.00614
O2 -0.00224 -0.00398 0.00023
O3 0.02195 0.04321 -0.00280
O4 -0.00352 0.00001 0.00096
O5 0.00040 -0.00018 -0.00174
O6 -0.00040 -0.00011 0.00203
O7 -0.00045 0.00006 -0.00088
O8 -0.02115 -0.01519 -0.00607
O9 0.00065 -0.00044 -0.00021
O10 -0.00462 0.00607 0.00146
O11 0.00058 0.00035 0.00154
O12 -0.00296 -0.00186 -0.00208
O13 0.00262 -0.00411 -0.00006
O14 -0.00059 -0.00027 -0.00108
O15 0.00330 0.00052 -0.00102
O16 -0.00354 -0.00002 0.00097
O17 0.00053 -0.00028 -0.00170
O18 -0.00040 0.00010 0.00156
O19 -0.00233 0.00435 0.00021
O20 0.00030 0.00015 0.00117
O21 0.00068 0.00039 -0.00036
O22 0.00074 0.00193 0.00253
O23 0.00077 -0.00152 0.00182
O24 -0.00023 0.00030 -0.00127
Mo1 0.00128 -0.00183 0.00064
Mo2 -0.00068 0.00210 -0.00068
Mo3 -0.01617 -0.02993 0.00459
Mo4 0.00063 0.00084 -0.00128
Mo5 0.00042 0.00162 0.00071
Mo6 -0.00075 0.01759 -0.00422
Mo7 -0.00097 -0.00078 -0.00031
Mo8 0.00065 -0.00066 -0.00127
Xe1 0.00008 -0.00011 -0.00006
Xe2 -0.00012 0.00011 0.00002
Xe3 -0.00083 -0.00008 -0.00029
Xe4 0.00095 -0.00019 0.00067
Xe5 0.00028 0.00013 -0.00010
Xe6 -0.00012 -0.00008 0.00003
Xe7 -0.00083 0.00008 -0.00028
Xe8 0.00074 0.00001 0.00048

O3 moved by -0.00156 0.00000 0.01492
O1 0.00018 0.00818 -0.00379
O2 -0.00224 -0.00398 0.00031
O3 0.08533 0.00340 -0.05993
O4 -0.00374 0.00001 0.00089
O5 0.00029 0.00001 -0.00021
O6 -0.00044 -0.00021 0.00340
O7 -0.00043 0.00008 -0.00079
O8 0.00805 0.00232 -0.00365
O9 0.00057 -0.00046 0.00027
O10 -0.03907 -0.00015 0.00072
O11 0.00164 0.00034 0.00148
O12 -0.01327 -0.00019 -0.00269
O13 0.00331 -0.00666 0.00090
O14 -0.00106 -0.00171 -0.00150
O15 0.00226 -0.00004 -0.00160
O16 -0.00405 0.00000 0.00097
O17 0.00126 -0.00011 -0.00304
O18 -0.00042 0.00005 0.00088
O19 -0.00289 0.00579 -0.00018
O20 0.00165 0.00270 0.00202
O21 0.00076 0.00034 -0.00085
O22 0.00935 -0.00055 0.01950
O23 0.00094 -0.00015 0.00191
O24 0.00116 0.00047 -0.00038
Mo1 0.00449 -0.00147 0.00041
Mo2 -0.00296 0.00185 -0.00257
Mo3 -0.05274 -0.00567 0.06260
Mo4 0.00048 0.00087 -0.00135
Mo5 -0.00027 0.00159 0.00043
Mo6 -0.00044 -0.00441 0.00042
Mo7 0.00084 -0.00105 -0.01505
Mo8 0.00132 -0.00072 -0.00096
Xe1 0.00127 -0.00008 0.00083
Xe2 -0.00012 0.00010 0.00005
Xe3 -0.00082 -0.00008 -0.00027
Xe4 0.00075 -0.00020 0.00042
Xe5 -0.00117 0.00010 0.00052
Xe6 -0.00011 -0.00009 0.00001
Xe7 -0.00082 0.00008 -0.00028
Xe8 0.00118 -0.00031 0.00016

O3 moved by 0.00156 0.00000 -0.01492
O1 0.00062 -0.00777 0.00550
O2 -0.00224 -0.00386 0.00014
O3 -0.07357 -0.00337 0.05705
O4 -0.00323 0.00000 0.00105
O5 0.00047 0.00009 -0.00309
O6 -0.00034 0.00010 0.00002
O7 -0.00046 -0.00017 -0.00099
O8 -0.00363 0.00527 0.00308
O9 0.00070 -0.00037 -0.00078
O10 0.03868 0.00108 -0.00032
O11 -0.00094 0.00033 0.00157
O12 0.01212 -0.00047 -0.00048
O13 0.00120 -0.00123 -0.00132
O14 0.00015 0.00175 -0.00030
O15 0.00468 0.00004 -0.00036
O16 -0.00294 -0.00001 0.00098
O17 -0.00049 -0.00001 -0.00036
O18 -0.00034 0.00006 0.00243
O19 -0.00161 0.00210 0.00061
O20 -0.00074 -0.00273 -0.00022
O21 0.00052 0.00049 0.00030
O22 -0.01034 -0.00031 -0.01867
O23 -0.00030 -0.00051 0.00115
O24 -0.00175 0.00019 -0.00266
Mo1 -0.00345 -0.00187 0.00110
Mo2 0.00203 0.00151 0.00102
Mo3 0.04583 0.00380 -0.05887
Mo4 0.00094 0.00080 -0.00126
Mo5 0.00109 0.00175 0.00110
Mo6 -0.00036 0.00106 -0.00192
Mo7 -0.00225 0.00271 0.01760
Mo8 0.00014 -0.00095 -0.00164
Xe1 -0.00106 -0.00011 -0.00090
Xe2 -0.00014 0.00009 0.00000
Xe3 -0.00084 -0.00009 -0.00030
Xe4 0.00092 0.00037 0.00015
Xe5 0.00140 0.00009 -0.00057
Xe6 -0.00014 -0.00010 0.00004
Xe7 -0.00084 0.00008 -0.00030
Xe8 0.00049 0.00014 0.00041

O3 moved by 0.01500 0.00000 -0.00001
O1 0.00684 -0.03444 0.00616
O2 -0.00087 -0.00227 0.00037
O3 -0.81262 -0.01632 -0.00301
O4 -0.00014 0.00004 0.00106
O5 -0.00026 0.00046 -0.00515
O6 0.00136 0.00025 -0.00209
O7 0.00090 -0.00184 -0.00061
O8 0.00682 0.03663 0.00965
O9 0.00162 -0.00037 -0.00197
O10 0.01127 0.00413 -0.05594
O11 0.00043 0.00027 0.00207
O12 0.03368 -0.00062 0.00391
O13 -0.00020 -0.00289 -0.00130
O14 0.00230 0.00463 0.00082
O15 -0.00418 -0.00020 -0.00301
O16 0.00063 -0.00007 0.00084
O17 -0.00106 0.00077 0.00330
O18 0.00068 0.00005 0.00331
O19 0.00058 -0.00085 0.00136
O20 -0.00170 -0.00122 -0.00074
O21 0.00123 0.00062 0.00047
O22 -0.00127 -0.00148 0.00634
O23 0.00353 -0.00045 0.00142
O24 0.00059 0.00008 -0.00315
Mo1 -0.01553 -0.00218 0.00139
Mo2 0.00499 0.00106 -0.00022
Mo3 0.77306 0.01374 0.02374
Mo4 -0.00426 0.00071 -0.00111
Mo5 -0.00410 0.00196 0.00159
Mo6 -0.00470 -0.00244 -0.00623
Mo7 0.00670 0.00326 0.01827
Mo8 -0.00700 -0.00102 -0.00191
Xe1 0.00082 -0.00012 0.00018
Xe2 -0.00030 0.00009 0.00002
Xe3 -0.00087 -0.00011 -0.00035
Xe4 0.00072 -0.00006 -0.00009
Xe5 0.00122 0.00013 -0.00026
Xe6 -0.00023 -0.00011 0.00002
Xe7 -0.00083 0.00011 -0.00036
Xe8 0.00015 0.00004 0.00121

O3 moved by -0.01500 0.00000 0.00001
O1 -0.00618 0.03369 -0.00433
O2 -0.00360 -0.00555 0.00008
O3 0.75923 0.01478 0.00082
O4 -0.00677 -0.00003 0.00089
O5 0.00100 -0.00035 0.00174
O6 -0.00208 -0.00034 0.00533
O7 -0.00177 0.00172 -0.00117
O8 -0.00261 -0.02801 -0.00985
O9 -0.00032 -0.00046 0.00141
O10 -0.01270 -0.00313 0.05450
O11 0.00019 0.00040 0.00099
O12 -0.03334 -0.00008 -0.00673
O13 0.00461 -0.00488 0.00083
O14 -0.00313 -0.00443 -0.00256
O15 0.01101 0.00020 0.00100
O16 -0.00752 0.00006 0.00111
O17 0.00177 -0.00086 -0.00655
O18 -0.00143 0.00006 0.00010
O19 -0.00500 0.00856 -0.00090
O20 0.00252 0.00107 0.00249
O21 0.00005 0.00022 -0.00095
O22 -0.00026 0.00062 -0.00609
O23 -0.00277 -0.00023 0.00161
O24 -0.00132 0.00058 0.00006
Mo1 0.01604 -0.00118 0.00016
Mo2 -0.00567 0.00227 -0.00131
Mo3 -0.71384 -0.01398 -0.01963
Mo4 0.00562 0.00096 -0.00150
Mo5 0.00493 0.00140 -0.00003
Mo6 0.00381 -0.00092 0.00468
Mo7 -0.00798 -0.00152 -0.01508
Mo8 0.00829 -0.00065 -0.00072
Xe1 -0.00059 -0.00007 -0.00026
Xe2 0.00004 0.00010 0.00003
Xe3 -0.00078 -0.00005 -0.00023
Xe4 0.00093 0.00022 0.00066
Xe5 -0.00103 0.00006 0.00024
Xe6 -0.00003 -0.00008 0.00003
Xe7 -0.00083 0.00005 -0.00022
Xe8 0.00150 -0.00020 -0.00063

O5 moved by 0.00000 0.01500 0.00000
O1 -0.00933 0.01835 0.01433
O2 -0.00226 -0.00427 0.00037
O3 0.00388 0.00023 -0.00098
O4 -0.00319 0.00006 0.00085
O5 -0.01480 -0.08850 0.08729
O6 -0.00078 0.00069 0.00131
O7 -0.00024 0.00041 -0.00100
O8 0.00994 0.01213 -0.01400
O9 0.00075 -0.00061 0.00018
O10 0.00159 0.00521 0.00110
O11 0.00715 -0.00703 0.00014
O12 -0.00071 0.00063 -0.00180
O13 -0.00544 0.01909 -0.02513
O14 -0.00074 -0.00057 -0.00119
O15 0.00265 0.00023 -0.00101
O16 -0.00347 -0.00006 0.00098
O17 0.00019 -0.00001 -0.00251
O18 -0.00043 0.00006 0.00144
O19 -0.00243 0.00460 0.00017
O20 0.00008 -0.00050 0.02024
O21 0.00092 0.00044 -0.00078
O22 -0.00056 0.00341 -0.00143
O23 0.00220 -0.00499 0.00316
O24 -0.00001 0.00143 -0.00108
Mo1 0.00182 -0.00327 0.00219
Mo2 0.01537 0.06170 -0.09532
Mo3 -0.00170 -0.01437 0.00212
Mo4 -0.00113 0.00147 -0.00140
Mo5 0.00092 0.00087 0.00032
Mo6 -0.00012 0.01403 0.01075
Mo7 -0.00079 -0.02015 0.00158
Mo8 0.00067 -0.00054 -0.00088
Xe1 0.00013 -0.00011 -0.00003
Xe2 -0.00013 0.00009 0.00002
Xe3 -0.00084 -0.00008 -0.00029
Xe4 0.00078 -0.00002 0.00027
Xe5 0.00013 0.00009 -0.00002
Xe6 -0.00012 -0.00009 0.00003
Xe7 -0.00082 0.00008 -0.00029
Xe8 0.00085 -0.00010 0.00029

O5 moved by 0.00000 -0.01500 0.00000
O1 0.00991 -0.01788 -0.01208
O2 -0.00222 -0.00354 0.00008
O3 0.00306 -0.00023 -0.00098
O4 -0.00378 -0.00005 0.00110
O5 0.01681 0.09018 -0.09359
O6 0.00003 -0.00080 0.00205
O7 -0.00065 -0.00052 -0.00078
O8 -0.00554 -0.00416 0.01371
O9 0.00052 -0.00022 -0.00073
O10 -0.00294 -0.00454 -0.00069
O11 -0.00680 0.00766 0.00293
O12 0.00007 -0.00131 -0.00124
O13 0.00980 -0.02666 0.02406
O14 -0.00014 0.00068 -0.00058
O15 0.00429 -0.00023 -0.00094
O16 -0.00348 0.00005 0.00097
O17 0.00057 -0.00009 -0.00062
O18 -0.00032 0.00004 0.00191
O19 -0.00204 0.00321 0.00028
O20 0.00078 0.00059 -0.01858
O21 0.00034 0.00040 0.00028
O22 -0.00070 -0.00420 0.00192
O23 -0.00162 0.00427 -0.00016
O24 -0.00063 -0.00077 -0.00199
Mo1 -0.00104 -0.00006 -0.00070
Mo2 -0.01649 -0.06028 0.09697
Mo3 0.00028 0.01256 0.00057
Mo4 0.00264 0.00020 -0.00121
Mo5 -0.00012 0.00248 0.00123
Mo6 -0.00072 -0.01746 -0.01259
Mo7 -0.00064 0.02167 0.00112
Mo8 0.00075 -0.00113 -0.00174
Xe1 0.00013 -0.00008 -0.00002
Xe2 -0.00013 0.00009 0.00003
Xe3 -0.00082 -0.00008 -0.00029
Xe4 0.00090 0.00018 0.00030
Xe5 0.00013 0.00010 -0.00003
Xe6 -0.00013 -0.00009 0.00002
Xe7 -0.00083 0.00008 -0.00028
Xe8 0.00081 -0.00006 0.00028

O5 moved by -0.00156 0.00000 0.01492
O1 -0.01322 0.03441 0.01811
O2 -0.00406 -0.00199 -0.00003
O3 0.00008 0.00004 0.00012
O4 -0.00732 -0.00031 0.00226
O5 0.08287 0.08659 -0.64106
O6 0.00074 -0.00037 -0.00141
O7 -0.00236 -0.00238 -0.00145
O8 -0.01345 -0.02598 0.02600
O9 0.00056 -0.00002 -0.00610
O10 0.00138 0.00017 -0.01402
O11 -0.06187 -0.00408 0.00957
O12 0.00605 -0.00075 0.00013
O13 0.02405 -0.05758 0.00805
O14 0.00159 0.00097 0.00013
O15 0.00850 -0.00007 -0.00188
O16 -0.00197 -0.00011 0.00035
O17 -0.01283 0.00095 0.08932
O18 -0.00072 0.00029 0.00565
O19 -0.00024 0.00259 0.00099
O20 0.02119 0.05010 0.02774
O21 -0.00036 0.00068 0.00578
O22 -0.00323 0.00121 0.01771
O23 0.01864 0.00468 0.03101
O24 -0.00474 0.00023 -0.00309
Mo1 -0.00793 -0.00061 -0.00167
Mo2 -0.06958 -0.07512 0.51279
Mo3 0.00353 0.00074 0.00133
Mo4 0.02136 0.00092 0.00011
Mo5 0.00365 0.00215 0.00105
Mo6 0.02531 -0.01522 -0.08344
Mo7 -0.00486 -0.00119 -0.00024
Mo8 -0.01056 -0.00107 -0.00357
Xe1 0.00012 -0.00009 0.00004
Xe2 -0.00011 0.00010 0.00004
Xe3 -0.00077 -0.00008 -0.00028
Xe4 0.00084 0.00017 0.00015
Xe5 0.00013 0.00010 -0.00009
Xe6 -0.00018 -0.00010 0.00001
Xe7 -0.00089 0.00008 -0.00027
Xe8 0.00065 -0.00007 0.00017

O5 moved by 0.00156 0.00000 -0.01492
O1 0.01372 -0.03337 -0.01640
O2 -0.00043 -0.00588 0.00048
O3 0.00680 -0.00005 -0.00208
O4 0.00041 0.00032 -0.00032
O5 -0.08890 -0.09688 0.68154
O6 -0.00152 0.00029 0.00468
O7 0.00147 0.00232 -0.00032
O8 0.01727 0.03266 -0.02594
O9 0.00074 -0.00082 0.00559
O10 -0.00249 0.00085 0.01420
O11 0.06403 0.00472 -0.00596
O12 -0.00668 0.00009 -0.00320
O13 -0.02002 0.05037 -0.00795
O14 -0.00247 -0.00094 -0.00192
O15 -0.00159 0.00008 -0.00007
O16 -0.00494 0.00010 0.00159
O17 0.01335 -0.00087 -0.09141
O18 -0.00004 -0.00017 -0.00226
O19 -0.00423 0.00531 -0.00056
O20 -0.02081 -0.05108 -0.02614
O21 0.00169 0.00015 -0.00628
O22 0.00196 -0.00205 -0.01721
O23 -0.01691 -0.00518 -0.02735
O24 0.00400 0.00046 0.00007
Mo1 0.00879 -0.00276 0.00333
Mo2 0.07508 0.08842 -0.56335
Mo3 -0.00503 -0.00247 0.00188
Mo4 -0.02006 0.00075 -0.00277
Mo5 -0.00269 0.00118 0.00042
Mo6 -0.02590 0.01224 0.08367
Mo7 0.00339 0.00294 0.00282
Mo8 0.01171 -0.00060 0.00100
Xe1 0.00014 -0.00010 -0.00009
Xe2 -0.00015 0.00009 0.00001
Xe3 -0.00089 -0.00008 -0.00029
Xe4 0.00088 -0.00002 0.00042
Xe5 0.00013 0.00009 0.00004
Xe6 -0.00007 -0.00009 0.00004
Xe7 -0.00077 0.00008 -0.00030
Xe8 0.00101 -0.00009 0.00040

O5 moved by 0.01500 0.00000 -0.00001
O1 0.00000 -0.00905 -0.00783
O2 -0.00183 -0.00470 0.00016
O3 0.00285 -0.00002 -0.00113
O4 -0.00175 0.00002 0.00110
O5 -0.08599 -0.01567 0.07460
O6 -0.00025 -0.00046 0.00282
O7 0.00000 0.00071 -0.00091
O8 0.00203 0.01093 -0.01207
O9 0.00070 -0.00042 -0.00010
O10 -0.00197 0.00087 0.00276
O11 0.00928 0.00556 -0.03532
O12 -0.00342 -0.00046 -0.00156
O13 -0.00513 -0.00288 0.00880
O14 -0.00046 -0.00053 -0.00100
O15 0.00207 0.00016 -0.00024
O16 -0.00242 -0.00002 0.00104
O17 -0.00058 0.00014 -0.01493
O18 -0.00027 0.00011 0.00135
O19 -0.00223 0.00447 0.00020
O20 -0.00847 -0.00788 0.00716
O21 0.00188 0.00040 -0.00155
O22 -0.00068 -0.00024 -0.00069
O23 0.00168 0.00265 0.01845
O24 -0.00176 0.00016 -0.00180
Mo1 0.00176 -0.00124 -0.00043
Mo2 0.07256 0.01518 -0.05125
Mo3 0.00300 -0.00172 -0.00072
Mo4 -0.00655 0.00080 -0.00198
Mo5 0.00005 0.00155 0.00116
Mo6 0.02047 0.00118 0.01406
Mo7 0.00250 0.00145 0.00031
Mo8 -0.00135 -0.00065 -0.00067
Xe1 0.00013 -0.00010 -0.00003
Xe2 -0.00011 0.00009 0.00002
Xe3 -0.00085 -0.00008 -0.00030
Xe4 0.00514 -0.00029 0.00052
Xe5 0.00012 0.00009 -0.00002
Xe6 -0.00012 -0.00009 0.00003
Xe7 -0.00083 0.00009 -0.00030
Xe8 0.00079 -0.00008 0.00030

O5 moved by -0.01500 0.00000 0.00001
O1 0.00096 0.00927 0.00971
O2 -0.00266 -0.00314 0.00028
O3 0.00411 0.00001 -0.00081
O4 -0.00521 -0.00001 0.00085
O5 0.08756 0.01612 -0.08103
O6 -0.00050 0.00035 0.00053
O7 -0.00089 -0.00080 -0.00087
O8 0.00257 -0.00319 0.01174
O9 0.00055 -0.00041 -0.00043
O10 0.00070 -0.00007 -0.00232
O11 -0.00846 -0.00473 0.03747
O12 0.00276 -0.00021 -0.00148
O13 0.00974 -0.00509 -0.00928
O14 -0.00043 0.00062 -0.00078
O15 0.00491 -0.00015 -0.00171
O16 -0.00453 0.00001 0.00090
O17 0.00128 -0.00024 0.01175
O18 -0.00050 0.00000 0.00202
O19 -0.00225 0.00337 0.00025
O20 0.00948 0.00798 -0.00531
O21 -0.00059 0.00044 0.00102
O22 -0.00061 -0.00059 0.00125
O23 -0.00100 -0.00323 -0.01496
O24 0.00107 0.00051 -0.00126
Mo1 -0.00093 -0.00210 0.00195
Mo2 -0.07472 -0.01240 0.05344
Mo3 -0.00441 0.00005 0.00332
Mo4 0.00798 0.00088 -0.00068
Mo5 0.00081 0.00180 0.00038
Mo6 -0.02115 -0.00460 -0.01610
Mo7 -0.00394 0.00022 0.00232
Mo8 0.00274 -0.00102 -0.00192
Xe1 0.00012 -0.00009 -0.00002
Xe2 -0.00014 0.00010 0.00003
Xe3 -0.00081 -0.00008 -0.00027
Xe4 -0.00364 0.00047 0.00003
Xe5 0.00014 0.00010 -0.00004
Xe6 -0.00014 -0.00010 0.00002
Xe7 -0.00083 0.00008 -0.00027
Xe8 0.00087 -0.00009 0.00027

O9 moved by 0.00000 0.01500 0.00000
O1 0.00048 0.00013 0.00092
O2 0.00067 0.00672 0.01737
O3 0.00352 0.00002 -0.00101
O4 0.00004 -0.00572 0.00073
O5 0.00038 -0.00014 -0.00128
O6 0.00009 0.00474 0.00131
O7 -0.00682 0.03065 -0.02386
O8 0.00240 0.00400 -0.00021
O9 -0.01360 -0.08827 0.05197
O10 -0.00068 0.00044 0.00049
O11 -0.00079 -0.00191 0.00100
O12 0.00053 -0.00052 -0.00159
O13 0.00208 -0.00415 -0.00027
O14 0.00540 0.01368 -0.01203
O15 0.00327 0.00003 -0.00092
O16 -0.00245 -0.00234 0.00120
O17 0.00040 -0.00003 -0.00194
O18 -0.00057 0.00386 0.00003
O19 -0.00821 0.02573 0.01198
O20 0.00031 0.00001 0.00090
O21 0.00024 0.00217 -0.00021
O22 -0.00066 -0.00040 0.00007
O23 0.00000 -0.00163 0.00185
O24 -0.00245 0.00006 -0.00113
Mo1 -0.00027 -0.01678 0.00141
Mo2 -0.00010 0.00225 -0.00111
Mo3 -0.00113 -0.00108 0.00126
Mo4 0.01372 0.03898 -0.05953
Mo5 0.00423 -0.02156 0.00254
Mo6 -0.00081 -0.00162 -0.00050
Mo7 0.00029 0.00068 0.00136
Mo8 0.00060 0.01215 0.00923
Xe1 0.00012 -0.00010 -0.00003
Xe2 -0.00011 0.00013 0.00003
Xe3 -0.00097 -0.00015 -0.00033
Xe4 0.00082 0.00008 0.00029
Xe5 0.00013 0.00009 -0.00002
Xe6 -0.00012 -0.00009 0.00003
Xe7 -0.00080 -0.00001 -0.00028
Xe8 0.00083 -0.00008 0.00029

O9 moved by 0.00000 -0.01500 0.00000
O1 0.00041 -0.00007 0.00087
O2 -0.00509 -0.01445 -0.01710
O3 0.00342 -0.00003 -0.00093
O4 -0.00722 0.00568 0.00121
O5 0.00038 0.00025 -0.00209
O6 -0.00086 -0.00500 0.00190
O7 0.00598 -0.03043 0.02154
O8 0.00208 0.00386 -0.00023
O9 0.01587 0.08831 -0.05583
O10 -0.00061 0.00039 0.00004
O11 0.00157 0.00256 0.00209
O12 -0.00127 -0.00015 -0.00146
O13 0.00239 -0.00371 -0.00017
O14 -0.00636 -0.01367 0.01053
O15 0.00367 -0.00001 -0.00103
O16 -0.00455 0.00232 0.00073
O17 0.00036 -0.00007 -0.00141
O18 -0.00021 -0.00375 0.00334
O19 0.00361 -0.01735 -0.01102
O20 0.00057 -0.00007 0.00088
O21 0.00105 -0.00133 -0.00018
O22 -0.00063 -0.00043 0.00046
O23 0.00078 0.00095 0.00116
O24 0.00172 0.00061 -0.00194
Mo1 0.00121 0.01332 0.00026
Mo2 -0.00079 0.00109 -0.00040
Mo3 -0.00022 -0.00059 0.00134
Mo4 -0.01304 -0.03850 0.06045
Mo5 -0.00339 0.02485 -0.00095
Mo6 -0.00006 -0.00173 -0.00105
Mo7 -0.00166 0.00099 0.00124
Mo8 0.00079 -0.01397 -0.01226
Xe1 0.00013 -0.00009 -0.00002
Xe2 -0.00015 0.00006 0.00002
Xe3 -0.00069 -0.00002 -0.00024
Xe4 0.00083 0.00008 0.00029
Xe5 0.00012 0.00010 -0.00003
Xe6 -0.00013 -0.00010 0.00002
Xe7 -0.00085 0.00017 -0.00029
Xe8 0.00083 -0.00008 0.00028

O9 moved by -0.00156 0.00000 0.01492
O1 -0.00166 0.00417 -0.00059
O2 0.01236 0.04549 0.02123
O3 0.00169 -0.00006 -0.00063
O4 -0.05883 -0.00135 0.00016
O5 0.00054 0.00049 -0.00754
O6 0.00232 0.00073 -0.01257
O7 0.01524 -0.05145 0.00895
O8 0.00007 -0.00041 -0.00112
O9 0.11050 0.05149 -0.53687
O10 -0.00014 0.00065 -0.00281
O11 0.01783 -0.00058 0.00752
O12 -0.00718 -0.00058 0.00042
O13 0.00317 -0.00420 0.00015
O14 -0.00971 -0.02890 0.01592
O15 0.00413 -0.00008 -0.00150
O16 0.00316 0.00219 0.01995
O17 -0.00102 0.00050 0.00437
O18 -0.00132 0.00173 0.01935
O19 -0.01001 0.03787 0.01301
O20 0.00150 0.00001 0.00152
O21 -0.01831 0.00045 0.09847
O22 -0.00075 -0.00022 0.00307
O23 -0.02429 0.00119 0.00994
O24 0.01242 -0.00046 -0.00353
Mo1 0.01618 -0.00176 0.00315
Mo2 -0.00759 0.00150 0.00147
Mo3 0.00446 -0.00109 0.00210
Mo4 -0.08647 -0.04585 0.42597
Mo5 -0.02761 0.00017 -0.00481
Mo6 0.01472 -0.00217 -0.00154
Mo7 -0.00676 0.00064 0.00107
Mo8 0.04160 -0.01002 -0.08436
Xe1 0.00018 -0.00009 -0.00001
Xe2 -0.00031 0.00008 0.00014
Xe3 -0.00078 -0.00015 0.00001
Xe4 0.00089 0.00009 0.00031
Xe5 0.00011 0.00010 -0.00004
Xe6 -0.00002 -0.00010 -0.00018
Xe7 -0.00108 0.00009 -0.00046
Xe8 0.00078 -0.00009 0.00029

O9 moved by 0.00156 0.00000 -0.01492
O1 0.00253 -0.00405 0.00235
O2 -0.01699 -0.05398 -0.02079
O3 0.00526 0.00005 -0.00131
O4 0.05351 0.00129 0.00274
O5 0.00024 -0.00038 0.00410
O6 -0.00298 -0.00059 0.01549
O7 -0.01625 0.05162 -0.01025
O8 0.00439 0.00821 0.00066
O9 -0.12062 -0.05897 0.57492
O10 -0.00113 0.00019 0.00329
O11 -0.01688 0.00124 -0.00422
O12 0.00633 -0.00009 -0.00347
O13 0.00135 -0.00374 -0.00057
O14 0.00847 0.02782 -0.01742
O15 0.00284 0.00009 -0.00045
O16 -0.00936 -0.00211 -0.01748
O17 0.00179 -0.00061 -0.00761
O18 0.00056 -0.00163 -0.01592
O19 0.00529 -0.02902 -0.01267
O20 -0.00058 0.00000 0.00029
O21 0.01909 0.00052 -0.09763
O22 -0.00055 -0.00061 -0.00250
O23 0.02451 -0.00183 -0.00684
O24 -0.01313 0.00113 0.00048
Mo1 -0.01505 -0.00165 -0.00093
Mo2 0.00633 0.00184 -0.00306
Mo3 -0.00579 -0.00058 0.00053
Mo4 0.09780 0.05403 -0.47300
Mo5 0.02840 0.00328 0.00624
Mo6 -0.01552 -0.00118 0.00004
Mo7 0.00532 0.00103 0.00152
Mo8 -0.03942 0.00860 0.08351
Xe1 0.00007 -0.00010 -0.00004
Xe2 0.00005 0.00011 -0.00009
Xe3 -0.00088 0.00000 -0.00058
Xe4 0.00078 0.00008 0.00026
Xe5 0.00015 0.00009 -0.00001
Xe6 -0.00024 -0.00008 0.00023
Xe7 -0.00059 0.00007 -0.00011
Xe8 0.00088 -0.00007 0.00028

O9 moved by 0.01500 0.00000 -0.00001
O1 0.00131 -0.00267 0.00144
O2 -0.01063 -0.01703 -0.00178
O3 0.00444 -0.00002 -0.00094
O4 0.00863 0.00400 -0.03744
O5 0.00046 0.00017 -0.00175
O6 -0.00170 0.00219 0.00347
O7 -0.00931 0.01044 0.00085
O8 0.00316 0.00656 0.00006
O9 -0.10246 -0.01520 0.10544
O10 -0.00089 0.00038 0.00073
O11 0.00741 -0.00052 0.01066
O12 -0.00229 -0.00034 -0.00196
O13 0.00286 -0.00643 0.00001
O14 -0.00322 0.00098 -0.00513
O15 0.00406 0.00004 -0.00080
O16 -0.00396 0.00141 0.01093
O17 0.00161 -0.00034 -0.00257
O18 -0.00041 -0.00002 -0.00094
O19 -0.00552 0.00141 -0.00415
O20 0.00103 0.00252 0.00133
O21 0.00132 0.00082 -0.01905
O22 -0.00091 -0.00040 0.00013
O23 0.01173 -0.00161 -0.00731
O24 -0.00566 0.00068 -0.00074
Mo1 0.00331 -0.00172 0.00357
Mo2 -0.00813 0.00127 -0.00069
Mo3 -0.00121 -0.00074 0.00099
Mo4 0.08495 0.01163 -0.07753
Mo5 0.01008 0.00164 0.00053
Mo6 -0.00741 -0.00124 0.00008
Mo7 0.00077 0.00083 0.00084
Mo8 0.01696 0.00149 0.02176
Xe1 0.00010 -0.00010 -0.00002
Xe2 -0.00029 0.00008 -0.00004
Xe3 -0.00082 -0.00022 -0.00035
Xe4 0.00081 0.00007 0.00027
Xe5 0.00011 0.00010 -0.00002
Xe6 -0.00019 -0.00009 0.00006
Xe7 -0.00091 0.00010 -0.00020
Xe8 0.00083 -0.00007 0.00027

O9 moved by -0.01500 0.00000 0.00001
O1 -0.00044 0.00281 0.00033
O2 0.00620 0.00934 0.00235
O3 0.00250 0.00001 -0.00101
O4 -0.01539 -0.00385 0.03824
O5 0.00032 -0.00006 -0.00160
O6 0.00097 -0.00234 -0.00016
O7 0.00850 -0.01072 -0.00253
O8 0.00130 0.00123 -0.00051
O9 0.10493 0.01437 -0.10603
O10 -0.00038 0.00045 -0.00021
O11 -0.00681 0.00121 -0.00781
O12 0.00167 -0.00032 -0.00109
O13 0.00162 -0.00138 -0.00045
O14 0.00240 -0.00083 0.00331
O15 0.00289 -0.00003 -0.00115
O16 -0.00296 -0.00138 -0.00872
O17 -0.00087 0.00024 -0.00075
O18 -0.00034 0.00013 0.00431
O19 0.00109 0.00636 0.00457
O20 -0.00015 -0.00263 0.00045
O21 -0.00011 0.00001 0.01859
O22 -0.00036 -0.00043 0.00040
O23 -0.01135 0.00098 0.01064
O24 0.00506 -0.00002 -0.00232
Mo1 -0.00253 -0.00163 -0.00208
Mo2 0.00731 0.00209 -0.00087
Mo3 -0.00020 -0.00093 0.00162
Mo4 -0.08482 -0.01004 0.07617
Mo5 -0.00939 0.00173 0.00101
Mo6 0.00668 -0.00212 -0.00164
Mo7 -0.00220 0.00084 0.00177
Mo8 -0.01550 -0.00322 -0.02485
Xe1 0.00016 -0.00009 -0.00003
Xe2 0.00002 0.00011 0.00009
Xe3 -0.00083 0.00005 -0.00022
Xe4 0.00085 0.00009 0.00031
Xe5 0.00014 0.00009 -0.00003
Xe6 -0.00006 -0.00010 -0.00001
Xe7 -0.00075 0.00006 -0.00037
Xe8 0.00082 -0.00009 0.00030

O11 moved by 0.00000 0.01500 0.00000
O1 0.00028 -0.00038 0.00046
O2 -0.01481 0.01026 0.00058
O3 0.00341 -0.00002 -0.00097
O4 -0.00379 0.00153 0.00110
O5 0.00555 -0.00725 -0.00569
O6 -0.00051 0.00091 0.00126
O7 0.01390 0.01538 0.00053
O8 0.00199 0.00256 -0.00054
O9 -0.00024 -0.00265 -0.00128
O10 -0.00065 0.00023 0.00001
O11 -0.01924 -0.05546 0.00722
O12 -0.00051 0.00001 -0.00149
O13 -0.00409 -0.02014 0.00189
O14 -0.00059 -0.00023 -0.00095
O15 0.00358 0.00119 -0.00114
O16 -0.00322 0.00003 0.00086
O17 -0.00253 -0.00471 -0.00685
O18 -0.00020 0.00116 0.00180
O19 -0.00227 0.00441 0.00021
O20 0.00843 -0.00907 -0.00344
O21 0.00193 -0.00088 -0.00164
O22 -0.00100 -0.00068 0.00104
O23 0.00078 -0.00091 0.00149
O24 -0.00217 0.00687 -0.00147
Mo1 0.00060 -0.00314 0.00117
Mo2 0.01590 0.07045 0.00141
Mo3 -0.00040 -0.00044 0.00139
Mo4 -0.00082 0.01124 -0.00154
Mo5 0.00040 -0.01894 0.00234
Mo6 -0.00014 0.00052 0.00190
Mo7 0.00018 -0.00180 0.00076
Mo8 0.00023 -0.00017 -0.00044
Xe1 0.00012 -0.00009 -0.00002
Xe2 -0.00013 0.00010 0.00003
Xe3 -0.00082 -0.00006 -0.00027
Xe4 0.00088 0.00008 0.00030
Xe5 0.00013 0.00009 -0.00003
Xe6 -0.00014 -0.00009 0.00003
Xe7 -0.00086 0.00016 -0.00028
Xe8 0.00082 -0.00007 0.00029

O11 moved by 0.00000 -0.01500 0.00000
O1 0.00060 0.00046 0.00131
O2 0.01072 -0.01832 -0.00015
O3 0.00354 0.00001 -0.00097
O4 -0.00325 -0.00153 0.00087
O5 -0.00473 0.00744 0.00209
O6 -0.00026 -0.00102 0.00214
O7 -0.01435 -0.01521 -0.00221
O8 0.00249 0.00529 0.00009
O9 0.00150 0.00183 0.00074
O10 -0.00063 0.00061 0.00050
O11 0.01554 0.05565 -0.00373
O12 -0.00022 -0.00068 -0.00156
O13 0.00841 0.01207 -0.00228
O14 -0.00030 0.00032 -0.00083
O15 0.00336 -0.00118 -0.00080
O16 -0.00372 -0.00004 0.00109
O17 0.00336 0.00455 0.00367
O18 -0.00055 -0.00105 0.00152
O19 -0.00221 0.00343 0.00024
O20 -0.00768 0.00928 0.00533
O21 -0.00067 0.00170 0.00112
O22 -0.00030 -0.00013 -0.00049
O23 -0.00019 0.00024 0.00153
O24 0.00134 -0.00620 -0.00160
Mo1 0.00028 -0.00022 0.00035
Mo2 -0.01241 -0.06671 -0.00341
Mo3 -0.00097 -0.00124 0.00121
Mo4 0.00183 -0.00953 -0.00124
Mo5 0.00040 0.02223 -0.00081
Mo6 -0.00067 -0.00384 -0.00338
Mo7 -0.00147 0.00343 0.00187
Mo8 0.00120 -0.00150 -0.00215
Xe1 0.00013 -0.00010 -0.00003
Xe2 -0.00013 0.00009 0.00002
Xe3 -0.00084 -0.00010 -0.00030
Xe4 0.00078 0.00008 0.00027
Xe5 0.00013 0.00010 -0.00002
Xe6 -0.00012 -0.00010 0.00002
Xe7 -0.00080 0.00000 -0.00029
Xe8 0.00084 -0.00009 0.00028

O11 moved by -0.00156 0.00000 0.01492
O1 0.00195 -0.00410 0.00294
O2 -0.00463 -0.00071 -0.00287
O3 0.00400 0.00000 -0.00110
O4 -0.00168 0.00027 0.00138
O5 -0.03721 -0.00211 0.00883
O6 -0.00010 -0.00029 0.00270
O7 0.00044 0.00189 -0.00417
O8 0.00369 0.00754 0.00142
O9 0.00923 -0.00085 0.00474
O10 -0.00086 0.00026 0.00286
O11 0.09616 0.00759 -0.08438
O12 0.00095 -0.00028 -0.00124
O13 -0.00047 0.00913 -0.00410
O14 0.00002 0.00208 -0.00005
O15 0.00306 0.00027 -0.00070
O16 -0.00515 0.00022 0.00178
O17 0.01668 -0.00146 0.02716
O18 -0.00050 -0.00036 0.00055
O19 -0.00169 0.00203 0.00110
O20 0.00085 -0.01570 -0.00596
O21 -0.00935 0.00004 0.00954
O22 0.00069 -0.00103 -0.00290
O23 -0.00208 -0.00027 0.00288
O24 0.00403 0.00009 -0.00214
Mo1 -0.00127 -0.00183 -0.00176
Mo2 -0.08397 0.00236 0.05658
Mo3 -0.00208 -0.00014 0.00007
Mo4 0.00816 0.00030 0.01231
Mo5 -0.00084 0.00075 0.00449
Mo6 0.00115 -0.00437 -0.02269
Mo7 -0.00284 0.00037 0.00344
Mo8 0.00389 -0.00177 -0.01070
Xe1 0.00012 -0.00009 -0.00004
Xe2 -0.00012 0.00010 0.00003
Xe3 -0.00084 -0.00008 -0.00028
Xe4 0.00052 0.00013 0.00023
Xe5 0.00014 0.00009 -0.00001
Xe6 -0.00012 -0.00010 0.00003
Xe7 -0.00081 0.00008 -0.00027
Xe8 0.00090 -0.00008 0.00028

O11 moved by 0.00156 0.00000 -0.01492
O1 -0.00109 0.00427 -0.00118
O2 0.00008 -0.00710 0.00333
O3 0.00294 -0.00001 -0.00084
O4 -0.00531 -0.00025 0.00056
O5 0.03701 0.00211 -0.01209
O6 -0.00066 0.00019 0.00064
O7 -0.00139 -0.00203 0.00235
O8 0.00077 0.00023 -0.00187
O9 -0.00768 -0.00001 -0.00514
O10 -0.00041 0.00058 -0.00240
O11 -0.09711 -0.00691 0.08897
O12 -0.00165 -0.00038 -0.00181
O13 0.00502 -0.01729 0.00373
O14 -0.00091 -0.00203 -0.00174
O15 0.00390 -0.00026 -0.00125
O16 -0.00176 -0.00024 0.00016
O17 -0.01632 0.00144 -0.03092
O18 -0.00026 0.00048 0.00283
O19 -0.00280 0.00584 -0.00066
O20 0.00008 0.01584 0.00785
O21 0.01088 0.00081 -0.01022
O22 -0.00199 0.00021 0.00350
O23 0.00280 -0.00040 0.00016
O24 -0.00480 0.00058 -0.00092
Mo1 0.00215 -0.00152 0.00331
Mo2 0.08605 0.00110 -0.05949
Mo3 0.00071 -0.00154 0.00255
Mo4 -0.00708 0.00136 -0.01497
Mo5 0.00175 0.00259 -0.00298
Mo6 -0.00204 0.00101 0.02121
Mo7 0.00145 0.00128 -0.00083
Mo8 -0.00253 0.00011 0.00816
Xe1 0.00013 -0.00010 -0.00001
Xe2 -0.00014 0.00009 0.00002
Xe3 -0.00082 -0.00009 -0.00029
Xe4 0.00114 0.00003 0.00034
Xe5 0.00012 0.00010 -0.00004
Xe6 -0.00014 -0.00009 0.00002
Xe7 -0.00085 0.00008 -0.00030
Xe8 0.00076 -0.00008 0.00029

O11 moved by 0.01500 0.00000 -0.00001
O1 -0.00180 0.00000 -0.00209
O2 0.00715 -0.04024 -0.00306
O3 0.00361 -0.00023 0.00033
O4 0.03063 0.00232 -0.00842
O5 0.00948 0.00692 -0.06315
O6 -0.00348 -0.00043 0.00772
O7 0.01009 0.03712 -0.00211
O8 0.00011 0.00268 -0.00310
O9 0.00777 -0.00162 0.01822
O10 -0.00262 0.00132 -0.00669
O11 -0.62973 -0.01612 0.02833
O12 -0.02080 -0.00048 -0.00235
O13 0.01818 -0.06529 0.01019
O14 -0.00477 -0.00668 -0.00298
O15 0.00656 0.00036 -0.00002
O16 -0.00253 0.00010 0.00256
O17 0.00187 -0.00194 0.01662
O18 -0.00183 -0.00027 -0.00289
O19 -0.00648 0.01115 -0.00130
O20 0.01452 0.05987 0.02030
O21 0.01226 0.00084 -0.02373
O22 -0.00595 0.00165 0.01244
O23 -0.02412 -0.00081 -0.00343
O24 -0.03604 0.00211 -0.00076
Mo1 0.02113 -0.00159 0.00148
Mo2 0.54488 0.01507 -0.03399
Mo3 0.01100 -0.00159 0.00012
Mo4 -0.04219 -0.00316 0.01859
Mo5 0.03756 -0.00021 0.00510
Mo6 0.01680 0.00200 0.01845
Mo7 0.01459 -0.00270 -0.00452
Mo8 0.01469 -0.00006 0.00444
Xe1 0.00004 -0.00011 0.00002
Xe2 -0.00023 0.00008 -0.00005
Xe3 -0.00100 -0.00008 -0.00038
Xe4 0.00072 -0.00002 0.00041
Xe5 0.00006 0.00010 -0.00006
Xe6 -0.00010 -0.00008 0.00005
Xe7 -0.00064 0.00008 -0.00042
Xe8 0.00064 -0.00005 0.00015

O11 moved by -0.01500 0.00000 0.00001
O1 0.00276 -0.00009 0.00393
O2 -0.01158 0.03165 0.00338
O3 0.00337 0.00022 -0.00228
O4 -0.03636 -0.00224 0.01013
O5 -0.00820 -0.00704 0.06162
O6 0.00268 0.00034 -0.00443
O7 -0.01093 -0.03645 0.00034
O8 0.00443 0.00532 0.00271
O9 -0.00647 0.00074 -0.01816
O10 0.00135 -0.00049 0.00730
O11 0.67417 0.01873 -0.03047
O12 0.02008 -0.00019 -0.00070
O13 -0.01397 0.05869 -0.01081
O14 0.00384 0.00670 0.00120
O15 0.00027 -0.00034 -0.00192
O16 -0.00445 -0.00010 -0.00058
O17 -0.00081 0.00188 -0.01934
O18 0.00102 0.00035 0.00620
O19 0.00195 -0.00325 0.00173
O20 -0.01386 -0.06115 -0.01903
O21 -0.01079 0.00005 0.02295
O22 0.00475 -0.00252 -0.01213
O23 0.02477 0.00015 0.00657
O24 0.03507 -0.00141 -0.00223
Mo1 -0.02016 -0.00175 0.00014
Mo2 -0.59421 -0.01337 0.03542
Mo3 -0.01248 -0.00006 0.00252
Mo4 0.04592 0.00466 -0.02002
Mo5 -0.03585 0.00359 -0.00352
Mo6 -0.01769 -0.00547 -0.02080
Mo7 -0.01604 0.00443 0.00720
Mo8 -0.01311 -0.00164 -0.00719
Xe1 0.00022 -0.00008 -0.00008
Xe2 -0.00003 0.00011 0.00010
Xe3 -0.00066 -0.00009 -0.00019
Xe4 0.00095 0.00018 0.00015
Xe5 0.00020 0.00009 0.00001
Xe6 -0.00016 -0.00011 0.00001
Xe7 -0.00102 0.00008 -0.00015
Xe8 0.00102 -0.00011 0.00042

Mo1 moved by 0.00000 0.01500 0.00000
O1 0.00030 0.00106 0.00107
O2 -0.00232 -0.00179 0.00240
O3 0.00289 0.00015 -0.00079
O4 -0.00409 -0.00042 0.00110
O5 0.00083 -0.00155 -0.00053
O6 0.01370 0.06008 -0.07771
O7 -0.00033 0.00040 0.00157
O8 0.00332 0.00766 0.00010
O9 0.00052 -0.01541 -0.00017
O10 -0.00110 0.00099 0.00003
O11 0.00044 -0.00112 0.00138
O12 0.01393 0.06820 0.00083
O13 0.00231 -0.00498 -0.00027
O14 0.08077 0.15933 0.09015
O15 0.00318 0.00006 -0.00093
O16 -0.00238 -0.01923 0.00378
O17 0.00054 -0.00086 -0.00220
O18 -0.00293 0.01581 0.01417
O19 -0.09337 0.17511 0.00656
O20 0.00077 0.00078 0.00107
O21 0.00054 -0.02270 0.00180
O22 -0.00114 -0.00037 0.00082
O23 0.00268 -0.02096 0.00259
O24 -0.00397 0.00252 0.00078
Mo1 -0.02301 -0.70150 0.01015
Mo2 -0.00106 0.00429 -0.00191
Mo3 0.00238 -0.00345 0.00103
Mo4 0.00196 0.01026 -0.00032
Mo5 0.00373 -0.01267 -0.02423
Mo6 -0.00392 0.00560 -0.00010
Mo7 0.00035 0.00017 0.00075
Mo8 0.00483 0.29492 -0.03311
Xe1 0.00012 -0.00009 -0.00002
Xe2 -0.00012 0.00016 0.00003
Xe3 -0.00124 -0.00039 -0.00018
Xe4 0.00084 0.00008 0.00029
Xe5 0.00012 0.00010 -0.00003
Xe6 -0.00013 -0.00004 0.00002
Xe7 -0.00076 -0.00011 -0.00026
Xe8 0.00082 -0.00007 0.00029

Mo1 moved by 0.00000 -0.01500 0.00000
O1 0.00062 -0.00144 0.00079
O2 -0.00226 -0.00622 -0.00197
O3 0.00388 -0.00017 -0.00109
O4 -0.00287 0.00041 0.00089
O5 -0.00004 0.00166 -0.00278
O6 -0.01375 -0.06190 0.08356
O7 -0.00055 -0.00052 -0.00349
O8 0.00124 0.00063 -0.00048
O9 0.00062 0.01469 -0.00007
O10 -0.00028 -0.00016 0.00046
O11 0.00028 0.00180 0.00168
O12 -0.01449 -0.06894 -0.00341
O13 0.00220 -0.00294 -0.00017
O14 -0.07155 -0.14220 -0.08276
O15 0.00374 -0.00005 -0.00103
O16 -0.00391 0.01927 -0.00188
O17 0.00028 0.00075 -0.00124
O18 0.00282 -0.01569 -0.01287
O19 0.10119 -0.18814 -0.00391
O20 0.00015 -0.00077 0.00073
O21 0.00045 0.02371 -0.00133
O22 -0.00027 -0.00047 -0.00008
O23 -0.00113 0.02022 0.00033
O24 0.00351 -0.00184 -0.00385
Mo1 -0.00134 0.70415 -0.02234
Mo2 0.00011 -0.00095 0.00038
Mo3 -0.00271 0.00175 0.00161
Mo4 -0.00044 -0.00844 -0.00296
Mo5 -0.00292 0.01621 0.02695
Mo6 0.00190 -0.00893 -0.00150
Mo7 -0.00181 0.00149 0.00176
Mo8 -0.00296 -0.29733 0.03020
Xe1 0.00013 -0.00010 -0.00003
Xe2 -0.00014 0.00003 0.00002
Xe3 -0.00046 0.00022 -0.00036
Xe4 0.00082 0.00008 0.00028
Xe5 0.00013 0.00009 -0.00002
Xe6 -0.00012 -0.00014 0.00003
Xe7 -0.00092 0.00028 -0.00034
Xe8 0.00084 -0.00009 0.00028

Mo1 moved by -0.00156 0.00000 0.01492
O1 0.00078 0.00063 0.00176
O2 -0.00680 -0.01699 -0.01756
O3 0.00562 0.00018 -0.00147
O4 -0.00353 -0.00012 -0.00054
O5 -0.00092 0.00134 -0.00350
O6 -0.05635 -0.09254 0.51592
O7 -0.00288 0.00648 -0.02053
O8 0.00259 0.00437 0.00053
O9 0.00311 0.00010 0.00024
O10 0.00025 0.00003 0.00323
O11 -0.00106 0.00072 -0.00096
O12 -0.09335 0.00085 0.05429
O13 0.00127 -0.00090 -0.00156
O14 0.04132 0.08210 0.07286
O15 0.00479 -0.00004 -0.00112
O16 -0.00830 -0.00344 0.00163
O17 0.00080 0.00046 -0.00156
O18 0.01242 -0.01200 -0.08306
O19 0.01279 -0.03873 0.04322
O20 -0.00025 -0.00283 -0.00037
O21 -0.00073 -0.00093 -0.00253
O22 0.00096 -0.00073 -0.00189
O23 0.00070 -0.00191 0.00543
O24 0.01754 -0.00228 -0.02185
Mo1 0.09808 0.00921 -0.74870
Mo2 0.00458 0.00061 0.00739
Mo3 -0.00851 -0.00120 -0.00057
Mo4 -0.00398 0.00106 0.01511
Mo5 -0.02721 0.02774 0.20124
Mo6 -0.00210 -0.00267 -0.00718
Mo7 -0.00458 0.00090 0.00518
Mo8 0.01172 0.04099 -0.01316
Xe1 0.00016 -0.00010 -0.00004
Xe2 -0.00004 0.00010 0.00001
Xe3 -0.00019 -0.00038 -0.00054
Xe4 0.00081 0.00008 0.00028
Xe5 0.00016 0.00010 -0.00002
Xe6 -0.00016 -0.00009 0.00004
Xe7 -0.00035 -0.00008 0.00007
Xe8 0.00083 -0.00008 0.00027

Mo1 moved by 0.00156 0.00000 -0.01492
O1 0.00004 -0.00061 0.00001
O2 0.00211 0.00854 0.01796
O3 0.00114 -0.00021 -0.00042
O4 -0.00351 0.00013 0.00253
O5 0.00172 -0.00124 0.00003
O6 0.06225 0.10235 -0.56293
O7 0.00181 -0.00603 0.01873
O8 0.00180 0.00354 -0.00096
O9 -0.00190 -0.00121 -0.00109
O10 -0.00154 0.00081 -0.00294
O11 0.00190 -0.00006 0.00406
O12 0.09338 -0.00101 -0.06001
O13 0.00326 -0.00694 0.00113
O14 -0.04106 -0.07992 -0.07605
O15 0.00224 0.00004 -0.00086
O16 0.00166 0.00338 0.00032
O17 -0.00005 -0.00055 -0.00162
O18 -0.01310 0.01118 0.08672
O19 -0.01740 0.04703 -0.04390
O20 0.00119 0.00273 0.00217
O21 0.00177 0.00174 0.00293
O22 -0.00221 -0.00010 0.00252
O23 -0.00027 0.00121 -0.00240
O24 -0.01787 0.00291 0.01869
Mo1 -0.10572 -0.02584 0.80360
Mo2 -0.00565 0.00276 -0.00896
Mo3 0.00786 -0.00041 0.00309
Mo4 0.00561 0.00071 -0.01810
Mo5 0.02788 -0.02388 -0.19688
Mo6 0.00143 -0.00068 0.00557
Mo7 0.00277 0.00078 -0.00252
Mo8 -0.01018 -0.04163 0.00966
Xe1 0.00010 -0.00009 -0.00001
Xe2 -0.00022 0.00009 0.00004
Xe3 -0.00158 0.00022 -0.00003
Xe4 0.00085 0.00008 0.00029
Xe5 0.00009 0.00009 -0.00003
Xe6 -0.00010 -0.00010 0.00000
Xe7 -0.00134 0.00024 -0.00066
Xe8 0.00082 -0.00009 0.00030

Mo1 moved by 0.01500 0.00000 -0.00001
O1 -0.00683 -0.01811 0.00260
O2 0.00807 0.01358 0.00346
O3 -0.01227 -0.00074 0.00134
O4 0.00191 0.00024 -0.00095
O5 0.00169 0.00147 -0.00987
O6 0.07205 0.01580 -0.06294
O7 0.01040 -0.01866 0.00374
O8 -0.00430 0.02129 0.00075
O9 0.00358 -0.00113 0.01565
O10 -0.00835 0.00077 -0.00752
O11 0.02081 0.00049 0.00196
O12 0.54484 0.01295 -0.02596
O13 0.00389 -0.00875 0.00031
O14 0.10349 0.09714 0.05611
O15 -0.00106 -0.00001 -0.00212
O16 -0.00743 -0.00025 0.00046
O17 -0.00001 -0.00057 0.00144
O18 0.02025 -0.00021 0.02875
O19 0.10800 -0.10618 0.01122
O20 0.00229 0.00446 0.00230
O21 0.01025 -0.00332 -0.02704
O22 -0.00762 -0.00005 0.01459
O23 0.03693 -0.00032 0.00405
O24 0.01668 0.00005 0.00175
Mo1 -0.90331 -0.01083 0.00301
Mo2 -0.01523 0.00109 0.00280
Mo3 0.08154 0.00041 0.00193
Mo4 -0.02225 0.00234 -0.00049
Mo5 -0.03042 -0.00157 -0.02972
Mo6 -0.01144 0.00123 -0.00366
Mo7 -0.00236 -0.00022 -0.00383
Mo8 -0.01561 -0.00248 0.01460
Xe1 0.00010 -0.00007 0.00000
Xe2 -0.00008 0.00008 -0.00008
Xe3 -0.00033 0.00018 0.00001
Xe4 0.00094 0.00011 0.00039
Xe5 0.00021 0.00008 -0.00005
Xe6 -0.00007 -0.00010 0.00009
Xe7 0.00034 -0.00008 0.00049
Xe8 0.00071 -0.00010 0.00044

Mo1 moved by -0.01500 0.00000 0.00001
O1 0.00781 0.01848 -0.00086
O2 -0.01257 -0.02159 -0.00302
O3 0.01929 0.00073 -0.00336
O4 -0.00874 -0.00024 0.00295
O5 -0.00099 -0.00139 0.00666
O6 -0.07518 -0.01623 0.06790
O7 -0.01127 0.01866 -0.00561
O8 0.00887 -0.01375 -0.00120
O9 -0.00229 0.00035 -0.01636
O10 0.00712 0.00007 0.00810
O11 -0.02047 0.00017 0.00108
O12 -0.59426 -0.01543 0.02661
O13 0.00052 0.00102 -0.00077
O14 -0.10339 -0.09097 -0.05516
O15 0.00798 0.00002 0.00019
O16 0.00108 0.00024 0.00143
O17 0.00075 0.00048 -0.00485
O18 -0.02139 0.00036 -0.02723
O19 -0.11098 0.10672 -0.00987
O20 -0.00148 -0.00465 -0.00056
O21 -0.00917 0.00429 0.02724
O22 0.00645 -0.00080 -0.01436
O23 -0.03647 -0.00032 -0.00099
O24 -0.01779 0.00057 -0.00509
Mo1 0.95460 0.01094 -0.00963
Mo2 0.01476 0.00226 -0.00434
Mo3 -0.08413 -0.00209 0.00065
Mo4 0.02373 -0.00063 -0.00231
Mo5 0.03110 0.00513 0.03245
Mo6 0.01078 -0.00459 0.00219
Mo7 0.00121 0.00191 0.00659
Mo8 0.01654 0.00037 -0.01727
Xe1 0.00015 -0.00012 -0.00005
Xe2 -0.00018 0.00010 0.00013
Xe3 -0.00149 -0.00034 -0.00048
Xe4 0.00071 0.00005 0.00019
Xe5 0.00005 0.00011 0.00000
Xe6 -0.00019 -0.00009 -0.00004
Xe7 -0.00202 0.00024 -0.00109
Xe8 0.00095 -0.00006 0.00013

Mo3 moved by 0.00000 0.01500 0.00000
O1 0.04331 0.02355 0.04205
O2 -0.00246 -0.00427 0.00015
O3 0.01994 0.02903 -0.00381
O4 -0.00361 0.00000 0.00099
O5 -0.00057 -0.01335 0.00012
O6 -0.00044 0.00058 0.00183
O7 -0.00051 0.00033 -0.00103
O8 -0.04586 0.03077 0.02443
O9 0.00073 -0.00066 -0.00049
O10 0.01020 0.03871 -0.04735
O11 -0.00040 0.00073 0.00215
O12 -0.00519 0.01007 -0.00255
O13 0.00416 -0.00566 0.00105
O14 -0.00130 -0.00100 -0.00188
O15 0.00113 0.00160 0.00060
O16 -0.00331 -0.00018 0.00088
O17 -0.00036 -0.02089 0.00057
O18 -0.00056 0.00034 0.00184
O19 -0.00125 0.00420 0.00098
O20 -0.00092 0.00032 0.00206
O21 0.00065 0.00026 -0.00009
O22 -0.00279 0.01271 0.00862
O23 0.00417 -0.00297 0.00231
O24 -0.00102 0.00100 -0.00069
Mo1 0.00187 -0.00426 0.00049
Mo2 0.00099 0.01111 -0.00067
Mo3 -0.02313 -0.39758 0.03001
Mo4 0.00092 0.00124 -0.00110
Mo5 0.00142 0.00101 0.00082
Mo6 0.00169 0.29407 -0.04191
Mo7 0.00337 -0.01346 -0.01813
Mo8 -0.00078 0.00184 -0.00179
Xe1 0.00009 -0.00015 -0.00003
Xe2 -0.00012 0.00009 0.00002
Xe3 -0.00082 -0.00008 -0.00029
Xe4 0.00051 0.00101 -0.00003
Xe5 0.00022 0.00005 -0.00006
Xe6 -0.00013 -0.00009 0.00003
Xe7 -0.00083 0.00008 -0.00029
Xe8 0.00095 -0.00008 0.00017

Mo3 moved by 0.00000 -0.01500 0.00000
O1 -0.04040 -0.04014 -0.04023
O2 -0.00202 -0.00355 0.00031
O3 -0.00773 -0.02891 0.00281
O4 -0.00335 0.00001 0.00095
O5 0.00120 0.01357 -0.00294
O6 -0.00035 -0.00069 0.00167
O7 -0.00037 -0.00043 -0.00073
O8 0.05201 -0.00697 -0.01962
O9 0.00055 -0.00017 0.00000
O10 -0.01139 -0.03879 0.05062
O11 0.00113 -0.00007 0.00091
O12 0.00262 -0.01073 -0.00067
O13 0.00046 -0.00260 -0.00171
O14 0.00036 0.00092 0.00004
O15 0.00591 -0.00160 -0.00267
O16 -0.00367 0.00017 0.00107
O17 0.00087 0.02092 -0.00345
O18 -0.00020 -0.00025 0.00141
O19 -0.00331 0.00381 -0.00059
O20 0.00186 -0.00028 -0.00031
O21 0.00064 0.00057 -0.00048
O22 0.00190 -0.01343 -0.00964
O23 -0.00296 0.00226 0.00065
O24 0.00056 -0.00033 -0.00241
Mo1 -0.00062 0.00093 0.00102
Mo2 -0.00198 -0.00759 -0.00133
Mo3 0.01240 0.39783 -0.03656
Mo4 0.00047 0.00044 -0.00151
Mo5 -0.00071 0.00233 0.00071
Mo6 -0.00108 -0.29811 0.04086
Mo7 -0.00514 0.01524 0.02218
Mo8 0.00217 -0.00351 -0.00079
Xe1 0.00019 -0.00004 0.00000
Xe2 -0.00013 0.00010 0.00003
Xe3 -0.00084 -0.00008 -0.00028
Xe4 0.00114 -0.00086 0.00059
Xe5 0.00006 0.00014 0.00000
Xe6 -0.00013 -0.00010 0.00002
Xe7 -0.00083 0.00008 -0.00028
Xe8 0.00071 -0.00008 0.00040

Mo3 moved by -0.00156 0.00000 0.01492
O1 0.00650 -0.03785 0.03694
O2 -0.00165 -0.00188 0.00016
O3 -0.05007 -0.00445 0.05765
O4 -0.00277 -0.00002 0.00103
O5 -0.00204 0.00075 -0.00279
O6 -0.00030 0.00005 0.00093
O7 0.00018 -0.00228 -0.00076
O8 -0.00476 0.03943 0.03915
O9 0.00039 -0.00041 -0.00008
O10 -0.08039 -0.05754 0.42742
O11 -0.00215 0.00039 0.00022
O12 0.02302 -0.00030 0.01346
O13 -0.00054 0.00297 -0.01667
O14 0.00004 0.00301 -0.00027
O15 0.01928 -0.00153 -0.01590
O16 -0.00326 0.00002 0.00126
O17 -0.00102 -0.00029 -0.00250
O18 0.00043 -0.00037 0.00065
O19 -0.00132 0.00057 0.00092
O20 -0.00412 -0.01477 -0.01423
O21 0.00003 0.00046 0.00011
O22 0.02099 -0.01155 -0.08541
O23 -0.00677 0.00027 0.00308
O24 0.00384 -0.00057 -0.01086
Mo1 -0.00740 -0.00222 -0.00104
Mo2 0.00314 0.00293 0.01650
Mo3 0.11395 0.03028 -0.64472
Mo4 0.00077 0.00101 -0.00116
Mo5 -0.00440 0.00228 0.00447
Mo6 0.01675 0.03073 -0.01190
Mo7 -0.04011 0.02162 0.20623
Mo8 0.00343 -0.00049 -0.00252
Xe1 0.00022 -0.00007 -0.00003
Xe2 -0.00015 0.00009 0.00001
Xe3 -0.00086 -0.00009 -0.00031
Xe4 0.00170 -0.00008 0.00063
Xe5 0.00003 0.00011 -0.00002
Xe6 -0.00014 -0.00010 0.00004
Xe7 -0.00083 0.00009 -0.00029
Xe8 0.00035 -0.00024 0.00057

Mo3 moved by 0.00156 0.00000 -0.01492
O1 -0.00510 0.03797 -0.03582
O2 -0.00287 -0.00603 0.00027
O3 0.06065 0.00495 -0.06253
O4 -0.00421 0.00003 0.00092
O5 0.00275 -0.00100 -0.00083
O6 -0.00050 -0.00015 0.00233
O7 -0.00110 0.00227 -0.00105
O8 0.00955 -0.03083 -0.04040
O9 0.00091 -0.00042 -0.00052
O10 0.08960 0.06479 -0.47305
O11 0.00266 0.00027 0.00291
O12 -0.02450 -0.00028 -0.01719
O13 0.00484 -0.01037 0.01620
O14 -0.00091 -0.00298 -0.00151
O15 -0.01236 0.00148 0.01378
O16 -0.00366 -0.00004 0.00067
O17 0.00164 0.00018 -0.00004
O18 -0.00123 0.00049 0.00274
O19 -0.00315 0.00731 -0.00048
O20 0.00481 0.01409 0.01592
O21 0.00126 0.00037 -0.00057
O22 -0.02186 0.00988 0.08644
O23 0.00805 -0.00100 -0.00010
O24 -0.00483 0.00124 0.00777
Mo1 0.00850 -0.00111 0.00256
Mo2 -0.00346 0.00056 -0.01841
Mo3 -0.12931 -0.04004 0.69583
Mo4 0.00073 0.00065 -0.00143
Mo5 0.00560 0.00105 -0.00295
Mo6 -0.01825 -0.03305 0.00956
Mo7 0.03830 -0.01937 -0.20031
Mo8 -0.00226 -0.00118 -0.00009
Xe1 0.00002 -0.00012 -0.00003
Xe2 -0.00010 0.00010 0.00004
Xe3 -0.00080 -0.00007 -0.00026
Xe4 -0.00001 0.00022 -0.00004
Xe5 0.00025 0.00008 -0.00005
Xe6 -0.00011 -0.00009 0.00001
Xe7 -0.00083 0.00007 -0.00028
Xe8 0.00131 0.00008 0.00000

Mo3 moved by 0.01500 0.00000 -0.00001
O1 0.04530 -0.04432 0.00201
O2 -0.00357 -0.00688 0.00086
O3 0.71597 0.01173 0.02635
O4 -0.00836 0.00008 0.00022
O5 0.00411 -0.00094 0.00288
O6 -0.00768 -0.00195 0.02179
O7 -0.00172 0.00381 -0.00026
O8 0.04818 0.04829 0.01331
O9 0.00017 -0.00088 0.00483
O10 0.08322 0.01384 -0.08428
O11 0.01222 0.00062 0.00137
O12 -0.04356 -0.00170 0.00190
O13 0.00998 -0.01383 0.00429
O14 -0.00934 -0.02498 -0.00861
O15 0.01060 -0.00026 0.00126
O16 -0.01105 -0.00005 0.00076
O17 0.00357 0.00008 -0.00521
O18 -0.00245 0.00009 -0.00984
O19 -0.01144 0.02952 -0.00469
O20 0.00803 0.00997 0.00577
O21 0.00217 -0.00057 -0.00621
O22 0.01538 -0.00029 0.04240
O23 0.01622 -0.00118 0.00093
O24 0.01365 0.00082 0.00316
Mo1 0.08418 0.00089 0.00128
Mo2 -0.02346 0.00288 -0.00808
Mo3 -0.92631 -0.01782 0.02499
Mo4 0.00178 0.00106 -0.00115
Mo5 -0.00147 0.00059 -0.00311
Mo6 -0.01720 -0.00569 0.00850
Mo7 -0.01683 -0.00337 -0.03960
Mo8 0.00518 0.00065 0.00206
Xe1 0.00082 -0.00004 0.00083
Xe2 0.00007 0.00011 0.00000
Xe3 -0.00084 0.00000 -0.00021
Xe4 0.00185 -0.00020 0.00152
Xe5 0.00088 0.00002 -0.00068
Xe6 0.00001 -0.00009 0.00004
Xe7 -0.00074 0.00003 -0.00013
Xe8 0.00246 -0.00004 -0.00127

Mo3 moved by -0.01500 0.00000 0.00001
O1 -0.04529 0.04375 -0.00014
O2 -0.00085 -0.00096 -0.00040
O3 -0.77092 -0.01321 -0.02929
O4 0.00152 -0.00007 0.00172
O5 -0.00330 0.00104 -0.00648
O6 0.00681 0.00183 -0.01835
O7 0.00089 -0.00388 -0.00149
O8 -0.04455 -0.03992 -0.01374
O9 0.00118 0.00003 -0.00537
O10 -0.08649 -0.01303 0.08377
O11 -0.01124 0.00005 0.00173
O12 0.04457 0.00095 -0.00424
O13 -0.00552 0.00596 -0.00470
O14 0.00841 0.02471 0.00675
O15 -0.00409 0.00024 -0.00340
O16 0.00425 0.00003 0.00117
O17 -0.00287 -0.00007 0.00242
O18 0.00167 0.00002 0.01297
O19 0.00692 -0.02133 0.00507
O20 -0.00716 -0.01006 -0.00399
O21 -0.00079 0.00139 0.00562
O22 -0.01712 -0.00050 -0.04257
O23 -0.01442 0.00048 0.00205
O24 -0.01414 -0.00015 -0.00620
Mo1 -0.08149 -0.00421 0.00045
Mo2 0.02254 0.00048 0.00638
Mo3 0.98871 0.01782 -0.02100
Mo4 -0.00070 0.00060 -0.00145
Mo5 0.00210 0.00276 0.00466
Mo6 0.01494 0.00216 -0.01019
Mo7 0.01533 0.00517 0.04294
Mo8 -0.00439 -0.00229 -0.00465
Xe1 -0.00055 -0.00015 -0.00088
Xe2 -0.00033 0.00008 0.00005
Xe3 -0.00083 -0.00016 -0.00036
Xe4 -0.00017 0.00035 -0.00093
Xe5 -0.00062 0.00018 0.00064
Xe6 -0.00027 -0.00010 0.00001
Xe7 -0.00092 0.00014 -0.00045
Xe8 -0.00082 -0.00011 0.00186

Xe1 moved by 0.00000 0.01500 0.00000
O1 0.00047 0.00008 0.00092
O2 -0.00224 -0.00392 0.00022
O3 0.00345 0.00001 -0.00096
O4 -0.00348 -0.00002 0.00097
O5 0.00038 0.00004 -0.00167
O6 -0.00039 -0.00005 0.00168
O7 -0.00045 -0.00004 -0.00089
O8 0.00222 0.00389 -0.00024
O9 0.00064 -0.00042 -0.00026
O10 -0.00066 0.00045 0.00024
O11 0.00032 0.00034 0.00153
O12 -0.00035 -0.00033 -0.00153
O13 0.00228 -0.00387 -0.00026
O14 -0.00045 0.00005 -0.00089
O15 0.00344 -0.00003 -0.00098
O16 -0.00346 -0.00002 0.00097
O17 0.00038 -0.00006 -0.00168
O18 -0.00038 0.00005 0.00168
O19 -0.00224 0.00391 0.00022
O20 0.00042 -0.00006 0.00089
O21 0.00064 0.00041 -0.00027
O22 -0.00065 -0.00041 0.00027
O23 0.00033 -0.00033 0.00153
O24 -0.00035 0.00034 -0.00153
Mo1 0.00044 -0.00167 0.00076
Mo2 -0.00043 0.00174 -0.00076
Mo3 -0.00065 -0.00089 0.00133
Mo4 0.00071 0.00083 -0.00130
Mo5 0.00044 0.00168 0.00077
Mo6 -0.00042 -0.00162 -0.00077
Mo7 -0.00062 0.00079 0.00130
Mo8 0.00070 -0.00083 -0.00130
Xe1 -0.00179 -0.01386 0.00086
Xe2 0.00082 0.00412 -0.00100
Xe3 -0.00094 -0.00007 -0.00024
Xe4 0.00183 0.00617 0.00041
Xe5 0.00011 -0.00075 0.00003
Xe6 -0.00013 0.00450 -0.00009
Xe7 -0.00080 0.00010 -0.00026
Xe8 0.00086 -0.00022 0.00028

Xe1 moved by 0.00000 -0.01500 0.00000
O1 0.00042 0.00000 0.00086
O2 -0.00224 -0.00392 0.00022
O3 0.00350 -0.00002 -0.00099
O4 -0.00346 0.00003 0.00097
O5 0.00038 0.00007 -0.00168
O6 -0.00037 -0.00005 0.00167
O7 -0.00044 -0.00004 -0.00089
O8 0.00226 0.00395 -0.00020
O9 0.00064 -0.00041 -0.00027
O10 -0.00062 0.00038 0.00028
O11 0.00035 0.00033 0.00152
O12 -0.00032 -0.00034 -0.00153
O13 0.00220 -0.00397 -0.00019
O14 -0.00044 0.00004 -0.00089
O15 0.00350 0.00004 -0.00096
O16 -0.00348 0.00001 0.00098
O17 0.00038 -0.00004 -0.00167
O18 -0.00038 0.00005 0.00168
O19 -0.00224 0.00393 0.00022
O20 0.00047 -0.00002 0.00089
O21 0.00064 0.00042 -0.00026
O22 -0.00063 -0.00042 0.00025
O23 0.00034 -0.00033 0.00153
O24 -0.00032 0.00033 -0.00153
Mo1 0.00040 -0.00168 0.00077
Mo2 -0.00041 0.00161 -0.00077
Mo3 -0.00076 -0.00078 0.00127
Mo4 0.00069 0.00084 -0.00130
Mo5 0.00040 0.00167 0.00077
Mo6 -0.00042 -0.00173 -0.00076
Mo7 -0.00078 0.00088 0.00131
Mo8 0.00071 -0.00084 -0.00130
Xe1 0.00204 0.01370 -0.00091
Xe2 -0.00117 -0.00398 0.00116
Xe3 -0.00071 -0.00009 -0.00034
Xe4 0.00003 -0.00598 0.00019
Xe5 0.00014 0.00093 -0.00008
Xe6 -0.00021 -0.00469 0.00000
Xe7 -0.00085 0.00006 -0.00031
Xe8 0.00079 0.00006 0.00029

Xe1 moved by -0.00156 0.00000 0.01492
O1 0.00039 0.00018 0.00086
O2 -0.00224 -0.00391 0.00023
O3 0.00363 0.00003 -0.00020
O4 -0.00346 0.00001 0.00099
O5 0.00038 0.00004 -0.00162
O6 -0.00039 -0.00005 0.00169
O7 -0.00044 -0.00004 -0.00088
O8 0.00220 0.00380 -0.00027
O9 0.00064 -0.00042 -0.00026
O10 -0.00069 0.00042 0.00039
O11 0.00039 0.00034 0.00152
O12 -0.00040 -0.00033 -0.00153
O13 0.00229 -0.00406 -0.00018
O14 -0.00045 0.00004 -0.00089
O15 0.00312 -0.00007 -0.00034
O16 -0.00347 0.00000 0.00096
O17 0.00039 -0.00006 -0.00174
O18 -0.00037 0.00005 0.00167
O19 -0.00224 0.00391 0.00022
O20 0.00050 0.00011 0.00092
O21 0.00064 0.00041 -0.00028
O22 -0.00059 -0.00043 0.00005
O23 0.00030 -0.00033 0.00153
O24 -0.00032 0.00033 -0.00152
Mo1 0.00045 -0.00167 0.00075
Mo2 -0.00053 0.00167 -0.00080
Mo3 0.00008 -0.00085 0.00137
Mo4 0.00066 0.00083 -0.00132
Mo5 0.00039 0.00168 0.00077
Mo6 -0.00036 -0.00167 -0.00074
Mo7 -0.00143 0.00087 0.00126
Mo8 0.00070 -0.00084 -0.00129
Xe1 0.00237 0.00098 -0.02111
Xe2 -0.00142 -0.00109 0.00134
Xe3 -0.00180 -0.00004 0.00009
Xe4 0.00096 0.00012 -0.00016
Xe5 -0.00160 0.00006 0.01660
Xe6 0.00090 -0.00004 0.00154
Xe7 -0.00004 0.00010 0.00025
Xe8 0.00087 -0.00008 0.00011

Xe1 moved by 0.00156 0.00000 -0.01492
O1 0.00049 -0.00010 0.00092
O2 -0.00224 -0.00393 0.00021
O3 0.00334 -0.00004 -0.00172
O4 -0.00349 0.00000 0.00095
O5 0.00038 0.00006 -0.00174
O6 -0.00038 -0.00005 0.00167
O7 -0.00045 -0.00004 -0.00090
O8 0.00228 0.00404 -0.00018
O9 0.00064 -0.00041 -0.00027
O10 -0.00059 0.00041 0.00014
O11 0.00027 0.00033 0.00153
O12 -0.00027 -0.00033 -0.00152
O13 0.00219 -0.00378 -0.00026
O14 -0.00044 0.00004 -0.00089
O15 0.00386 0.00009 -0.00162
O16 -0.00348 -0.00001 0.00099
O17 0.00037 -0.00004 -0.00161
O18 -0.00039 0.00005 0.00169
O19 -0.00224 0.00393 0.00022
O20 0.00039 -0.00019 0.00086
O21 0.00064 0.00042 -0.00025
O22 -0.00069 -0.00041 0.00048
O23 0.00036 -0.00034 0.00152
O24 -0.00035 0.00034 -0.00153
Mo1 0.00040 -0.00168 0.00078
Mo2 -0.00031 0.00167 -0.00073
Mo3 -0.00148 -0.00082 0.00123
Mo4 0.00075 0.00084 -0.00129
Mo5 0.00046 0.00167 0.00076
Mo6 -0.00048 -0.00168 -0.00080
Mo7 0.00003 0.00080 0.00135
Mo8 0.00071 -0.00083 -0.00131
Xe1 -0.00206 -0.00118 0.02106
Xe2 0.00114 0.00126 -0.00127
Xe3 0.00013 -0.00012 -0.00066
Xe4 0.00068 0.00004 0.00072
Xe5 0.00185 0.00017 -0.01665
Xe6 -0.00118 -0.00015 -0.00151
Xe7 -0.00163 0.00006 -0.00083
Xe8 0.00079 -0.00008 0.00046

Xe1 moved by 0.01500 0.00000 -0.00001
O1 0.00041 0.00017 0.00088
O2 -0.00228 -0.00395 0.00021
O3 0.00420 0.00005 0.00030
O4 -0.00364 0.00000 0.00097
O5 0.00039 0.00005 -0.00169
O6 -0.00036 -0.00005 0.00170
O7 -0.00049 -0.00001 -0.00090
O8 0.00220 0.00382 -0.00025
O9 0.00061 -0.00042 -0.00021
O10 -0.00080 0.00043 0.00006
O11 0.00024 0.00033 0.00151
O12 -0.00043 -0.00033 -0.00152
O13 0.00221 -0.00376 -0.00027
O14 -0.00044 -0.00003 -0.00091
O15 0.00464 0.00015 -0.00219
O16 -0.00357 0.00000 0.00098
O17 0.00037 -0.00005 -0.00168
O18 -0.00037 0.00005 0.00162
O19 -0.00224 0.00400 0.00021
O20 0.00039 -0.00019 0.00085
O21 0.00062 0.00041 -0.00028
O22 -0.00071 -0.00042 0.00036
O23 0.00026 -0.00033 0.00153
O24 -0.00031 0.00034 -0.00151
Mo1 0.00040 -0.00168 0.00079
Mo2 -0.00037 0.00169 -0.00067
Mo3 -0.00001 -0.00089 0.00148
Mo4 0.00090 0.00084 -0.00131
Mo5 0.00050 0.00168 0.00081
Mo6 -0.00036 -0.00167 -0.00079
Mo7 0.00006 0.00075 0.00127
Mo8 0.00085 -0.00083 -0.00130
Xe1 -0.00961 -0.00202 0.00120
Xe2 0.00083 0.00108 -0.00115
Xe3 0.00111 -0.00017 -0.00107
Xe4 0.00356 0.00096 0.00071
Xe5 -0.00049 0.00011 -0.00184
Xe6 0.00040 -0.00014 0.00112
Xe7 0.00057 0.00010 0.00067
Xe8 0.00077 -0.00005 0.00031

Xe1 moved by -0.01500 0.00000 0.00001
O1 0.00048 -0.00008 0.00090
O2 -0.00220 -0.00388 0.00023
O3 0.00279 -0.00006 -0.00219
O4 -0.00330 0.00001 0.00098
O5 0.00037 0.00005 -0.00167
O6 -0.00040 -0.00005 0.00166
O7 -0.00040 -0.00008 -0.00088
O8 0.00228 0.00402 -0.00020
O9 0.00067 -0.00041 -0.00032
O10 -0.00049 0.00040 0.00046
O11 0.00042 0.00034 0.00154
O12 -0.00024 -0.00033 -0.00153
O13 0.00227 -0.00408 -0.00017
O14 -0.00045 0.00012 -0.00087
O15 0.00239 -0.00013 0.00017
O16 -0.00337 -0.00001 0.00097
O17 0.00039 -0.00005 -0.00167
O18 -0.00039 0.00006 0.00173
O19 -0.00224 0.00384 0.00024
O20 0.00049 0.00011 0.00093
O21 0.00066 0.00042 -0.00024
O22 -0.00057 -0.00041 0.00016
O23 0.00040 -0.00033 0.00152
O24 -0.00036 0.00032 -0.00154
Mo1 0.00046 -0.00167 0.00074
Mo2 -0.00047 0.00166 -0.00086
Mo3 -0.00138 -0.00079 0.00114
Mo4 0.00050 0.00083 -0.00130
Mo5 0.00034 0.00167 0.00072
Mo6 -0.00048 -0.00168 -0.00074
Mo7 -0.00144 0.00092 0.00133
Mo8 0.00056 -0.00083 -0.00130
Xe1 0.00983 0.00181 -0.00126
Xe2 -0.00108 -0.00091 0.00122
Xe3 -0.00288 0.00001 0.00054
Xe4 -0.00185 -0.00077 -0.00013
Xe5 0.00074 0.00008 0.00179
Xe6 -0.00064 -0.00005 -0.00108
Xe7 -0.00230 0.00006 -0.00129
Xe8 0.00089 -0.00011 0.00026

Xe3 moved by 0.00000 0.01500 0.00000
O1 0.00043 0.00003 0.00089
O2 -0.00241 -0.00361 0.00002
O3 0.00345 0.00000 -0.00097
O4 -0.00361 0.00029 0.00066
O5 0.00038 0.00005 -0.00168
O6 -0.00074 -0.00016 0.00174
O7 0.00010 0.00051 -0.00046
O8 0.00223 0.00392 -0.00022
O9 0.00050 -0.00047 -0.00035
O10 -0.00065 0.00042 0.00027
O11 0.00034 0.00035 0.00153
O12 -0.00043 -0.00033 -0.00149
O13 0.00223 -0.00392 -0.00022
O14 -0.00076 0.00070 -0.00056
O15 0.00345 0.00000 -0.00097
O16 -0.00360 -0.00009 0.00119
O17 0.00038 -0.00005 -0.00168
O18 -0.00039 0.00003 0.00167
O19 -0.00114 0.00491 -0.00045
O20 0.00043 -0.00004 0.00089
O21 0.00062 0.00033 -0.00028
O22 -0.00065 -0.00042 0.00027
O23 0.00034 -0.00025 0.00152
O24 -0.00037 0.00034 -0.00153
Mo1 0.00068 -0.00198 0.00050
Mo2 -0.00039 0.00168 -0.00077
Mo3 -0.00063 -0.00083 0.00130
Mo4 0.00041 0.00178 -0.00150
Mo5 0.00058 0.00148 0.00094
Mo6 -0.00041 -0.00166 -0.00077
Mo7 -0.00065 0.00084 0.00130
Mo8 0.00065 -0.00083 -0.00114
Xe1 0.00003 -0.00009 0.00001
Xe2 0.00084 0.00618 0.00017
Xe3 -0.00202 -0.00808 -0.00010
Xe4 0.00083 0.00008 0.00029
Xe5 0.00010 0.00012 -0.00005
Xe6 -0.00016 -0.00024 0.00002
Xe7 -0.00081 -0.00089 -0.00028
Xe8 0.00083 -0.00008 0.00029

Xe3 moved by 0.00000 -0.01500 0.00000
O1 0.00045 0.00005 0.00089
O2 -0.00207 -0.00423 0.00042
O3 0.00350 -0.00001 -0.00098
O4 -0.00334 -0.00026 0.00127
O5 0.00038 0.00005 -0.00168
O6 0.00001 0.00005 0.00162
O7 -0.00100 -0.00061 -0.00133
O8 0.00225 0.00392 -0.00022
O9 0.00077 -0.00035 -0.00018
O10 -0.00063 0.00042 0.00026
O11 0.00033 0.00031 0.00152
O12 -0.00024 -0.00034 -0.00156
O13 0.00225 -0.00392 -0.00022
O14 -0.00012 -0.00062 -0.00122
O15 0.00350 0.00001 -0.00097
O16 -0.00335 0.00010 0.00077
O17 0.00039 -0.00005 -0.00168
O18 -0.00037 0.00007 0.00168
O19 -0.00335 0.00293 0.00090
O20 0.00045 -0.00004 0.00089
O21 0.00066 0.00050 -0.00025
O22 -0.00063 -0.00042 0.00025
O23 0.00033 -0.00041 0.00153
O24 -0.00030 0.00032 -0.00152
Mo1 0.00016 -0.00137 0.00104
Mo2 -0.00045 0.00167 -0.00077
Mo3 -0.00078 -0.00084 0.00131
Mo4 0.00096 -0.00009 -0.00114
Mo5 0.00027 0.00187 0.00059
Mo6 -0.00044 -0.00169 -0.00076
Mo7 -0.00076 0.00083 0.00131
Mo8 0.00072 -0.00083 -0.00144
Xe1 0.00021 -0.00010 -0.00006
Xe2 -0.00089 -0.00596 -0.00009
Xe3 0.00028 0.00781 -0.00048
Xe4 0.00083 0.00008 0.00028
Xe5 0.00015 0.00007 0.00000
Xe6 -0.00009 0.00005 0.00003
Xe7 -0.00084 0.00107 -0.00029
Xe8 0.00083 -0.00008 0.00028

Xe3 moved by -0.00156 0.00000 0.01492
O1 0.00041 0.00010 0.00087
O2 -0.00205 -0.00405 0.00054
O3 0.00342 0.00000 -0.00096
O4 -0.00384 -0.00037 0.00108
O5 0.00037 0.00005 -0.00168
O6 -0.00058 -0.00006 0.00152
O7 0.00007 0.00052 -0.00042
O8 0.00221 0.00386 -0.00023
O9 0.00057 -0.00044 0.00002
O10 -0.00066 0.00042 0.00028
O11 0.00026 0.00035 0.00152
O12 -0.00019 -0.00032 -0.00153
O13 0.00221 -0.00390 -0.00023
O14 -0.00122 0.00112 -0.00020
O15 0.00341 0.00001 -0.00097
O16 -0.00249 0.00019 0.00092
O17 0.00036 -0.00005 -0.00166
O18 -0.00036 0.00004 0.00159
O19 -0.00346 0.00230 0.00093
O20 0.00041 -0.00006 0.00088
O21 0.00074 0.00042 -0.00040
O22 -0.00066 -0.00042 0.00027
O23 0.00018 -0.00034 0.00152
O24 -0.00045 0.00033 -0.00155
Mo1 0.00061 -0.00155 0.00046
Mo2 -0.00033 0.00168 -0.00076
Mo3 -0.00063 -0.00084 0.00129
Mo4 0.00181 0.00056 -0.00094
Mo5 0.00108 0.00165 0.00115
Mo6 -0.00026 -0.00168 -0.00076
Mo7 -0.00055 0.00084 0.00132
Mo8 -0.00103 -0.00071 -0.00114
Xe1 -0.00087 -0.00003 0.00034
Xe2 0.00000 0.00010 -0.00042
Xe3 0.00157 0.00026 -0.01992
Xe4 0.00084 0.00008 0.00028
Xe5 0.00097 0.00007 0.00052
Xe6 -0.00009 -0.00009 -0.00015
Xe7 -0.00258 0.00005 0.01636
Xe8 0.00082 -0.00008 0.00028

Xe3 moved by 0.00156 0.00000 -0.01492
O1 0.00047 -0.00002 0.00091
O2 -0.00244 -0.00378 -0.00012
O3 0.00353 -0.00001 -0.00098
O4 -0.00311 0.00038 0.00086
O5 0.00039 0.00005 -0.00168
O6 -0.00016 -0.00004 0.00183
O7 -0.00097 -0.00062 -0.00137
O8 0.00227 0.00398 -0.00021
O9 0.00071 -0.00039 -0.00055
O10 -0.00062 0.00042 0.00025
O11 0.00041 0.00032 0.00153
O12 -0.00047 -0.00035 -0.00152
O13 0.00227 -0.00394 -0.00021
O14 0.00031 -0.00102 -0.00156
O15 0.00354 0.00000 -0.00098
O16 -0.00445 -0.00020 0.00103
O17 0.00040 -0.00005 -0.00169
O18 -0.00040 0.00006 0.00177
O19 -0.00104 0.00552 -0.00048
O20 0.00047 -0.00002 0.00090
O21 0.00054 0.00041 -0.00012
O22 -0.00062 -0.00042 0.00026
O23 0.00049 -0.00032 0.00153
O24 -0.00022 0.00034 -0.00150
Mo1 0.00024 -0.00180 0.00107
Mo2 -0.00051 0.00167 -0.00077
Mo3 -0.00078 -0.00083 0.00132
Mo4 -0.00042 0.00111 -0.00167
Mo5 -0.00025 0.00171 0.00038
Mo6 -0.00059 -0.00167 -0.00077
Mo7 -0.00085 0.00083 0.00129
Mo8 0.00241 -0.00096 -0.00145
Xe1 0.00115 -0.00016 -0.00040
Xe2 -0.00027 0.00008 0.00046
Xe3 -0.00314 -0.00036 0.01936
Xe4 0.00082 0.00008 0.00029
Xe5 -0.00069 0.00012 -0.00057
Xe6 -0.00016 -0.00010 0.00020
Xe7 0.00092 0.00005 -0.01693
Xe8 0.00084 -0.00008 0.00029

Xe3 moved by 0.01500 0.00000 -0.00001
O1 0.00045 -0.00001 0.00091
O2 -0.00205 -0.00410 0.00042
O3 0.00343 -0.00001 -0.00097
O4 -0.00358 -0.00012 0.00088
O5 0.00036 0.00004 -0.00162
O6 0.00390 -0.00010 0.00210
O7 0.00023 0.00071 -0.00036
O8 0.00225 0.00397 -0.00021
O9 0.00064 -0.00055 -0.00022
O10 -0.00066 0.00041 0.00032
O11 0.00016 0.00035 0.00150
O12 -0.00045 -0.00029 -0.00184
O13 0.00221 -0.00392 -0.00023
O14 0.00081 -0.00148 -0.00178
O15 0.00348 0.00001 -0.00097
O16 -0.00414 -0.00010 0.00124
O17 0.00038 -0.00006 -0.00174
O18 -0.00042 0.00003 0.00149
O19 -0.00010 0.00653 -0.00096
O20 0.00042 -0.00004 0.00088
O21 0.00056 0.00039 -0.00052
O22 -0.00063 -0.00042 0.00021
O23 0.00052 -0.00031 0.00156
O24 -0.00052 0.00035 -0.00147
Mo1 0.00097 -0.00206 0.00153
Mo2 -0.00031 0.00169 -0.00078
Mo3 -0.00071 -0.00082 0.00128
Mo4 0.00170 0.00053 -0.00035
Mo5 0.00158 0.00160 0.00137
Mo6 -0.00054 -0.00167 -0.00077
Mo7 -0.00061 0.00084 0.00131
Mo8 0.00233 -0.00095 -0.00160
Xe1 0.00218 -0.00021 -0.00081
Xe2 0.00261 0.00101 0.00046
Xe3 -0.01792 -0.00122 0.00030
Xe4 0.00080 0.00008 0.00029
Xe5 0.00159 0.00007 0.00095
Xe6 -0.00018 -0.00013 0.00006
Xe7 -0.00155 0.00007 -0.00213
Xe8 0.00080 -0.00008 0.00027

Xe3 moved by -0.01500 0.00000 0.00001
O1 0.00043 0.00009 0.00087
O2 -0.00244 -0.00373 0.00001
O3 0.00352 0.00000 -0.00098
O4 -0.00337 0.00013 0.00107
O5 0.00040 0.00006 -0.00173
O6 -0.00487 0.00001 0.00123
O7 -0.00114 -0.00082 -0.00145
O8 0.00223 0.00387 -0.00023
O9 0.00063 -0.00027 -0.00031
O10 -0.00062 0.00042 0.00021
O11 0.00051 0.00032 0.00155
O12 -0.00022 -0.00038 -0.00120
O13 0.00227 -0.00392 -0.00022
O14 -0.00175 0.00162 0.00004
O15 0.00348 0.00000 -0.00098
O16 -0.00279 0.00008 0.00070
O17 0.00038 -0.00005 -0.00162
O18 -0.00034 0.00008 0.00187
O19 -0.00447 0.00121 0.00145
O20 0.00047 -0.00004 0.00090
O21 0.00072 0.00044 0.00000
O22 -0.00064 -0.00041 0.00031
O23 0.00014 -0.00036 0.00149
O24 -0.00014 0.00032 -0.00158
Mo1 -0.00020 -0.00128 0.00000
Mo2 -0.00054 0.00166 -0.00076
Mo3 -0.00070 -0.00085 0.00133
Mo4 -0.00031 0.00115 -0.00228
Mo5 -0.00078 0.00175 0.00013
Mo6 -0.00030 -0.00168 -0.00076
Mo7 -0.00080 0.00083 0.00129
Mo8 -0.00096 -0.00071 -0.00098
Xe1 -0.00181 0.00001 0.00072
Xe2 -0.00281 -0.00079 -0.00039
Xe3 0.01658 0.00107 -0.00088
Xe4 0.00086 0.00008 0.00028
Xe5 -0.00127 0.00012 -0.00095
Xe6 -0.00007 -0.00006 -0.00001
Xe7 -0.00011 0.00010 0.00156
Xe8 0.00086 -0.00008 0.00030
```

### The stretched cell

Its vectors, as rows in Å, are:

```
 0.0000   6.8316   0.0000
-0.8137   0.0000   7.8742
16.5395   0.0000   0.0199
```

It returned this stress in GPa, positive in tension:

```
 0.1454   0.0000  -0.0017
 0.0000   0.1532   0.0000
-0.0017   0.0000   0.1505
```

So its pressure is -0.1460 GPa from the relaxed cell's -0.0037, at a volume +1.20% from it. The largest force left on an atom is 4.6 meV/Å. Its displaced cells returned these forces in eV/Å, with the shifts in Å:

```
at rest
O1 0.00044 -0.00008 0.00079
O2 -0.00225 -0.00406 0.00013
O3 0.00315 -0.00004 -0.00087
O4 -0.00315 0.00004 0.00087
O5 0.00036 -0.00009 -0.00166
O6 -0.00036 0.00009 0.00166
O7 -0.00044 0.00008 -0.00079
O8 0.00225 0.00406 -0.00013
O9 0.00049 -0.00050 -0.00036
O10 -0.00049 0.00050 0.00036
O11 0.00032 0.00039 0.00123
O12 -0.00032 -0.00039 -0.00123
O13 0.00225 -0.00406 -0.00013
O14 -0.00044 -0.00008 -0.00079
O15 0.00315 0.00004 -0.00087
O16 -0.00315 -0.00004 0.00087
O17 0.00036 0.00009 -0.00166
O18 -0.00036 -0.00009 0.00166
O19 -0.00225 0.00406 0.00013
O20 0.00044 0.00008 0.00079
O21 0.00049 0.00050 -0.00036
O22 -0.00049 -0.00050 0.00036
O23 0.00032 -0.00039 0.00123
O24 -0.00032 0.00039 -0.00123
Mo1 0.00053 -0.00171 0.00048
Mo2 -0.00053 0.00171 -0.00048
Mo3 -0.00107 -0.00080 0.00079
Mo4 0.00107 0.00080 -0.00079
Mo5 0.00053 0.00171 0.00048
Mo6 -0.00053 -0.00171 -0.00048
Mo7 -0.00107 0.00080 0.00079
Mo8 0.00107 -0.00080 -0.00079
Xe1 0.00010 -0.00009 -0.00003
Xe2 -0.00010 0.00009 0.00003
Xe3 -0.00069 -0.00008 -0.00027
Xe4 0.00069 0.00008 0.00027
Xe5 0.00010 0.00009 -0.00003
Xe6 -0.00010 -0.00009 0.00003
Xe7 -0.00069 0.00008 -0.00027
Xe8 0.00069 -0.00008 0.00027

O1 moved by 0.00000 0.01500 0.00000
O1 0.13155 -0.41375 0.10102
O2 -0.00183 -0.00111 0.00023
O3 -0.03168 0.01863 0.00344
O4 -0.00488 -0.00004 0.00082
O5 -0.00851 0.01751 0.03124
O6 0.00042 0.00050 -0.00062
O7 -0.00002 -0.00307 -0.00042
O8 0.06048 0.14996 0.04137
O9 -0.00219 -0.00041 0.00347
O10 0.01050 0.03045 -0.05126
O11 0.00041 -0.00004 -0.00288
O12 0.03663 0.01477 0.00434
O13 0.01075 -0.02718 -0.00282
O14 -0.00060 0.01015 0.00125
O15 0.00438 -0.00016 -0.00351
O16 -0.00762 0.00020 0.00216
O17 0.00784 0.00071 -0.05153
O18 0.00024 -0.00066 0.00071
O19 -0.00281 -0.00811 0.00136
O20 0.00994 0.02328 -0.00026
O21 -0.00209 0.00054 -0.00061
O22 -0.00136 0.01319 0.02851
O23 -0.05959 -0.00955 0.01050
O24 0.00648 0.00014 -0.00263
Mo1 -0.01785 -0.00037 -0.00083
Mo2 -0.01888 0.00211 0.00375
Mo3 -0.04647 0.03645 -0.04258
Mo4 0.00479 0.00115 -0.00269
Mo5 -0.00416 0.00242 0.00284
Mo6 -0.09100 0.14185 -0.08702
Mo7 -0.01117 0.00107 0.01418
Mo8 0.02583 -0.00172 -0.00130
Xe1 0.00021 -0.00006 0.00011
Xe2 -0.00007 0.00009 0.00002
Xe3 -0.00074 -0.00010 -0.00022
Xe4 0.00133 0.00056 0.00080
Xe5 0.00024 0.00007 -0.00015
Xe6 -0.00004 -0.00009 0.00003
Xe7 -0.00068 0.00008 -0.00024
Xe8 0.00220 0.00053 -0.00059

O1 moved by 0.00000 -0.01500 0.00000
O1 -0.13683 0.41324 -0.10570
O2 -0.00267 -0.00700 0.00003
O3 0.03615 -0.01862 -0.00502
O4 -0.00142 0.00012 0.00093
O5 0.00931 -0.01771 -0.03435
O6 -0.00116 -0.00033 0.00395
O7 -0.00086 0.00322 -0.00115
O8 -0.05551 -0.14063 -0.04103
O9 0.00319 -0.00060 -0.00422
O10 -0.01096 -0.02893 0.04966
O11 0.00017 0.00083 0.00537
O12 -0.03712 -0.01568 -0.00673
O13 -0.00620 0.01885 0.00255
O14 -0.00029 -0.01037 -0.00285
O15 0.00192 0.00020 0.00169
O16 0.00137 -0.00027 -0.00043
O17 -0.00756 0.00022 0.04916
O18 -0.00096 0.00048 0.00257
O19 -0.00173 0.01633 -0.00114
O20 -0.00898 -0.02289 0.00182
O21 0.00309 0.00047 -0.00010
O22 0.00046 -0.01431 -0.02774
O23 0.06162 0.00922 -0.00838
O24 -0.00701 0.00064 0.00015
Mo1 0.01922 -0.00301 0.00184
Mo2 0.01786 0.00133 -0.00542
Mo3 0.04139 -0.02270 0.04326
Mo4 -0.00264 0.00044 0.00110
Mo5 0.00518 0.00102 -0.00186
Mo6 0.09844 -0.16327 0.09376
Mo7 0.00883 0.00070 -0.01166
Mo8 -0.02391 0.00010 -0.00029
Xe1 -0.00001 -0.00012 -0.00016
Xe2 -0.00013 0.00009 0.00003
Xe3 -0.00064 -0.00007 -0.00032
Xe4 0.00006 -0.00039 -0.00025
Xe5 -0.00004 0.00011 0.00009
Xe6 -0.00016 -0.00009 0.00002
Xe7 -0.00069 0.00009 -0.00029
Xe8 -0.00078 -0.00068 0.00110

O1 moved by -0.00154 0.00000 0.01492
O1 -0.04243 0.09007 -0.12518
O2 -0.00241 -0.00439 0.00015
O3 0.00796 -0.00284 -0.00508
O4 -0.00302 0.00003 0.00099
O5 -0.00832 0.01404 0.01647
O6 -0.00044 -0.00004 0.00131
O7 -0.00065 0.00041 -0.00081
O8 -0.01579 -0.03180 -0.01266
O9 0.00094 -0.00048 -0.00153
O10 0.00192 -0.02140 0.00886
O11 -0.00244 0.00002 0.00284
O12 -0.00288 -0.00065 -0.00482
O13 0.00305 -0.00686 0.00212
O14 -0.00023 -0.00215 -0.00108
O15 0.00173 0.00031 -0.00002
O16 -0.00178 -0.00019 0.00048
O17 0.00793 -0.02035 0.02337
O18 -0.00047 0.00016 0.00245
O19 -0.00120 0.00621 -0.00002
O20 0.00097 0.00207 0.00344
O21 0.00087 0.00047 0.00016
O22 -0.00435 0.01139 0.01735
O23 0.01807 0.00471 -0.00379
O24 -0.00193 0.00043 -0.00060
Mo1 0.00308 -0.00158 0.00157
Mo2 0.00288 0.00406 -0.01956
Mo3 -0.00392 0.03269 0.03614
Mo4 0.00182 0.00067 -0.00064
Mo5 0.00173 0.00159 -0.00060
Mo6 0.04250 -0.07621 0.07184
Mo7 0.00299 -0.00043 -0.01322
Mo8 -0.00554 0.00007 -0.00087
Xe1 0.00009 -0.00007 -0.00005
Xe2 -0.00011 0.00009 0.00003
Xe3 -0.00067 -0.00008 -0.00028
Xe4 0.00106 0.00038 0.00065
Xe5 0.00006 0.00009 0.00000
Xe6 -0.00011 -0.00009 0.00002
Xe7 -0.00069 0.00008 -0.00028
Xe8 -0.00027 -0.00042 0.00085

O1 moved by 0.00154 0.00000 -0.01492
O1 0.04230 -0.08775 0.12725
O2 -0.00208 -0.00374 0.00010
O3 -0.00161 0.00270 0.00336
O4 -0.00327 0.00004 0.00076
O5 0.00913 -0.01449 -0.01985
O6 -0.00028 0.00022 0.00203
O7 -0.00022 -0.00023 -0.00077
O8 0.02023 0.03972 0.01240
O9 0.00005 -0.00052 0.00081
O10 -0.00300 0.02279 -0.00810
O11 0.00310 0.00078 -0.00036
O12 0.00210 -0.00023 0.00234
O13 0.00144 -0.00121 -0.00235
O14 -0.00065 0.00196 -0.00051
O15 0.00455 -0.00023 -0.00173
O16 -0.00451 0.00011 0.00126
O17 -0.00687 0.01977 -0.02612
O18 -0.00025 -0.00034 0.00085
O19 -0.00331 0.00194 0.00026
O20 -0.00012 -0.00194 -0.00186
O21 0.00012 0.00053 -0.00089
O22 0.00333 -0.01210 -0.01644
O23 -0.01736 -0.00547 0.00623
O24 0.00132 0.00035 -0.00185
Mo1 -0.00196 -0.00185 -0.00061
Mo2 -0.00387 -0.00067 0.01848
Mo3 0.00212 -0.03556 -0.03478
Mo4 0.00028 0.00093 -0.00094
Mo5 -0.00069 0.00184 0.00156
Mo6 -0.04319 0.07229 -0.07378
Mo7 -0.00513 0.00201 0.01486
Mo8 0.00768 -0.00166 -0.00069
Xe1 0.00010 -0.00011 0.00000
Xe2 -0.00009 0.00009 0.00002
Xe3 -0.00070 -0.00009 -0.00026
Xe4 0.00031 -0.00022 -0.00012
Xe5 0.00013 0.00010 -0.00005
Xe6 -0.00008 -0.00009 0.00003
Xe7 -0.00068 0.00008 -0.00026
Xe8 0.00163 0.00024 -0.00031

O1 moved by 0.01500 0.00000 0.00002
O1 -0.12269 0.13582 -0.05532
O2 -0.00222 -0.00456 0.00004
O3 0.00938 -0.02464 -0.00014
O4 -0.00189 0.00005 0.00103
O5 -0.00030 -0.00944 -0.01495
O6 0.00006 0.00029 -0.00019
O7 -0.00040 0.00051 -0.00100
O8 -0.02992 -0.05630 -0.02012
O9 0.00133 -0.00048 -0.00234
O10 -0.00931 -0.00574 0.01501
O11 -0.00203 0.00024 0.00249
O12 0.00995 0.01359 0.00061
O13 -0.00226 0.00433 0.00087
O14 0.00117 0.00006 -0.00042
O15 0.00099 -0.00012 0.00010
O16 -0.00051 -0.00016 0.00055
O17 -0.00872 0.00031 0.01844
O18 -0.00039 0.00019 0.00369
O19 0.00047 0.00284 0.00122
O20 -0.00414 -0.00940 0.00087
O21 0.00107 0.00062 0.00074
O22 -0.00328 -0.00627 -0.00879
O23 0.01444 -0.00881 0.00317
O24 -0.00464 0.00053 -0.00120
Mo1 -0.00652 -0.00191 0.00011
Mo2 0.01012 0.00189 -0.00191
Mo3 0.04419 0.04117 0.01072
Mo4 -0.00009 0.00074 -0.00029
Mo5 0.00250 0.00142 -0.00007
Mo6 0.10322 -0.07972 0.05118
Mo7 0.00651 0.00220 -0.00272
Mo8 -0.00768 0.00003 -0.00121
Xe1 0.00007 -0.00007 -0.00007
Xe2 -0.00014 0.00009 0.00003
Xe3 -0.00067 -0.00009 -0.00029
Xe4 0.00122 0.00051 0.00072
Xe5 0.00006 0.00011 0.00002
Xe6 -0.00010 -0.00009 0.00002
Xe7 -0.00071 0.00009 -0.00030
Xe8 0.00185 0.00020 -0.00028

O1 moved by -0.01500 0.00000 -0.00002
O1 0.12375 -0.13247 0.05565
O2 -0.00228 -0.00357 0.00021
O3 -0.00319 0.02515 -0.00167
O4 -0.00441 0.00003 0.00072
O5 0.00091 0.00925 0.01168
O6 -0.00078 -0.00012 0.00352
O7 -0.00048 -0.00033 -0.00058
O8 0.03414 0.06387 0.01973
O9 -0.00034 -0.00053 0.00162
O10 0.00842 0.00663 -0.01434
O11 0.00263 0.00054 -0.00003
O12 -0.01054 -0.01416 -0.00301
O13 0.00675 -0.01244 -0.00112
O14 -0.00203 -0.00025 -0.00117
O15 0.00531 0.00020 -0.00184
O16 -0.00578 0.00009 0.00120
O17 0.00923 0.00001 -0.02156
O18 -0.00033 -0.00037 -0.00037
O19 -0.00497 0.00531 -0.00097
O20 0.00500 0.00953 0.00072
O21 -0.00008 0.00039 -0.00145
O22 0.00236 0.00518 0.00935
O23 -0.01371 0.00760 -0.00053
O24 0.00400 0.00025 -0.00126
Mo1 0.00765 -0.00150 0.00085
Mo2 -0.01114 0.00156 0.00080
Mo3 -0.04652 -0.04337 -0.00895
Mo4 0.00223 0.00085 -0.00129
Mo5 -0.00143 0.00200 0.00102
Mo6 -0.10384 0.07367 -0.05111
Mo7 -0.00865 -0.00059 0.00437
Mo8 0.00975 -0.00164 -0.00036
Xe1 0.00013 -0.00011 0.00002
Xe2 -0.00006 0.00009 0.00002
Xe3 -0.00070 -0.00008 -0.00024
Xe4 0.00014 -0.00036 -0.00020
Xe5 0.00014 0.00007 -0.00007
Xe6 -0.00009 -0.00009 0.00003
Xe7 -0.00067 0.00008 -0.00024
Xe8 -0.00051 -0.00038 0.00084

O2 moved by 0.00000 0.01500 0.00000
O1 -0.00006 0.00287 0.00041
O2 -0.14256 -0.42765 -0.08288
O3 0.00475 0.00001 -0.00077
O4 0.03009 0.01969 0.00256
O5 -0.00044 -0.00041 0.00025
O6 0.00676 0.00882 -0.02748
O7 -0.06059 0.14575 -0.04303
O8 0.00176 0.00116 -0.00025
O9 -0.01296 0.01060 0.04937
O10 0.00212 0.00057 -0.00365
O11 -0.03584 0.01463 0.00048
O12 -0.00155 -0.00168 0.00228
O13 0.00235 0.00602 -0.00152
O14 -0.00884 -0.02319 0.00120
O15 0.00777 -0.00031 -0.00224
O16 -0.00424 0.00017 0.00353
O17 -0.00022 0.00071 -0.00035
O18 -0.00162 0.02193 0.05499
O19 -0.01151 0.02796 0.00201
O20 0.00168 -0.01208 -0.00121
O21 0.00274 0.02137 -0.03300
O22 0.00204 -0.00072 0.00080
O23 -0.00693 0.00006 0.00244
O24 0.06072 -0.01495 -0.00817
Mo1 0.01786 0.00016 -0.00987
Mo2 0.01712 0.00512 0.00170
Mo3 -0.00398 -0.00113 0.00259
Mo4 0.04634 0.02623 0.04133
Mo5 0.10089 0.17118 0.05620
Mo6 0.00445 -0.00265 -0.00303
Mo7 -0.02630 0.00096 0.00159
Mo8 0.01109 -0.00236 -0.00718
Xe1 0.00007 -0.00009 -0.00002
Xe2 -0.00020 0.00007 -0.00010
Xe3 -0.00089 0.00021 -0.00043
Xe4 0.00073 0.00008 0.00022
Xe5 0.00004 0.00009 -0.00003
Xe6 -0.00025 -0.00005 0.00014
Xe7 -0.00308 0.00095 0.00092
Xe8 0.00068 -0.00008 0.00025

O2 moved by 0.00000 -0.01500 0.00000
O1 0.00094 -0.00302 0.00117
O2 0.14706 0.42488 0.08134
O3 0.00155 -0.00008 -0.00098
O4 -0.03465 -0.01950 -0.00085
O5 0.00118 0.00023 -0.00357
O6 -0.00731 -0.00822 0.03017
O7 0.05948 -0.14483 0.04127
O8 0.00274 0.00695 0.00000
O9 0.01338 -0.01196 -0.04813
O10 -0.00313 0.00043 0.00442
O11 0.03636 -0.01395 0.00194
O12 0.00103 0.00092 -0.00478
O13 0.00216 -0.01422 0.00129
O14 0.00792 0.02283 -0.00276
O15 -0.00154 0.00039 0.00052
O16 -0.00204 -0.00025 -0.00171
O17 0.00094 -0.00055 -0.00295
O18 0.00108 -0.02201 -0.05316
O19 0.00692 -0.01954 -0.00174
O20 -0.00079 0.01235 0.00282
O21 -0.00179 -0.02013 0.03199
O22 -0.00304 -0.00028 -0.00010
O23 0.00750 -0.00086 0.00005
O24 -0.06309 0.01643 0.00590
Mo1 -0.01688 -0.00384 0.01156
Mo2 -0.01849 -0.00165 -0.00269
Mo3 0.00181 -0.00047 -0.00102
Mo4 -0.04191 -0.01035 -0.03855
Mo5 -0.11039 -0.18912 -0.05726
Mo6 -0.00549 -0.00076 0.00203
Mo7 0.02447 0.00061 0.00001
Mo8 -0.00879 0.00071 0.00473
Xe1 0.00013 -0.00009 -0.00003
Xe2 -0.00001 0.00012 0.00014
Xe3 -0.00050 -0.00037 -0.00012
Xe4 0.00064 0.00009 0.00032
Xe5 0.00016 0.00010 -0.00002
Xe6 0.00004 -0.00013 -0.00008
Xe7 0.00167 -0.00077 -0.00143
Xe8 0.00069 -0.00008 0.00029

O2 moved by -0.00154 0.00000 0.01492
O1 0.00034 -0.00002 0.00082
O2 -0.00602 -0.07167 -0.10293
O3 0.00315 -0.00004 -0.00078
O4 0.00596 0.00355 -0.00230
O5 0.00025 0.00006 -0.00176
O6 -0.01205 -0.01479 0.02772
O7 -0.01703 0.03523 -0.01324
O8 0.00220 0.00398 -0.00003
O9 -0.00052 0.01722 0.01868
O10 -0.00030 0.00050 -0.00032
O11 -0.00380 0.00197 -0.00209
O12 -0.00304 -0.00064 0.00001
O13 0.00230 -0.00265 -0.00030
O14 0.00101 0.00345 0.00153
O15 0.00401 0.00005 -0.00113
O16 -0.00401 0.00006 0.00180
O17 0.00032 0.00012 -0.00106
O18 0.00939 0.02381 0.00909
O19 -0.00151 0.00129 0.00280
O20 0.00126 -0.00122 0.00063
O21 -0.00344 -0.01129 0.01297
O22 -0.00031 -0.00047 0.00066
O23 -0.00082 -0.00037 0.00193
O24 0.00899 -0.00248 -0.00410
Mo1 0.00274 0.00025 -0.01658
Mo2 0.00120 0.00190 0.00041
Mo3 -0.00027 -0.00085 0.00076
Mo4 0.00913 0.02445 0.03984
Mo5 0.00250 -0.00840 0.04327
Mo6 -0.00008 -0.00167 -0.00169
Mo7 -0.00516 0.00012 0.00099
Mo8 0.00478 -0.00196 -0.01648
Xe1 0.00009 -0.00009 -0.00002
Xe2 -0.00011 0.00008 -0.00001
Xe3 -0.00053 -0.00024 0.00001
Xe4 0.00069 0.00008 0.00026
Xe5 0.00009 0.00009 -0.00003
Xe6 -0.00014 -0.00006 0.00005
Xe7 -0.00194 0.00075 0.00033
Xe8 0.00068 -0.00008 0.00026

O2 moved by 0.00154 0.00000 -0.01492
O1 0.00053 -0.00013 0.00076
O2 0.00067 0.06172 0.10291
O3 0.00314 -0.00003 -0.00096
O4 -0.01220 -0.00351 0.00399
O5 0.00047 -0.00023 -0.00157
O6 0.01104 0.01459 -0.02403
O7 0.01600 -0.03480 0.01151
O8 0.00229 0.00413 -0.00022
O9 0.00152 -0.01759 -0.01894
O10 -0.00068 0.00051 0.00103
O11 0.00451 -0.00127 0.00452
O12 0.00238 -0.00013 -0.00247
O13 0.00220 -0.00547 0.00005
O14 -0.00190 -0.00364 -0.00308
O15 0.00230 0.00003 -0.00062
O16 -0.00229 -0.00014 -0.00004
O17 0.00039 0.00006 -0.00224
O18 -0.01034 -0.02447 -0.00564
O19 -0.00302 0.00693 -0.00255
O20 -0.00036 0.00138 0.00097
O21 0.00443 0.01254 -0.01374
O22 -0.00068 -0.00053 0.00008
O23 0.00140 -0.00041 0.00052
O24 -0.00947 0.00323 0.00163
Mo1 -0.00163 -0.00372 0.01758
Mo2 -0.00228 0.00154 -0.00138
Mo3 -0.00185 -0.00075 0.00082
Mo4 -0.00702 -0.02323 -0.04195
Mo5 -0.00017 0.01390 -0.04219
Mo6 -0.00094 -0.00176 0.00072
Mo7 0.00295 0.00147 0.00058
Mo8 -0.00258 0.00033 0.01480
Xe1 0.00010 -0.00009 -0.00003
Xe2 -0.00008 0.00011 0.00006
Xe3 -0.00084 0.00007 -0.00054
Xe4 0.00068 0.00008 0.00027
Xe5 0.00011 0.00009 -0.00002
Xe6 -0.00005 -0.00012 0.00000
Xe7 0.00057 -0.00059 -0.00087
Xe8 0.00069 -0.00008 0.00027

O2 moved by 0.01500 0.00000 0.00002
O1 0.00047 0.00033 0.00063
O2 -0.13274 -0.14638 -0.01658
O3 0.00443 -0.00004 -0.00073
O4 0.00152 0.02412 0.00716
O5 0.00076 -0.00011 -0.00343
O6 -0.00072 0.00776 -0.01337
O7 -0.03231 0.05781 -0.02212
O8 0.00233 0.00358 -0.00016
O9 -0.00800 0.00240 0.01342
O10 0.00039 0.00065 -0.00167
O11 0.00953 -0.01216 -0.00003
O12 -0.00251 -0.00062 -0.00001
O13 0.00371 -0.00418 0.00008
O14 -0.00493 -0.00854 -0.00046
O15 0.00584 -0.00003 -0.00122
O16 -0.00558 0.00034 0.00169
O17 0.00036 0.00026 0.00033
O18 -0.00780 0.00714 0.02261
O19 -0.00659 0.01326 0.00043
O20 0.00316 0.00065 0.00214
O21 -0.00279 0.00615 -0.00807
O22 0.00011 -0.00036 0.00134
O23 -0.00391 -0.00037 0.00135
O24 0.01534 0.00674 -0.00217
Mo1 0.01066 -0.00182 -0.00276
Mo2 -0.00701 0.00270 -0.00076
Mo3 -0.00229 -0.00100 0.00126
Mo4 0.04763 -0.04806 -0.00296
Mo5 0.10893 0.09552 0.02812
Mo6 0.00125 -0.00176 -0.00128
Mo7 -0.01000 -0.00023 0.00074
Mo8 0.00880 -0.00263 -0.00275
Xe1 0.00006 -0.00009 -0.00003
Xe2 -0.00013 0.00007 -0.00002
Xe3 -0.00052 -0.00022 -0.00009
Xe4 0.00070 0.00007 0.00024
Xe5 0.00009 0.00009 -0.00003
Xe6 -0.00012 -0.00013 0.00007
Xe7 0.00123 -0.00086 -0.00112
Xe8 0.00067 -0.00007 0.00024

O2 moved by -0.01500 0.00000 -0.00002
O1 0.00041 -0.00050 0.00095
O2 0.12838 0.14305 0.01739
O3 0.00186 -0.00004 -0.00102
O4 -0.00777 -0.02354 -0.00527
O5 -0.00003 -0.00006 0.00011
O6 0.00014 -0.00761 0.01665
O7 0.03174 -0.05827 0.02075
O8 0.00217 0.00456 -0.00009
O9 0.00892 -0.00353 -0.01415
O10 -0.00138 0.00035 0.00240
O11 -0.00893 0.01315 0.00248
O12 0.00192 -0.00017 -0.00246
O13 0.00077 -0.00398 -0.00033
O14 0.00408 0.00841 -0.00115
O15 0.00044 0.00011 -0.00052
O16 -0.00072 -0.00041 0.00005
O17 0.00037 -0.00008 -0.00366
O18 0.00732 -0.00724 -0.01959
O19 0.00211 -0.00517 -0.00019
O20 -0.00229 -0.00044 -0.00055
O21 0.00372 -0.00529 0.00752
O22 -0.00110 -0.00064 -0.00062
O23 0.00456 -0.00042 0.00111
O24 -0.01617 -0.00637 -0.00034
Mo1 -0.00967 -0.00163 0.00390
Mo2 0.00586 0.00073 -0.00020
Mo3 0.00015 -0.00060 0.00032
Mo4 -0.04523 0.04917 0.00103
Mo5 -0.10867 -0.09578 -0.02752
Mo6 -0.00232 -0.00167 0.00033
Mo7 0.00796 0.00180 0.00084
Mo8 -0.00667 0.00102 0.00109
Xe1 0.00014 -0.00009 -0.00003
Xe2 -0.00006 0.00011 0.00007
Xe3 -0.00085 0.00005 -0.00044
Xe4 0.00067 0.00009 0.00029
Xe5 0.00010 0.00009 -0.00002
Xe6 -0.00007 -0.00005 -0.00002
Xe7 -0.00255 0.00099 0.00056
Xe8 0.00071 -0.00009 0.00030

O3 moved by 0.00000 0.01500 0.00000
O1 -0.02424 0.01839 -0.00456
O2 -0.00225 -0.00403 0.00012
O3 -0.00841 -0.04327 0.00073
O4 -0.00312 0.00003 0.00088
O5 0.00036 0.00017 -0.00164
O6 -0.00036 0.00014 0.00141
O7 -0.00043 0.00002 -0.00080
O8 0.02626 0.02379 0.00594
O9 0.00049 -0.00048 -0.00041
O10 0.00308 -0.00532 -0.00020
O11 0.00012 0.00038 0.00122
O12 0.00144 0.00117 -0.00082
O13 0.00188 -0.00384 -0.00026
O14 -0.00033 0.00010 -0.00064
O15 0.00335 -0.00045 -0.00080
O16 -0.00310 -0.00002 0.00087
O17 0.00022 0.00034 -0.00159
O18 -0.00035 -0.00014 0.00174
O19 -0.00219 0.00376 0.00011
O20 0.00060 -0.00012 0.00054
O21 0.00047 0.00052 -0.00029
O22 -0.00177 -0.00276 -0.00176
O23 0.00007 0.00081 0.00094
O24 -0.00041 0.00043 -0.00144
Mo1 -0.00003 -0.00154 0.00058
Mo2 -0.00033 0.00129 -0.00058
Mo3 0.00750 0.02785 -0.00263
Mo4 0.00114 0.00079 -0.00080
Mo5 0.00056 0.00176 0.00051
Mo6 -0.00037 -0.02131 0.00275
Mo7 -0.00084 0.00232 0.00210
Mo8 0.00109 -0.00096 -0.00081
Xe1 0.00014 -0.00004 0.00001
Xe2 -0.00010 0.00008 0.00003
Xe3 -0.00069 -0.00008 -0.00027
Xe4 0.00058 0.00033 -0.00007
Xe5 0.00001 0.00010 0.00001
Xe6 -0.00010 -0.00011 0.00002
Xe7 -0.00069 0.00008 -0.00027
Xe8 0.00076 -0.00018 0.00011

O3 moved by 0.00000 -0.01500 0.00000
O1 0.02554 -0.01887 0.00617
O2 -0.00225 -0.00412 0.00013
O3 0.02061 0.04360 -0.00256
O4 -0.00318 0.00004 0.00086
O5 0.00038 -0.00035 -0.00171
O6 -0.00038 0.00003 0.00199
O7 -0.00045 0.00018 -0.00079
O8 -0.02139 -0.01542 -0.00608
O9 0.00051 -0.00053 -0.00031
O10 -0.00418 0.00625 0.00147
O11 0.00054 0.00041 0.00124
O12 -0.00276 -0.00194 -0.00175
O13 0.00263 -0.00426 0.00002
O14 -0.00057 -0.00037 -0.00097
O15 0.00299 0.00053 -0.00091
O16 -0.00321 -0.00005 0.00087
O17 0.00050 -0.00016 -0.00168
O18 -0.00038 -0.00004 0.00155
O19 -0.00233 0.00447 0.00012
O20 0.00028 0.00024 0.00106
O21 0.00053 0.00048 -0.00045
O22 0.00074 0.00179 0.00239
O23 0.00073 -0.00161 0.00151
O24 -0.00021 0.00036 -0.00099
Mo1 0.00133 -0.00187 0.00036
Mo2 -0.00078 0.00215 -0.00041
Mo3 -0.01571 -0.02975 0.00394
Mo4 0.00099 0.00080 -0.00077
Mo5 0.00052 0.00166 0.00043
Mo6 -0.00084 0.01791 -0.00371
Mo7 -0.00133 -0.00076 -0.00067
Mo8 0.00101 -0.00063 -0.00076
Xe1 0.00007 -0.00014 -0.00005
Xe2 -0.00009 0.00011 0.00003
Xe3 -0.00069 -0.00008 -0.00027
Xe4 0.00080 -0.00015 0.00059
Xe5 0.00021 0.00008 -0.00008
Xe6 -0.00010 -0.00008 0.00003
Xe7 -0.00068 0.00008 -0.00027
Xe8 0.00061 0.00000 0.00043

O3 moved by -0.00154 0.00000 0.01492
O1 0.00051 0.00777 -0.00395
O2 -0.00224 -0.00412 0.00022
O3 0.08569 0.00311 -0.05962
O4 -0.00340 0.00005 0.00079
O5 0.00027 -0.00013 -0.00021
O6 -0.00042 -0.00006 0.00340
O7 -0.00042 0.00020 -0.00068
O8 0.00793 0.00231 -0.00368
O9 0.00044 -0.00054 0.00017
O10 -0.03912 -0.00001 0.00044
O11 0.00166 0.00040 0.00118
O12 -0.01330 -0.00025 -0.00243
O13 0.00332 -0.00681 0.00100
O14 -0.00104 -0.00185 -0.00140
O15 0.00194 0.00000 -0.00142
O16 -0.00371 -0.00004 0.00086
O17 0.00126 0.00004 -0.00300
O18 -0.00040 -0.00009 0.00086
O19 -0.00289 0.00594 -0.00029
O20 0.00164 0.00282 0.00192
O21 0.00062 0.00043 -0.00096
O22 0.00924 -0.00062 0.01913
O23 0.00097 -0.00022 0.00163
O24 0.00122 0.00052 -0.00009
Mo1 0.00460 -0.00152 0.00011
Mo2 -0.00309 0.00187 -0.00228
Mo3 -0.05342 -0.00540 0.06315
Mo4 0.00079 0.00083 -0.00084
Mo5 -0.00020 0.00164 0.00014
Mo6 -0.00062 -0.00425 0.00058
Mo7 0.00032 -0.00087 -0.01524
Mo8 0.00164 -0.00069 -0.00044
Xe1 0.00085 -0.00008 0.00054
Xe2 -0.00009 0.00009 0.00004
Xe3 -0.00068 -0.00008 -0.00025
Xe4 0.00061 -0.00017 0.00039
Xe5 -0.00075 0.00009 0.00034
Xe6 -0.00008 -0.00009 0.00001
Xe7 -0.00068 0.00008 -0.00026
Xe8 0.00102 -0.00028 0.00015

O3 moved by 0.00154 0.00000 -0.01492
O1 0.00027 -0.00761 0.00546
O2 -0.00226 -0.00400 0.00004
O3 -0.07463 -0.00315 0.05692
O4 -0.00292 0.00003 0.00095
O5 0.00045 -0.00005 -0.00306
O6 -0.00032 0.00023 -0.00001
O7 -0.00046 -0.00004 -0.00089
O8 -0.00349 0.00557 0.00331
O9 0.00055 -0.00046 -0.00087
O10 0.03903 0.00111 0.00016
O11 -0.00100 0.00039 0.00127
O12 0.01220 -0.00053 -0.00013
O13 0.00120 -0.00137 -0.00123
O14 0.00014 0.00164 -0.00021
O15 0.00433 0.00007 -0.00034
O16 -0.00262 -0.00004 0.00088
O17 -0.00052 0.00013 -0.00037
O18 -0.00032 -0.00008 0.00242
O19 -0.00163 0.00223 0.00053
O20 -0.00074 -0.00261 -0.00032
O21 0.00037 0.00057 0.00022
O22 -0.00994 -0.00041 -0.01810
O23 -0.00037 -0.00056 0.00083
O24 -0.00176 0.00027 -0.00235
Mo1 -0.00334 -0.00190 0.00083
Mo2 0.00195 0.00157 0.00130
Mo3 0.04579 0.00363 -0.06043
Mo4 0.00135 0.00077 -0.00075
Mo5 0.00123 0.00179 0.00082
Mo6 -0.00040 0.00081 -0.00151
Mo7 -0.00246 0.00246 0.01676
Mo8 0.00055 -0.00090 -0.00113
Xe1 -0.00068 -0.00010 -0.00061
Xe2 -0.00011 0.00009 0.00001
Xe3 -0.00069 -0.00009 -0.00028
Xe4 0.00076 0.00034 0.00014
Xe5 0.00093 0.00009 -0.00039
Xe6 -0.00011 -0.00009 0.00004
Xe7 -0.00070 0.00009 -0.00027
Xe8 0.00036 0.00011 0.00039

O3 moved by 0.01500 0.00000 0.00002
O1 0.00660 -0.03440 0.00628
O2 -0.00095 -0.00245 0.00026
O3 -0.81227 -0.01528 -0.00145
O4 0.00007 0.00007 0.00096
O5 -0.00032 0.00029 -0.00506
O6 0.00134 0.00036 -0.00209
O7 0.00083 -0.00166 -0.00054
O8 0.00676 0.03682 0.00960
O9 0.00142 -0.00046 -0.00204
O10 0.01111 0.00394 -0.05608
O11 0.00020 0.00033 0.00177
O12 0.03333 -0.00066 0.00421
O13 -0.00021 -0.00292 -0.00125
O14 0.00222 0.00448 0.00087
O15 -0.00451 -0.00014 -0.00289
O16 0.00085 -0.00010 0.00074
O17 -0.00109 0.00086 0.00334
O18 0.00065 -0.00009 0.00329
O19 0.00048 -0.00065 0.00128
O20 -0.00175 -0.00118 -0.00086
O21 0.00104 0.00069 0.00040
O22 -0.00120 -0.00146 0.00599
O23 0.00330 -0.00049 0.00111
O24 0.00041 0.00016 -0.00286
Mo1 -0.01512 -0.00218 0.00113
Mo2 0.00506 0.00114 0.00006
Mo3 0.77347 0.01275 0.02240
Mo4 -0.00362 0.00068 -0.00060
Mo5 -0.00371 0.00197 0.00131
Mo6 -0.00449 -0.00245 -0.00595
Mo7 0.00654 0.00302 0.01776
Mo8 -0.00637 -0.00097 -0.00141
Xe1 0.00045 -0.00012 -0.00006
Xe2 -0.00023 0.00008 0.00002
Xe3 -0.00071 -0.00011 -0.00032
Xe4 0.00055 -0.00003 -0.00012
Xe5 0.00072 0.00013 -0.00005
Xe6 -0.00018 -0.00010 0.00002
Xe7 -0.00069 0.00011 -0.00033
Xe8 0.00000 0.00002 0.00116

O3 moved by -0.01500 0.00000 -0.00002
O1 -0.00596 0.03341 -0.00463
O2 -0.00353 -0.00565 -0.00001
O3 0.75818 0.01379 -0.00038
O4 -0.00633 0.00001 0.00079
O5 0.00101 -0.00046 0.00169
O6 -0.00202 -0.00018 0.00530
O7 -0.00169 0.00180 -0.00105
O8 -0.00253 -0.02792 -0.00962
O9 -0.00042 -0.00055 0.00128
O10 -0.01226 -0.00279 0.05484
O11 0.00037 0.00045 0.00070
O12 -0.03296 -0.00015 -0.00643
O13 0.00464 -0.00513 0.00097
O14 -0.00304 -0.00452 -0.00242
O15 0.01069 0.00021 0.00108
O16 -0.00708 0.00002 0.00101
O17 0.00177 -0.00068 -0.00656
O18 -0.00136 -0.00008 0.00008
O19 -0.00492 0.00865 -0.00100
O20 0.00256 0.00128 0.00241
O21 -0.00005 0.00032 -0.00108
O22 -0.00003 0.00043 -0.00557
O23 -0.00260 -0.00030 0.00132
O24 -0.00109 0.00062 0.00036
Mo1 0.01585 -0.00126 -0.00014
Mo2 -0.00595 0.00228 -0.00101
Mo3 -0.71495 -0.01301 -0.01947
Mo4 0.00572 0.00091 -0.00099
Mo5 0.00476 0.00147 -0.00032
Mo6 0.00339 -0.00098 0.00497
Mo7 -0.00856 -0.00136 -0.01560
Mo8 0.00840 -0.00063 -0.00020
Xe1 -0.00028 -0.00007 -0.00001
Xe2 0.00003 0.00010 0.00003
Xe3 -0.00067 -0.00006 -0.00021
Xe4 0.00083 0.00020 0.00065
Xe5 -0.00057 0.00006 0.00002
Xe6 -0.00001 -0.00008 0.00003
Xe7 -0.00068 0.00006 -0.00020
Xe8 0.00137 -0.00019 -0.00061

O5 moved by 0.00000 0.01500 0.00000
O1 -0.00907 0.01772 0.01440
O2 -0.00228 -0.00437 0.00027
O3 0.00352 0.00022 -0.00088
O4 -0.00289 0.00009 0.00076
O5 -0.01340 -0.08557 0.07996
O6 -0.00071 0.00079 0.00133
O7 -0.00023 0.00049 -0.00090
O8 0.00990 0.01264 -0.01401
O9 0.00059 -0.00070 0.00005
O10 0.00141 0.00454 0.00108
O11 0.00654 -0.00707 -0.00003
O12 -0.00066 0.00054 -0.00148
O13 -0.00497 0.01803 -0.02545
O14 -0.00071 -0.00064 -0.00107
O15 0.00238 0.00028 -0.00091
O16 -0.00315 -0.00009 0.00088
O17 0.00019 0.00000 -0.00236
O18 -0.00041 -0.00008 0.00144
O19 -0.00241 0.00468 0.00008
O20 0.00026 0.00042 0.02087
O21 0.00075 0.00053 -0.00083
O22 -0.00040 0.00337 -0.00124
O23 0.00197 -0.00497 0.00269
O24 0.00002 0.00145 -0.00082
Mo1 0.00180 -0.00326 0.00177
Mo2 0.01398 0.06031 -0.08667
Mo3 -0.00202 -0.01455 0.00166
Mo4 -0.00060 0.00144 -0.00089
Mo5 0.00095 0.00093 0.00009
Mo6 -0.00021 0.01383 0.00952
Mo7 -0.00117 -0.02038 0.00110
Mo8 0.00105 -0.00051 -0.00041
Xe1 0.00010 -0.00011 -0.00003
Xe2 -0.00010 0.00009 0.00002
Xe3 -0.00069 -0.00008 -0.00027
Xe4 0.00066 -0.00001 0.00026
Xe5 0.00010 0.00008 -0.00002
Xe6 -0.00009 -0.00009 0.00003
Xe7 -0.00068 0.00008 -0.00027
Xe8 0.00070 -0.00010 0.00027

O5 moved by 0.00000 -0.01500 0.00000
O1 0.00966 -0.01752 -0.01235
O2 -0.00222 -0.00373 -0.00002
O3 0.00276 -0.00029 -0.00088
O4 -0.00343 -0.00002 0.00099
O5 0.01539 0.08683 -0.08650
O6 0.00001 -0.00062 0.00200
O7 -0.00064 -0.00035 -0.00068
O8 -0.00549 -0.00439 0.01393
O9 0.00039 -0.00031 -0.00079
O10 -0.00246 -0.00367 -0.00048
O11 -0.00623 0.00782 0.00249
O12 0.00006 -0.00134 -0.00096
O13 0.00936 -0.02593 0.02458
O14 -0.00015 0.00049 -0.00051
O15 0.00392 -0.00021 -0.00084
O16 -0.00315 0.00001 0.00087
O17 0.00052 0.00018 -0.00075
O18 -0.00031 -0.00009 0.00188
O19 -0.00207 0.00342 0.00018
O20 0.00060 -0.00008 -0.01943
O21 0.00022 0.00048 0.00014
O22 -0.00057 -0.00435 0.00193
O23 -0.00143 0.00413 -0.00028
O24 -0.00062 -0.00068 -0.00165
Mo1 -0.00081 -0.00015 -0.00085
Mo2 -0.01537 -0.05869 0.08920
Mo3 -0.00013 0.01283 0.00000
Mo4 0.00285 0.00015 -0.00069
Mo5 0.00006 0.00251 0.00090
Mo6 -0.00084 -0.01733 -0.01081
Mo7 -0.00099 0.02183 0.00057
Mo8 0.00109 -0.00109 -0.00120
Xe1 0.00010 -0.00008 -0.00002
Xe2 -0.00010 0.00009 0.00003
Xe3 -0.00068 -0.00008 -0.00027
Xe4 0.00073 0.00018 0.00028
Xe5 0.00010 0.00010 -0.00003
Xe6 -0.00010 -0.00009 0.00003
Xe7 -0.00069 0.00008 -0.00027
Xe8 0.00067 -0.00007 0.00026

O5 moved by -0.00154 0.00000 0.01492
O1 -0.01296 0.03393 0.01846
O2 -0.00406 -0.00209 -0.00014
O3 -0.00018 0.00000 0.00021
O4 -0.00698 -0.00025 0.00218
O5 0.08338 0.07955 -0.64243
O6 0.00074 -0.00020 -0.00142
O7 -0.00233 -0.00226 -0.00134
O8 -0.01298 -0.02591 0.02563
O9 0.00041 -0.00013 -0.00617
O10 0.00160 0.00031 -0.01381
O11 -0.06207 -0.00359 0.00904
O12 0.00612 -0.00077 0.00042
O13 0.02377 -0.05766 0.00872
O14 0.00158 0.00088 0.00022
O15 0.00820 -0.00002 -0.00176
O16 -0.00164 -0.00013 0.00024
O17 -0.01255 0.00094 0.08735
O18 -0.00070 0.00014 0.00561
O19 -0.00026 0.00273 0.00092
O20 0.02097 0.05051 0.02684
O21 -0.00049 0.00074 0.00563
O22 -0.00304 0.00101 0.01746
O23 0.01810 0.00412 0.03016
O24 -0.00470 0.00029 -0.00280
Mo1 -0.00779 -0.00076 -0.00193
Mo2 -0.06992 -0.06890 0.51789
Mo3 0.00300 0.00068 0.00103
Mo4 0.02165 0.00088 0.00067
Mo5 0.00369 0.00213 0.00076
Mo6 0.02482 -0.01413 -0.08356
Mo7 -0.00509 -0.00112 -0.00082
Mo8 -0.01009 -0.00101 -0.00307
Xe1 0.00009 -0.00009 0.00003
Xe2 -0.00008 0.00009 0.00004
Xe3 -0.00064 -0.00009 -0.00026
Xe4 0.00067 0.00016 0.00015
Xe5 0.00010 0.00009 -0.00008
Xe6 -0.00013 -0.00009 0.00001
Xe7 -0.00075 0.00008 -0.00026
Xe8 0.00052 -0.00008 0.00016

O5 moved by 0.00154 0.00000 -0.01492
O1 0.01345 -0.03314 -0.01693
O2 -0.00045 -0.00606 0.00039
O3 0.00641 -0.00007 -0.00197
O4 0.00072 0.00033 -0.00045
O5 -0.08957 -0.08926 0.68349
O6 -0.00148 0.00039 0.00467
O7 0.00145 0.00245 -0.00024
O8 0.01685 0.03290 -0.02542
O9 0.00059 -0.00088 0.00547
O10 -0.00243 0.00087 0.01419
O11 0.06420 0.00435 -0.00603
O12 -0.00669 -0.00001 -0.00289
O13 -0.01973 0.05019 -0.00846
O14 -0.00245 -0.00109 -0.00182
O15 -0.00195 0.00010 0.00001
O16 -0.00461 0.00006 0.00149
O17 0.01304 -0.00061 -0.08944
O18 -0.00002 -0.00030 -0.00226
O19 -0.00423 0.00544 -0.00068
O20 -0.02060 -0.05125 -0.02541
O21 0.00153 0.00026 -0.00632
O22 0.00207 -0.00202 -0.01678
O23 -0.01644 -0.00474 -0.02711
O24 0.00402 0.00052 0.00038
Mo1 0.00886 -0.00269 0.00302
Mo2 0.07532 0.08148 -0.56833
Mo3 -0.00523 -0.00233 0.00116
Mo4 -0.01962 0.00072 -0.00229
Mo5 -0.00252 0.00128 0.00014
Mo6 -0.02561 0.01102 0.08430
Mo7 0.00289 0.00278 0.00237
Mo8 0.01198 -0.00058 0.00153
Xe1 0.00011 -0.00009 -0.00008
Xe2 -0.00011 0.00009 0.00001
Xe3 -0.00074 -0.00008 -0.00027
Xe4 0.00076 0.00000 0.00038
Xe5 0.00010 0.00009 0.00003
Xe6 -0.00006 -0.00009 0.00004
Xe7 -0.00063 0.00008 -0.00028
Xe8 0.00086 -0.00009 0.00037

O5 moved by 0.01500 0.00000 0.00002
O1 -0.00014 -0.00889 -0.00797
O2 -0.00186 -0.00487 0.00006
O3 0.00249 -0.00005 -0.00102
O4 -0.00148 0.00005 0.00100
O5 -0.08532 -0.01423 0.07393
O6 -0.00026 -0.00028 0.00278
O7 -0.00002 0.00087 -0.00083
O8 0.00187 0.01101 -0.01169
O9 0.00055 -0.00050 -0.00022
O10 -0.00187 0.00080 0.00282
O11 0.00889 0.00515 -0.03562
O12 -0.00341 -0.00051 -0.00126
O13 -0.00523 -0.00285 0.00901
O14 -0.00047 -0.00069 -0.00090
O15 0.00174 0.00018 -0.00013
O16 -0.00214 -0.00005 0.00094
O17 -0.00068 0.00026 -0.01444
O18 -0.00026 -0.00004 0.00134
O19 -0.00225 0.00464 0.00009
O20 -0.00845 -0.00746 0.00737
O21 0.00170 0.00048 -0.00162
O22 -0.00053 -0.00034 -0.00050
O23 0.00152 0.00229 0.01781
O24 -0.00179 0.00024 -0.00150
Mo1 0.00192 -0.00132 -0.00068
Mo2 0.07325 0.01407 -0.05096
Mo3 0.00263 -0.00166 -0.00121
Mo4 -0.00604 0.00076 -0.00145
Mo5 0.00026 0.00160 0.00087
Mo6 0.02038 0.00086 0.01411
Mo7 0.00208 0.00138 -0.00017
Mo8 -0.00091 -0.00063 -0.00017
Xe1 0.00011 -0.00009 -0.00003
Xe2 -0.00009 0.00009 0.00003
Xe3 -0.00070 -0.00009 -0.00028
Xe4 0.00456 -0.00021 0.00047
Xe5 0.00009 0.00009 -0.00002
Xe6 -0.00010 -0.00009 0.00003
Xe7 -0.00069 0.00009 -0.00028
Xe8 0.00064 -0.00008 0.00028

O5 moved by -0.01500 0.00000 -0.00002
O1 0.00109 0.00885 0.00965
O2 -0.00265 -0.00325 0.00019
O3 0.00382 -0.00003 -0.00071
O4 -0.00483 0.00002 0.00075
O5 0.08683 0.01437 -0.08035
O6 -0.00046 0.00045 0.00054
O7 -0.00086 -0.00071 -0.00076
O8 0.00274 -0.00298 0.01155
O9 0.00040 -0.00050 -0.00050
O10 0.00089 0.00017 -0.00220
O11 -0.00812 -0.00423 0.03718
O12 0.00279 -0.00028 -0.00119
O13 0.00986 -0.00541 -0.00929
O14 -0.00041 0.00052 -0.00068
O15 0.00459 -0.00011 -0.00162
O16 -0.00416 -0.00002 0.00081
O17 0.00134 -0.00008 0.01129
O18 -0.00046 -0.00013 0.00199
O19 -0.00224 0.00348 0.00016
O20 0.00946 0.00781 -0.00572
O21 -0.00070 0.00052 0.00091
O22 -0.00047 -0.00067 0.00125
O23 -0.00088 -0.00300 -0.01493
O24 0.00114 0.00055 -0.00096
Mo1 -0.00087 -0.00210 0.00163
Mo2 -0.07563 -0.01116 0.05373
Mo3 -0.00477 0.00006 0.00279
Mo4 0.00819 0.00084 -0.00019
Mo5 0.00082 0.00183 0.00010
Mo6 -0.02127 -0.00435 -0.01556
Mo7 -0.00425 0.00021 0.00177
Mo8 0.00302 -0.00096 -0.00140
Xe1 0.00009 -0.00009 -0.00002
Xe2 -0.00010 0.00010 0.00003
Xe3 -0.00067 -0.00008 -0.00025
Xe4 -0.00333 0.00039 0.00004
Xe5 0.00011 0.00009 -0.00003
Xe6 -0.00010 -0.00009 0.00002
Xe7 -0.00069 0.00008 -0.00025
Xe8 0.00073 -0.00009 0.00026

O9 moved by 0.00000 0.01500 0.00000
O1 0.00046 0.00000 0.00082
O2 0.00073 0.00728 0.01783
O3 0.00319 -0.00001 -0.00091
O4 0.00010 -0.00577 0.00065
O5 0.00036 -0.00028 -0.00129
O6 -0.00004 0.00412 0.00134
O7 -0.00657 0.02992 -0.02391
O8 0.00240 0.00414 -0.00012
O9 -0.01240 -0.08607 0.04808
O10 -0.00053 0.00053 0.00056
O11 -0.00070 -0.00186 0.00076
O12 0.00048 -0.00054 -0.00129
O13 0.00211 -0.00429 -0.00017
O14 0.00527 0.01363 -0.01186
O15 0.00296 0.00006 -0.00082
O16 -0.00223 -0.00232 0.00107
O17 0.00038 0.00011 -0.00190
O18 -0.00054 0.00377 0.00013
O19 -0.00804 0.02507 0.01177
O20 0.00032 0.00012 0.00081
O21 0.00014 0.00213 -0.00024
O22 -0.00051 -0.00049 0.00018
O23 0.00002 -0.00168 0.00152
O24 -0.00229 0.00013 -0.00087
Mo1 -0.00018 -0.01698 0.00119
Mo2 -0.00025 0.00230 -0.00081
Mo3 -0.00146 -0.00105 0.00075
Mo4 0.01293 0.03894 -0.05418
Mo5 0.00403 -0.02177 0.00216
Mo6 -0.00089 -0.00166 -0.00023
Mo7 -0.00014 0.00064 0.00084
Mo8 0.00096 0.01203 0.00816
Xe1 0.00010 -0.00009 -0.00003
Xe2 -0.00009 0.00012 0.00003
Xe3 -0.00079 -0.00019 -0.00030
Xe4 0.00068 0.00008 0.00027
Xe5 0.00010 0.00009 -0.00002
Xe6 -0.00010 -0.00008 0.00003
Xe7 -0.00066 0.00000 -0.00026
Xe8 0.00069 -0.00008 0.00027

O9 moved by 0.00000 -0.01500 0.00000
O1 0.00041 -0.00018 0.00077
O2 -0.00516 -0.01530 -0.01776
O3 0.00310 -0.00006 -0.00083
O4 -0.00664 0.00581 0.00108
O5 0.00036 0.00011 -0.00205
O6 -0.00068 -0.00408 0.00185
O7 0.00575 -0.02948 0.02180
O8 0.00210 0.00400 -0.00013
O9 0.01439 0.08585 -0.05226
O10 -0.00047 0.00047 0.00015
O11 0.00144 0.00263 0.00174
O12 -0.00118 -0.00025 -0.00116
O13 0.00239 -0.00385 -0.00008
O14 -0.00622 -0.01387 0.01056
O15 0.00333 0.00002 -0.00092
O16 -0.00412 0.00223 0.00066
O17 0.00034 0.00006 -0.00142
O18 -0.00021 -0.00395 0.00321
O19 0.00343 -0.01645 -0.01101
O20 0.00055 0.00006 0.00078
O21 0.00086 -0.00111 -0.00032
O22 -0.00048 -0.00052 0.00054
O23 0.00072 0.00088 0.00090
O24 0.00161 0.00065 -0.00160
Mo1 0.00133 0.01345 -0.00011
Mo2 -0.00085 0.00112 -0.00013
Mo3 -0.00062 -0.00055 0.00083
Mo4 -0.01155 -0.03845 0.05625
Mo5 -0.00299 0.02515 -0.00115
Mo6 -0.00020 -0.00177 -0.00074
Mo7 -0.00196 0.00095 0.00074
Mo8 0.00115 -0.01375 -0.01017
Xe1 0.00010 -0.00009 -0.00002
Xe2 -0.00011 0.00006 0.00002
Xe3 -0.00059 0.00002 -0.00024
Xe4 0.00069 0.00008 0.00027
Xe5 0.00010 0.00009 -0.00003
Xe6 -0.00010 -0.00010 0.00002
Xe7 -0.00071 0.00017 -0.00027
Xe8 0.00069 -0.00008 0.00027

O9 moved by -0.00154 0.00000 0.01492
O1 -0.00163 0.00404 -0.00065
O2 0.01223 0.04545 0.02055
O3 0.00139 -0.00009 -0.00052
O4 -0.05869 -0.00119 -0.00031
O5 0.00051 0.00032 -0.00750
O6 0.00235 0.00078 -0.01248
O7 0.01499 -0.05106 0.00927
O8 0.00013 -0.00024 -0.00105
O9 0.11076 0.04781 -0.53871
O10 0.00000 0.00071 -0.00269
O11 0.01770 -0.00043 0.00707
O12 -0.00696 -0.00062 0.00069
O13 0.00318 -0.00430 0.00025
O14 -0.00936 -0.02872 0.01572
O15 0.00384 -0.00005 -0.00140
O16 0.00300 0.00194 0.01935
O17 -0.00103 0.00060 0.00433
O18 -0.00125 0.00150 0.01899
O19 -0.00980 0.03711 0.01307
O20 0.00149 0.00011 0.00140
O21 -0.01790 0.00048 0.09495
O22 -0.00057 -0.00032 0.00313
O23 -0.02387 0.00098 0.00954
O24 0.01254 -0.00033 -0.00323
Mo1 0.01589 -0.00173 0.00282
Mo2 -0.00760 0.00155 0.00182
Mo3 0.00397 -0.00103 0.00158
Mo4 -0.08601 -0.04264 0.43393
Mo5 -0.02729 0.00025 -0.00498
Mo6 0.01446 -0.00217 -0.00130
Mo7 -0.00720 0.00062 0.00057
Mo8 0.04091 -0.00927 -0.08427
Xe1 0.00014 -0.00009 -0.00001
Xe2 -0.00022 0.00008 0.00014
Xe3 -0.00063 -0.00014 0.00001
Xe4 0.00073 0.00009 0.00029
Xe5 0.00009 0.00009 -0.00004
Xe6 0.00000 -0.00010 -0.00016
Xe7 -0.00092 0.00009 -0.00044
Xe8 0.00064 -0.00009 0.00027

O9 moved by 0.00154 0.00000 -0.01492
O1 0.00248 -0.00417 0.00221
O2 -0.01688 -0.05424 -0.02029
O3 0.00489 0.00001 -0.00121
O4 0.05404 0.00121 0.00301
O5 0.00023 -0.00049 0.00410
O6 -0.00297 -0.00039 0.01539
O7 -0.01600 0.05152 -0.01039
O8 0.00435 0.00833 0.00078
O9 -0.12120 -0.05492 0.57712
O10 -0.00099 0.00030 0.00337
O11 -0.01680 0.00120 -0.00436
O12 0.00617 -0.00017 -0.00314
O13 0.00136 -0.00393 -0.00048
O14 0.00815 0.02744 -0.01705
O15 0.00248 0.00012 -0.00034
O16 -0.00858 -0.00193 -0.01710
O17 0.00175 -0.00042 -0.00754
O18 0.00053 -0.00168 -0.01560
O19 0.00507 -0.02801 -0.01291
O20 -0.00057 0.00015 0.00021
O21 0.01842 0.00064 -0.09435
O22 -0.00043 -0.00068 -0.00236
O23 0.02406 -0.00174 -0.00704
O24 -0.01321 0.00112 0.00079
Mo1 -0.01456 -0.00175 -0.00119
Mo2 0.00613 0.00188 -0.00284
Mo3 -0.00604 -0.00057 0.00002
Mo4 0.09809 0.05023 -0.48029
Mo5 0.02831 0.00327 0.00585
Mo6 -0.01547 -0.00126 0.00037
Mo7 0.00504 0.00097 0.00098
Mo8 -0.03802 0.00789 0.08434
Xe1 0.00006 -0.00009 -0.00004
Xe2 0.00002 0.00010 -0.00009
Xe3 -0.00074 -0.00003 -0.00054
Xe4 0.00064 0.00008 0.00024
Xe5 0.00011 0.00009 -0.00001
Xe6 -0.00020 -0.00008 0.00021
Xe7 -0.00046 0.00008 -0.00010
Xe8 0.00073 -0.00007 0.00027

O9 moved by 0.01500 0.00000 0.00002
O1 0.00126 -0.00275 0.00132
O2 -0.01066 -0.01710 -0.00169
O3 0.00406 -0.00005 -0.00083
O4 0.00861 0.00373 -0.03778
O5 0.00044 0.00001 -0.00175
O6 -0.00173 0.00200 0.00350
O7 -0.00925 0.01065 0.00083
O8 0.00313 0.00666 0.00016
O9 -0.10221 -0.01383 0.10465
O10 -0.00075 0.00047 0.00082
O11 0.00731 -0.00039 0.01032
O12 -0.00236 -0.00040 -0.00166
O13 0.00285 -0.00659 0.00012
O14 -0.00324 0.00082 -0.00494
O15 0.00369 0.00007 -0.00069
O16 -0.00372 0.00124 0.01061
O17 0.00155 -0.00017 -0.00253
O18 -0.00038 -0.00017 -0.00088
O19 -0.00548 0.00181 -0.00417
O20 0.00101 0.00266 0.00123
O21 0.00104 0.00086 -0.01842
O22 -0.00079 -0.00049 0.00027
O23 0.01125 -0.00154 -0.00740
O24 -0.00570 0.00072 -0.00043
Mo1 0.00349 -0.00181 0.00321
Mo2 -0.00820 0.00135 -0.00044
Mo3 -0.00147 -0.00071 0.00048
Mo4 0.08581 0.01064 -0.07630
Mo5 0.01012 0.00171 0.00027
Mo6 -0.00731 -0.00133 0.00040
Mo7 0.00049 0.00079 0.00031
Mo8 0.01743 0.00122 0.02146
Xe1 0.00007 -0.00009 -0.00003
Xe2 -0.00022 0.00008 -0.00003
Xe3 -0.00072 -0.00017 -0.00034
Xe4 0.00068 0.00008 0.00025
Xe5 0.00008 0.00009 -0.00002
Xe6 -0.00016 -0.00008 0.00006
Xe7 -0.00076 0.00010 -0.00018
Xe8 0.00069 -0.00007 0.00025

O9 moved by -0.01500 0.00000 -0.00002
O1 -0.00040 0.00263 0.00026
O2 0.00622 0.00912 0.00207
O3 0.00222 -0.00003 -0.00091
O4 -0.01473 -0.00353 0.03838
O5 0.00030 -0.00018 -0.00157
O6 0.00103 -0.00187 -0.00023
O7 0.00845 -0.01068 -0.00231
O8 0.00136 0.00142 -0.00041
O9 0.10440 0.01283 -0.10552
O10 -0.00023 0.00054 -0.00011
O11 -0.00676 0.00119 -0.00807
O12 0.00178 -0.00039 -0.00079
O13 0.00164 -0.00150 -0.00037
O14 0.00241 -0.00093 0.00332
O15 0.00260 0.00001 -0.00106
O16 -0.00255 -0.00128 -0.00860
O17 -0.00085 0.00035 -0.00076
O18 -0.00033 -0.00001 0.00422
O19 0.00103 0.00626 0.00439
O20 -0.00014 -0.00252 0.00035
O21 -0.00012 0.00014 0.01776
O22 -0.00020 -0.00052 0.00046
O23 -0.01090 0.00079 0.01012
O24 0.00515 0.00006 -0.00203
Mo1 -0.00249 -0.00162 -0.00230
Mo2 0.00716 0.00208 -0.00055
Mo3 -0.00068 -0.00088 0.00111
Mo4 -0.08496 -0.00913 0.07604
Mo5 -0.00923 0.00174 0.00071
Mo6 0.00635 -0.00211 -0.00139
Mo7 -0.00266 0.00081 0.00128
Mo8 -0.01524 -0.00287 -0.02350
Xe1 0.00012 -0.00009 -0.00003
Xe2 0.00002 0.00010 0.00008
Xe3 -0.00065 0.00000 -0.00020
Xe4 0.00070 0.00009 0.00028
Xe5 0.00011 0.00009 -0.00003
Xe6 -0.00004 -0.00010 -0.00001
Xe7 -0.00061 0.00007 -0.00035
Xe8 0.00068 -0.00009 0.00028

O11 moved by 0.00000 0.01500 0.00000
O1 0.00028 -0.00052 0.00039
O2 -0.01471 0.01012 0.00044
O3 0.00309 -0.00005 -0.00087
O4 -0.00345 0.00159 0.00100
O5 0.00508 -0.00749 -0.00530
O6 -0.00048 0.00103 0.00129
O7 0.01365 0.01543 0.00047
O8 0.00202 0.00277 -0.00041
O9 -0.00030 -0.00275 -0.00126
O10 -0.00050 0.00036 0.00012
O11 -0.01780 -0.05540 0.00639
O12 -0.00048 -0.00006 -0.00120
O13 -0.00439 -0.01986 0.00210
O14 -0.00058 -0.00033 -0.00085
O15 0.00324 0.00125 -0.00103
O16 -0.00292 0.00000 0.00077
O17 -0.00224 -0.00448 -0.00631
O18 -0.00020 0.00098 0.00178
O19 -0.00227 0.00452 0.00011
O20 0.00857 -0.00916 -0.00342
O21 0.00165 -0.00078 -0.00160
O22 -0.00083 -0.00076 0.00107
O23 0.00072 -0.00096 0.00120
O24 -0.00200 0.00666 -0.00117
Mo1 0.00069 -0.00313 0.00084
Mo2 0.01458 0.07068 0.00142
Mo3 -0.00078 -0.00040 0.00088
Mo4 -0.00033 0.01114 -0.00105
Mo5 0.00054 -0.01868 0.00192
Mo6 -0.00027 0.00037 0.00194
Mo7 -0.00024 -0.00203 0.00030
Mo8 0.00065 -0.00016 -0.00001
Xe1 0.00010 -0.00009 -0.00002
Xe2 -0.00010 0.00009 0.00003
Xe3 -0.00068 -0.00007 -0.00025
Xe4 0.00073 0.00009 0.00028
Xe5 0.00010 0.00009 -0.00003
Xe6 -0.00011 -0.00009 0.00003
Xe7 -0.00071 0.00016 -0.00026
Xe8 0.00068 -0.00007 0.00027

O11 moved by 0.00000 -0.01500 0.00000
O1 0.00058 0.00035 0.00119
O2 0.01061 -0.01846 -0.00020
O3 0.00321 -0.00002 -0.00087
O4 -0.00293 -0.00153 0.00077
O5 -0.00430 0.00739 0.00171
O6 -0.00025 -0.00086 0.00208
O7 -0.01410 -0.01502 -0.00197
O8 0.00247 0.00537 0.00015
O9 0.00128 0.00175 0.00054
O10 -0.00049 0.00065 0.00057
O11 0.01406 0.05575 -0.00349
O12 -0.00021 -0.00073 -0.00126
O13 0.00873 0.01151 -0.00230
O14 -0.00030 0.00017 -0.00074
O15 0.00305 -0.00117 -0.00071
O16 -0.00337 -0.00007 0.00098
O17 0.00303 0.00461 0.00315
O18 -0.00051 -0.00115 0.00151
O19 -0.00222 0.00360 0.00014
O20 -0.00784 0.00961 0.00512
O21 -0.00068 0.00178 0.00090
O22 -0.00018 -0.00024 -0.00033
O23 -0.00016 0.00017 0.00123
O24 0.00120 -0.00587 -0.00130
Mo1 0.00040 -0.00030 0.00010
Mo2 -0.01130 -0.06689 -0.00284
Mo3 -0.00131 -0.00120 0.00070
Mo4 0.00207 -0.00951 -0.00071
Mo5 0.00049 0.02206 -0.00097
Mo6 -0.00076 -0.00378 -0.00284
Mo7 -0.00177 0.00359 0.00131
Mo8 0.00152 -0.00143 -0.00157
Xe1 0.00010 -0.00009 -0.00003
Xe2 -0.00010 0.00009 0.00003
Xe3 -0.00070 -0.00010 -0.00028
Xe4 0.00065 0.00008 0.00025
Xe5 0.00010 0.00009 -0.00002
Xe6 -0.00009 -0.00009 0.00002
Xe7 -0.00066 0.00001 -0.00027
Xe8 0.00070 -0.00009 0.00026

O11 moved by -0.00154 0.00000 0.01492
O1 0.00192 -0.00416 0.00282
O2 -0.00448 -0.00106 -0.00297
O3 0.00368 -0.00003 -0.00100
O4 -0.00128 0.00029 0.00123
O5 -0.03722 -0.00205 0.00862
O6 -0.00008 -0.00013 0.00268
O7 0.00027 0.00178 -0.00406
O8 0.00368 0.00768 0.00154
O9 0.00905 -0.00089 0.00450
O10 -0.00071 0.00036 0.00291
O11 0.09628 0.00696 -0.08467
O12 0.00099 -0.00035 -0.00095
O13 -0.00024 0.00914 -0.00416
O14 0.00003 0.00197 0.00005
O15 0.00274 0.00029 -0.00058
O16 -0.00481 0.00017 0.00167
O17 0.01629 -0.00118 0.02666
O18 -0.00047 -0.00046 0.00052
O19 -0.00170 0.00215 0.00100
O20 0.00086 -0.01542 -0.00595
O21 -0.00925 0.00017 0.00932
O22 0.00085 -0.00106 -0.00281
O23 -0.00207 -0.00033 0.00259
O24 0.00408 0.00016 -0.00183
Mo1 -0.00118 -0.00186 -0.00201
Mo2 -0.08417 0.00230 0.05745
Mo3 -0.00246 -0.00017 -0.00044
Mo4 0.00846 0.00027 0.01304
Mo5 -0.00078 0.00086 0.00411
Mo6 0.00099 -0.00413 -0.02211
Mo7 -0.00328 0.00033 0.00293
Mo8 0.00419 -0.00164 -0.01007
Xe1 0.00010 -0.00009 -0.00004
Xe2 -0.00009 0.00009 0.00002
Xe3 -0.00070 -0.00008 -0.00026
Xe4 0.00040 0.00012 0.00022
Xe5 0.00011 0.00009 -0.00002
Xe6 -0.00009 -0.00009 0.00003
Xe7 -0.00067 0.00009 -0.00025
Xe8 0.00075 -0.00008 0.00026

O11 moved by 0.00154 0.00000 -0.01492
O1 -0.00107 0.00407 -0.00126
O2 -0.00009 -0.00703 0.00323
O3 0.00260 -0.00005 -0.00074
O4 -0.00505 -0.00021 0.00051
O5 0.03697 0.00177 -0.01185
O6 -0.00064 0.00031 0.00063
O7 -0.00122 -0.00166 0.00244
O8 0.00080 0.00038 -0.00180
O9 -0.00779 -0.00014 -0.00510
O10 -0.00027 0.00066 -0.00225
O11 -0.09727 -0.00616 0.08866
O12 -0.00165 -0.00044 -0.00151
O13 0.00481 -0.01758 0.00399
O14 -0.00091 -0.00217 -0.00164
O15 0.00355 -0.00021 -0.00116
O16 -0.00145 -0.00025 0.00007
O17 -0.01596 0.00143 -0.03038
O18 -0.00025 0.00030 0.00283
O19 -0.00281 0.00601 -0.00076
O20 0.00006 0.01582 0.00765
O21 0.01048 0.00086 -0.01019
O22 -0.00186 0.00007 0.00360
O23 0.00274 -0.00045 -0.00015
O24 -0.00481 0.00063 -0.00063
Mo1 0.00227 -0.00157 0.00298
Mo2 0.08603 0.00123 -0.05978
Mo3 0.00036 -0.00143 0.00203
Mo4 -0.00663 0.00131 -0.01467
Mo5 0.00189 0.00257 -0.00317
Mo6 -0.00209 0.00069 0.02120
Mo7 0.00117 0.00124 -0.00136
Mo8 -0.00210 0.00005 0.00856
Xe1 0.00010 -0.00009 -0.00002
Xe2 -0.00011 0.00009 0.00003
Xe3 -0.00068 -0.00009 -0.00027
Xe4 0.00098 0.00004 0.00032
Xe5 0.00009 0.00009 -0.00004
Xe6 -0.00011 -0.00009 0.00002
Xe7 -0.00070 0.00008 -0.00028
Xe8 0.00062 -0.00009 0.00027

O11 moved by 0.01500 0.00000 0.00002
O1 -0.00186 -0.00005 -0.00220
O2 0.00700 -0.04054 -0.00317
O3 0.00308 -0.00025 0.00045
O4 0.03061 0.00217 -0.00864
O5 0.00915 0.00620 -0.06334
O6 -0.00348 -0.00026 0.00775
O7 0.00983 0.03735 -0.00224
O8 0.00007 0.00286 -0.00305
O9 0.00753 -0.00159 0.01801
O10 -0.00255 0.00133 -0.00641
O11 -0.62838 -0.01467 0.02868
O12 -0.02090 -0.00053 -0.00203
O13 0.01786 -0.06535 0.01068
O14 -0.00477 -0.00685 -0.00288
O15 0.00604 0.00037 0.00011
O16 -0.00242 0.00006 0.00246
O17 0.00170 -0.00159 0.01617
O18 -0.00185 -0.00042 -0.00290
O19 -0.00651 0.01131 -0.00144
O20 0.01438 0.06008 0.01980
O21 0.01168 0.00088 -0.02342
O22 -0.00590 0.00143 0.01263
O23 -0.02419 -0.00082 -0.00367
O24 -0.03634 0.00200 -0.00043
Mo1 0.02132 -0.00161 0.00111
Mo2 0.54502 0.01389 -0.03366
Mo3 0.01097 -0.00147 -0.00048
Mo4 -0.04165 -0.00289 0.01915
Mo5 0.03802 0.00003 0.00484
Mo6 0.01681 0.00163 0.01873
Mo7 0.01483 -0.00250 -0.00523
Mo8 0.01534 -0.00011 0.00486
Xe1 0.00002 -0.00010 0.00002
Xe2 -0.00019 0.00008 -0.00004
Xe3 -0.00085 -0.00008 -0.00036
Xe4 0.00062 0.00000 0.00039
Xe5 0.00003 0.00009 -0.00006
Xe6 -0.00010 -0.00008 0.00005
Xe7 -0.00050 0.00008 -0.00039
Xe8 0.00052 -0.00006 0.00015

O11 moved by -0.01500 0.00000 -0.00002
O1 0.00280 -0.00027 0.00384
O2 -0.01145 0.03167 0.00330
O3 0.00325 0.00017 -0.00221
O4 -0.03570 -0.00203 0.01015
O5 -0.00791 -0.00658 0.06185
O6 0.00273 0.00046 -0.00449
O7 -0.01067 -0.03643 0.00066
O8 0.00449 0.00542 0.00285
O9 -0.00652 0.00055 -0.01815
O10 0.00157 -0.00033 0.00721
O11 0.67278 0.01723 -0.03150
O12 0.02022 -0.00026 -0.00043
O13 -0.01362 0.05846 -0.01113
O14 0.00386 0.00663 0.00128
O15 0.00014 -0.00029 -0.00184
O16 -0.00390 -0.00013 -0.00069
O17 -0.00069 0.00180 -0.01886
O18 0.00108 0.00022 0.00618
O19 0.00197 -0.00312 0.00168
O20 -0.01373 -0.06112 -0.01872
O21 -0.01052 0.00018 0.02246
O22 0.00498 -0.00247 -0.01213
O23 0.02478 0.00005 0.00621
O24 0.03541 -0.00120 -0.00196
Mo1 -0.02014 -0.00181 -0.00007
Mo2 -0.59453 -0.01197 0.03574
Mo3 -0.01318 -0.00010 0.00210
Mo4 0.04611 0.00433 -0.01956
Mo5 -0.03611 0.00342 -0.00383
Mo6 -0.01791 -0.00517 -0.02050
Mo7 -0.01702 0.00416 0.00688
Mo8 -0.01302 -0.00152 -0.00659
Xe1 0.00018 -0.00008 -0.00007
Xe2 -0.00001 0.00010 0.00009
Xe3 -0.00053 -0.00009 -0.00017
Xe4 0.00077 0.00017 0.00014
Xe5 0.00016 0.00009 0.00001
Xe6 -0.00010 -0.00010 0.00000
Xe7 -0.00087 0.00008 -0.00014
Xe8 0.00086 -0.00011 0.00039

Mo1 moved by 0.00000 0.01500 0.00000
O1 0.00025 0.00101 0.00095
O2 -0.00239 -0.00214 0.00210
O3 0.00260 0.00012 -0.00070
O4 -0.00372 -0.00040 0.00099
O5 0.00077 -0.00164 -0.00062
O6 0.01270 0.05878 -0.07109
O7 -0.00027 0.00046 0.00154
O8 0.00328 0.00767 0.00019
O9 0.00033 -0.01567 -0.00020
O10 -0.00091 0.00109 0.00013
O11 0.00044 -0.00102 0.00110
O12 0.01267 0.06834 0.00089
O13 0.00231 -0.00505 -0.00016
O14 0.08139 0.16118 0.08639
O15 0.00288 0.00009 -0.00083
O16 -0.00208 -0.01962 0.00347
O17 0.00050 -0.00070 -0.00212
O18 -0.00266 0.01551 0.01303
O19 -0.09198 0.17377 0.00270
O20 0.00075 0.00083 0.00096
O21 0.00036 -0.02287 0.00166
O22 -0.00095 -0.00045 0.00088
O23 0.00244 -0.02080 0.00220
O24 -0.00362 0.00247 0.00084
Mo1 -0.02224 -0.70168 0.00818
Mo2 -0.00113 0.00423 -0.00151
Mo3 0.00180 -0.00346 0.00054
Mo4 0.00223 0.01009 0.00005
Mo5 0.00350 -0.01160 -0.02191
Mo6 -0.00372 0.00542 0.00011
Mo7 -0.00012 0.00015 0.00027
Mo8 0.00490 0.29621 -0.03012
Xe1 0.00009 -0.00009 -0.00002
Xe2 -0.00009 0.00015 0.00003
Xe3 -0.00104 -0.00035 -0.00018
Xe4 0.00070 0.00008 0.00027
Xe5 0.00009 0.00009 -0.00003
Xe6 -0.00010 -0.00005 0.00002
Xe7 -0.00063 -0.00009 -0.00025
Xe8 0.00068 -0.00007 0.00027

Mo1 moved by 0.00000 -0.01500 0.00000
O1 0.00066 -0.00163 0.00072
O2 -0.00220 -0.00614 -0.00187
O3 0.00352 -0.00021 -0.00098
O4 -0.00259 0.00047 0.00080
O5 -0.00001 0.00147 -0.00265
O6 -0.01272 -0.06022 0.07719
O7 -0.00060 -0.00032 -0.00326
O8 0.00130 0.00090 -0.00038
O9 0.00052 0.01476 -0.00021
O10 -0.00018 -0.00009 0.00054
O11 0.00024 0.00181 0.00136
O12 -0.01315 -0.06920 -0.00285
O13 0.00222 -0.00316 -0.00008
O14 -0.07207 -0.14394 -0.07898
O15 0.00339 -0.00001 -0.00092
O16 -0.00354 0.01959 -0.00177
O17 0.00028 0.00087 -0.00128
O18 0.00258 -0.01566 -0.01175
O19 0.09966 -0.18652 0.00012
O20 0.00016 -0.00058 0.00064
O21 0.00034 0.02405 -0.00137
O22 -0.00016 -0.00056 0.00005
O23 -0.00095 0.01995 0.00013
O24 0.00320 -0.00168 -0.00331
Mo1 -0.00188 0.70378 -0.02144
Mo2 -0.00004 -0.00082 0.00056
Mo3 -0.00287 0.00184 0.00107
Mo4 0.00002 -0.00836 -0.00230
Mo5 -0.00248 0.01520 0.02404
Mo6 0.00151 -0.00884 -0.00113
Mo7 -0.00207 0.00143 0.00121
Mo8 -0.00233 -0.29850 0.02822
Xe1 0.00010 -0.00009 -0.00003
Xe2 -0.00011 0.00003 0.00002
Xe3 -0.00038 0.00018 -0.00032
Xe4 0.00068 0.00008 0.00026
Xe5 0.00010 0.00009 -0.00002
Xe6 -0.00009 -0.00013 0.00003
Xe7 -0.00077 0.00026 -0.00031
Xe8 0.00069 -0.00010 0.00026

Mo1 moved by -0.00154 0.00000 0.01492
O1 0.00077 0.00047 0.00166
O2 -0.00669 -0.01680 -0.01765
O3 0.00528 0.00014 -0.00138
O4 -0.00322 -0.00007 -0.00064
O5 -0.00091 0.00108 -0.00347
O6 -0.05746 -0.08448 0.52063
O7 -0.00295 0.00680 -0.02042
O8 0.00259 0.00445 0.00063
O9 0.00289 0.00010 0.00015
O10 0.00034 0.00014 0.00337
O11 -0.00115 0.00074 -0.00123
O12 -0.09296 0.00063 0.05522
O13 0.00129 -0.00103 -0.00147
O14 0.04023 0.08095 0.07099
O15 0.00443 0.00000 -0.00102
O16 -0.00802 -0.00324 0.00141
O17 0.00077 0.00055 -0.00154
O18 0.01240 -0.01059 -0.08343
O19 0.01412 -0.04125 0.04380
O20 -0.00028 -0.00274 -0.00048
O21 -0.00083 -0.00080 -0.00256
O22 0.00112 -0.00079 -0.00181
O23 0.00068 -0.00184 0.00505
O24 0.01761 -0.00197 -0.02126
Mo1 0.09848 0.00816 -0.75084
Mo2 0.00450 0.00075 0.00758
Mo3 -0.00885 -0.00114 -0.00114
Mo4 -0.00354 0.00100 0.01531
Mo5 -0.02672 0.02511 0.19793
Mo6 -0.00214 -0.00260 -0.00682
Mo7 -0.00491 0.00086 0.00471
Mo8 0.01196 0.03782 -0.01133
Xe1 0.00012 -0.00010 -0.00003
Xe2 -0.00002 0.00010 0.00001
Xe3 0.00004 -0.00033 -0.00049
Xe4 0.00067 0.00008 0.00026
Xe5 0.00012 0.00009 -0.00003
Xe6 -0.00013 -0.00009 0.00004
Xe7 -0.00032 -0.00004 0.00003
Xe8 0.00070 -0.00008 0.00025

Mo1 moved by 0.00154 0.00000 -0.01492
O1 0.00004 -0.00069 -0.00008
O2 0.00198 0.00807 0.01786
O3 0.00083 -0.00023 -0.00030
O4 -0.00316 0.00014 0.00242
O5 0.00166 -0.00126 0.00003
O6 0.06349 0.09378 -0.56809
O7 0.00188 -0.00610 0.01882
O8 0.00182 0.00374 -0.00087
O9 -0.00197 -0.00135 -0.00120
O10 -0.00134 0.00087 -0.00289
O11 0.00194 0.00004 0.00372
O12 0.09302 -0.00095 -0.06034
O13 0.00326 -0.00709 0.00123
O14 -0.04005 -0.07917 -0.07404
O15 0.00194 0.00007 -0.00075
O16 0.00203 0.00312 0.00034
O17 -0.00006 -0.00035 -0.00161
O18 -0.01304 0.00960 0.08700
O19 -0.01874 0.04981 -0.04475
O20 0.00121 0.00289 0.00208
O21 0.00159 0.00178 0.00276
O22 -0.00207 -0.00021 0.00264
O23 -0.00031 0.00103 -0.00261
O24 -0.01788 0.00273 0.01871
Mo1 -0.10593 -0.02385 0.80584
Mo2 -0.00578 0.00270 -0.00858
Mo3 0.00747 -0.00041 0.00264
Mo4 0.00590 0.00069 -0.01727
Mo5 0.02761 -0.02123 -0.19422
Mo6 0.00126 -0.00083 0.00578
Mo7 0.00236 0.00075 -0.00309
Mo8 -0.00967 -0.03846 0.00886
Xe1 0.00008 -0.00009 -0.00002
Xe2 -0.00018 0.00008 0.00004
Xe3 -0.00152 0.00017 -0.00004
Xe4 0.00071 0.00009 0.00027
Xe5 0.00008 0.00009 -0.00002
Xe6 -0.00007 -0.00010 0.00001
Xe7 -0.00108 0.00021 -0.00058
Xe8 0.00068 -0.00009 0.00028

Mo1 moved by 0.01500 0.00000 0.00002
O1 -0.00660 -0.01847 0.00257
O2 0.00789 0.01321 0.00335
O3 -0.01230 -0.00071 0.00149
O4 0.00241 0.00026 -0.00107
O5 0.00174 0.00121 -0.00981
O6 0.07290 0.01451 -0.06207
O7 0.01019 -0.01824 0.00363
O8 -0.00414 0.02172 0.00096
O9 0.00347 -0.00123 0.01517
O10 -0.00814 0.00081 -0.00731
O11 0.02087 0.00054 0.00163
O12 0.54509 0.01175 -0.02608
O13 0.00400 -0.00897 0.00047
O14 0.10355 0.09768 0.05440
O15 -0.00110 0.00002 -0.00202
O16 -0.00679 -0.00028 0.00033
O17 0.00007 -0.00036 0.00141
O18 0.02027 -0.00039 0.02817
O19 0.10726 -0.10511 0.01326
O20 0.00236 0.00469 0.00219
O21 0.01010 -0.00294 -0.02696
O22 -0.00729 -0.00017 0.01455
O23 0.03726 -0.00041 0.00372
O24 0.01685 0.00013 0.00195
Mo1 -0.90304 -0.01034 0.00218
Mo2 -0.01556 0.00117 0.00312
Mo3 0.08043 0.00036 0.00131
Mo4 -0.02205 0.00217 -0.00001
Mo5 -0.02984 -0.00116 -0.02912
Mo6 -0.01235 0.00090 -0.00340
Mo7 -0.00322 -0.00016 -0.00439
Mo8 -0.01566 -0.00228 0.01524
Xe1 0.00010 -0.00007 0.00000
Xe2 -0.00006 0.00008 -0.00006
Xe3 -0.00044 0.00013 0.00005
Xe4 0.00078 0.00011 0.00036
Xe5 0.00018 0.00008 -0.00005
Xe6 -0.00005 -0.00009 0.00008
Xe7 0.00033 -0.00004 0.00040
Xe8 0.00056 -0.00010 0.00040

Mo1 moved by -0.01500 0.00000 -0.00002
O1 0.00758 0.01860 -0.00103
O2 -0.01241 -0.02151 -0.00310
O3 0.01867 0.00065 -0.00330
O4 -0.00860 -0.00019 0.00286
O5 -0.00107 -0.00140 0.00664
O6 -0.07597 -0.01463 0.06699
O7 -0.01106 0.01849 -0.00530
O8 0.00873 -0.01390 -0.00122
O9 -0.00247 0.00027 -0.01607
O10 0.00720 0.00020 0.00808
O11 -0.02058 0.00024 0.00082
O12 -0.59444 -0.01420 0.02742
O13 0.00043 0.00096 -0.00075
O14 -0.10347 -0.09176 -0.05335
O15 0.00736 0.00006 0.00029
O16 0.00109 0.00020 0.00136
O17 0.00064 0.00053 -0.00478
O18 -0.02136 0.00026 -0.02662
O19 -0.11034 0.10606 -0.01202
O20 -0.00156 -0.00464 -0.00065
O21 -0.00932 0.00408 0.02695
O22 0.00641 -0.00085 -0.01413
O23 -0.03685 -0.00036 -0.00126
O24 -0.01791 0.00062 -0.00468
Mo1 0.95457 0.01006 -0.00947
Mo2 0.01488 0.00227 -0.00409
Mo3 -0.08376 -0.00197 0.00024
Mo4 0.02427 -0.00054 -0.00175
Mo5 0.03075 0.00477 0.03127
Mo6 0.01149 -0.00433 0.00251
Mo7 0.00134 0.00178 0.00613
Mo8 0.01734 0.00028 -0.01687
Xe1 0.00010 -0.00011 -0.00005
Xe2 -0.00014 0.00010 0.00012
Xe3 -0.00110 -0.00030 -0.00049
Xe4 0.00059 0.00006 0.00017
Xe5 0.00002 0.00010 0.00000
Xe6 -0.00015 -0.00009 -0.00003
Xe7 -0.00173 0.00021 -0.00096
Xe8 0.00082 -0.00007 0.00013

Mo3 moved by 0.00000 0.01500 0.00000
O1 0.04358 0.02123 0.03959
O2 -0.00245 -0.00438 0.00006
O3 0.01866 0.02886 -0.00359
O4 -0.00326 0.00003 0.00089
O5 -0.00057 -0.01373 0.00004
O6 -0.00041 0.00073 0.00181
O7 -0.00049 0.00043 -0.00092
O8 -0.04551 0.03044 0.02146
O9 0.00058 -0.00075 -0.00057
O10 0.00949 0.03879 -0.04376
O11 -0.00035 0.00079 0.00179
O12 -0.00485 0.00995 -0.00220
O13 0.00414 -0.00580 0.00111
O14 -0.00131 -0.00108 -0.00178
O15 0.00100 0.00157 0.00051
O16 -0.00299 -0.00020 0.00078
O17 -0.00036 -0.02095 0.00048
O18 -0.00052 0.00020 0.00181
O19 -0.00127 0.00433 0.00088
O20 -0.00092 0.00034 0.00186
O21 0.00051 0.00034 -0.00020
O22 -0.00236 0.01245 0.00804
O23 0.00391 -0.00322 0.00198
O24 -0.00091 0.00102 -0.00048
Mo1 0.00189 -0.00436 0.00022
Mo2 0.00075 0.01102 -0.00042
Mo3 -0.02231 -0.39546 0.02709
Mo4 0.00127 0.00119 -0.00060
Mo5 0.00143 0.00108 0.00053
Mo6 0.00152 0.29528 -0.03844
Mo7 0.00254 -0.01262 -0.01633
Mo8 -0.00031 0.00187 -0.00123
Xe1 0.00007 -0.00014 -0.00003
Xe2 -0.00009 0.00009 0.00003
Xe3 -0.00068 -0.00008 -0.00027
Xe4 0.00042 0.00086 0.00000
Xe5 0.00017 0.00005 -0.00005
Xe6 -0.00010 -0.00009 0.00003
Xe7 -0.00069 0.00008 -0.00027
Xe8 0.00079 -0.00015 0.00018

Mo3 moved by 0.00000 -0.01500 0.00000
O1 -0.04074 -0.03805 -0.03772
O2 -0.00204 -0.00373 0.00020
O3 -0.00707 -0.02881 0.00281
O4 -0.00304 0.00004 0.00085
O5 0.00115 0.01366 -0.00281
O6 -0.00033 -0.00056 0.00166
O7 -0.00038 -0.00027 -0.00065
O8 0.05167 -0.00626 -0.01664
O9 0.00041 -0.00025 -0.00012
O10 -0.01039 -0.03864 0.04736
O11 0.00103 -0.00001 0.00067
O12 0.00235 -0.01072 -0.00042
O13 0.00050 -0.00273 -0.00157
O14 0.00037 0.00074 0.00013
O15 0.00538 -0.00151 -0.00238
O16 -0.00333 0.00013 0.00096
O17 0.00082 0.02125 -0.00331
O18 -0.00019 -0.00038 0.00141
O19 -0.00330 0.00397 -0.00069
O20 0.00187 -0.00003 -0.00031
O21 0.00049 0.00066 -0.00056
O22 0.00176 -0.01336 -0.00883
O23 -0.00274 0.00240 0.00038
O24 0.00050 -0.00024 -0.00203
Mo1 -0.00044 0.00094 0.00072
Mo2 -0.00195 -0.00743 -0.00101
Mo3 0.01091 0.39559 -0.03489
Mo4 0.00086 0.00041 -0.00098
Mo5 -0.00051 0.00235 0.00044
Mo6 -0.00113 -0.29937 0.03795
Mo7 -0.00505 0.01431 0.01931
Mo8 0.00243 -0.00347 -0.00032
Xe1 0.00014 -0.00004 -0.00001
Xe2 -0.00010 0.00009 0.00003
Xe3 -0.00070 -0.00009 -0.00027
Xe4 0.00095 -0.00069 0.00052
Xe5 0.00004 0.00013 -0.00001
Xe6 -0.00010 -0.00009 0.00003
Xe7 -0.00068 0.00008 -0.00027
Xe8 0.00059 -0.00002 0.00036

Mo3 moved by -0.00154 0.00000 0.01492
O1 0.00576 -0.03823 0.03675
O2 -0.00168 -0.00201 0.00007
O3 -0.05069 -0.00427 0.05881
O4 -0.00248 0.00001 0.00093
O5 -0.00203 0.00068 -0.00255
O6 -0.00027 0.00017 0.00098
O7 0.00016 -0.00215 -0.00067
O8 -0.00440 0.03953 0.03883
O9 0.00023 -0.00049 -0.00017
O10 -0.08050 -0.05282 0.43492
O11 -0.00229 0.00045 -0.00009
O12 0.02302 -0.00040 0.01396
O13 -0.00053 0.00312 -0.01644
O14 0.00005 0.00295 -0.00015
O15 0.01897 -0.00134 -0.01546
O16 -0.00298 -0.00001 0.00117
O17 -0.00099 -0.00019 -0.00256
O18 0.00044 -0.00047 0.00060
O19 -0.00137 0.00069 0.00084
O20 -0.00395 -0.01409 -0.01416
O21 -0.00015 0.00055 0.00004
O22 0.02049 -0.01000 -0.08567
O23 -0.00704 0.00016 0.00277
O24 0.00378 -0.00043 -0.01045
Mo1 -0.00725 -0.00221 -0.00139
Mo2 0.00296 0.00283 0.01645
Mo3 0.11442 0.02819 -0.64943
Mo4 0.00123 0.00096 -0.00065
Mo5 -0.00430 0.00227 0.00423
Mo6 0.01681 0.02815 -0.01027
Mo7 -0.03961 0.01917 0.20026
Mo8 0.00396 -0.00048 -0.00203
Xe1 0.00012 -0.00007 -0.00004
Xe2 -0.00012 0.00009 0.00001
Xe3 -0.00071 -0.00009 -0.00029
Xe4 0.00144 -0.00006 0.00057
Xe5 0.00002 0.00010 -0.00001
Xe6 -0.00011 -0.00009 0.00004
Xe7 -0.00069 0.00009 -0.00027
Xe8 0.00027 -0.00022 0.00052

Mo3 moved by 0.00154 0.00000 -0.01492
O1 -0.00438 0.03808 -0.03583
O2 -0.00286 -0.00619 0.00017
O3 0.06057 0.00466 -0.06351
O4 -0.00384 0.00006 0.00082
O5 0.00271 -0.00116 -0.00106
O6 -0.00049 0.00001 0.00225
O7 -0.00107 0.00239 -0.00094
O8 0.00921 -0.03070 -0.03988
O9 0.00078 -0.00051 -0.00063
O10 0.09003 0.05975 -0.48070
O11 0.00275 0.00033 0.00262
O12 -0.02442 -0.00031 -0.01709
O13 0.00485 -0.01077 0.01617
O14 -0.00090 -0.00316 -0.00143
O15 -0.01270 0.00136 0.01356
O16 -0.00329 -0.00007 0.00056
O17 0.00158 0.00036 0.00005
O18 -0.00120 0.00031 0.00276
O19 -0.00311 0.00747 -0.00058
O20 0.00463 0.01366 0.01566
O21 0.00114 0.00046 -0.00069
O22 -0.02109 0.00827 0.08680
O23 0.00828 -0.00100 -0.00039
O24 -0.00472 0.00121 0.00796
Mo1 0.00856 -0.00120 0.00234
Mo2 -0.00349 0.00072 -0.01777
Mo3 -0.13053 -0.03726 0.70010
Mo4 0.00100 0.00063 -0.00091
Mo5 0.00571 0.00114 -0.00329
Mo6 -0.01853 -0.03063 0.00850
Mo7 0.03711 -0.01708 -0.19553
Mo8 -0.00206 -0.00111 0.00045
Xe1 0.00006 -0.00011 -0.00001
Xe2 -0.00008 0.00009 0.00004
Xe3 -0.00067 -0.00007 -0.00024
Xe4 -0.00004 0.00022 -0.00002
Xe5 0.00020 0.00008 -0.00005
Xe6 -0.00009 -0.00009 0.00001
Xe7 -0.00069 0.00008 -0.00026
Xe8 0.00109 0.00006 0.00001

Mo3 moved by 0.01500 0.00000 0.00002
O1 0.04534 -0.04430 0.00252
O2 -0.00344 -0.00696 0.00080
O3 0.71636 0.01090 0.02573
O4 -0.00776 0.00011 0.00011
O5 0.00408 -0.00103 0.00274
O6 -0.00756 -0.00165 0.02172
O7 -0.00158 0.00380 -0.00013
O8 0.04821 0.04843 0.01284
O9 0.00013 -0.00093 0.00463
O10 0.08388 0.01266 -0.08312
O11 0.01253 0.00065 0.00108
O12 -0.04333 -0.00163 0.00221
O13 0.00996 -0.01400 0.00436
O14 -0.00917 -0.02513 -0.00837
O15 0.01051 -0.00022 0.00119
O16 -0.01046 -0.00008 0.00064
O17 0.00350 0.00023 -0.00505
O18 -0.00232 -0.00006 -0.00974
O19 -0.01125 0.02962 -0.00490
O20 0.00800 0.01006 0.00564
O21 0.00213 -0.00041 -0.00638
O22 0.01560 -0.00041 0.04127
O23 0.01679 -0.00117 0.00060
O24 0.01396 0.00083 0.00340
Mo1 0.08355 0.00063 0.00086
Mo2 -0.02372 0.00282 -0.00768
Mo3 -0.92702 -0.01661 0.02461
Mo4 0.00159 0.00100 -0.00060
Mo5 -0.00186 0.00074 -0.00340
Mo6 -0.01771 -0.00538 0.00860
Mo7 -0.01782 -0.00291 -0.03888
Mo8 0.00482 0.00059 0.00266
Xe1 0.00065 -0.00005 0.00067
Xe2 0.00005 0.00010 0.00000
Xe3 -0.00073 -0.00002 -0.00020
Xe4 0.00166 -0.00018 0.00140
Xe5 0.00074 0.00002 -0.00058
Xe6 0.00002 -0.00008 0.00004
Xe7 -0.00061 0.00004 -0.00012
Xe8 0.00223 -0.00004 -0.00116

Mo3 moved by -0.01500 0.00000 -0.00002
O1 -0.04535 0.04352 -0.00085
O2 -0.00101 -0.00117 -0.00053
O3 -0.77202 -0.01234 -0.02831
O4 0.00157 -0.00003 0.00163
O5 -0.00331 0.00085 -0.00630
O6 0.00673 0.00181 -0.01831
O7 0.00075 -0.00362 -0.00143
O8 -0.04458 -0.03980 -0.01308
O9 0.00093 -0.00009 -0.00536
O10 -0.08687 -0.01168 0.08285
O11 -0.01161 0.00013 0.00143
O12 0.04438 0.00077 -0.00396
O13 -0.00549 0.00586 -0.00459
O14 0.00824 0.02461 0.00671
O15 -0.00465 0.00027 -0.00312
O16 0.00432 0.00000 0.00108
O17 -0.00284 0.00005 0.00230
O18 0.00158 -0.00010 0.01284
O19 0.00670 -0.02115 0.00510
O20 -0.00714 -0.00990 -0.00405
O21 -0.00104 0.00141 0.00560
O22 -0.01702 -0.00057 -0.04122
O23 -0.01505 0.00036 0.00178
O24 -0.01440 -0.00004 -0.00583
Mo1 -0.08066 -0.00404 0.00029
Mo2 0.02259 0.00061 0.00656
Mo3 0.98873 0.01658 -0.02187
Mo4 0.00022 0.00059 -0.00097
Mo5 0.00271 0.00268 0.00438
Mo6 0.01526 0.00178 -0.00972
Mo7 0.01559 0.00462 0.04120
Mo8 -0.00329 -0.00216 -0.00422
Xe1 -0.00044 -0.00014 -0.00072
Xe2 -0.00026 0.00008 0.00005
Xe3 -0.00065 -0.00015 -0.00033
Xe4 -0.00026 0.00033 -0.00086
Xe5 -0.00054 0.00016 0.00053
Xe6 -0.00022 -0.00010 0.00001
Xe7 -0.00076 0.00013 -0.00041
Xe8 -0.00087 -0.00012 0.00172

Xe1 moved by 0.00000 0.01500 0.00000
O1 0.00046 -0.00005 0.00082
O2 -0.00225 -0.00406 0.00013
O3 0.00312 0.00001 -0.00087
O4 -0.00316 0.00002 0.00087
O5 0.00036 -0.00010 -0.00166
O6 -0.00036 0.00009 0.00167
O7 -0.00044 0.00008 -0.00079
O8 0.00223 0.00404 -0.00014
O9 0.00049 -0.00050 -0.00035
O10 -0.00051 0.00053 0.00034
O11 0.00031 0.00039 0.00123
O12 -0.00033 -0.00039 -0.00123
O13 0.00228 -0.00402 -0.00016
O14 -0.00044 -0.00008 -0.00079
O15 0.00311 0.00005 -0.00087
O16 -0.00314 -0.00005 0.00087
O17 0.00036 0.00008 -0.00167
O18 -0.00036 -0.00009 0.00166
O19 -0.00225 0.00406 0.00013
O20 0.00041 0.00006 0.00079
O21 0.00049 0.00050 -0.00036
O22 -0.00050 -0.00050 0.00036
O23 0.00031 -0.00039 0.00123
O24 -0.00033 0.00039 -0.00123
Mo1 0.00054 -0.00171 0.00047
Mo2 -0.00054 0.00177 -0.00047
Mo3 -0.00102 -0.00085 0.00081
Mo4 0.00107 0.00080 -0.00079
Mo5 0.00054 0.00172 0.00048
Mo6 -0.00053 -0.00167 -0.00048
Mo7 -0.00100 0.00076 0.00079
Mo8 0.00106 -0.00079 -0.00079
Xe1 -0.00157 -0.01210 0.00074
Xe2 0.00072 0.00364 -0.00083
Xe3 -0.00075 -0.00005 -0.00024
Xe4 0.00155 0.00526 0.00037
Xe5 0.00009 -0.00071 0.00002
Xe6 -0.00010 0.00396 -0.00008
Xe7 -0.00067 0.00013 -0.00025
Xe8 0.00072 -0.00023 0.00026

Xe1 moved by 0.00000 -0.01500 0.00000
O1 0.00041 -0.00011 0.00077
O2 -0.00224 -0.00406 0.00013
O3 0.00317 -0.00009 -0.00088
O4 -0.00314 0.00005 0.00087
O5 0.00036 -0.00007 -0.00167
O6 -0.00036 0.00009 0.00166
O7 -0.00043 0.00008 -0.00079
O8 0.00227 0.00409 -0.00011
O9 0.00050 -0.00050 -0.00036
O10 -0.00048 0.00047 0.00037
O11 0.00033 0.00039 0.00123
O12 -0.00030 -0.00039 -0.00123
O13 0.00221 -0.00410 -0.00010
O14 -0.00043 -0.00009 -0.00079
O15 0.00318 0.00002 -0.00087
O16 -0.00316 -0.00002 0.00088
O17 0.00036 0.00009 -0.00166
O18 -0.00036 -0.00009 0.00166
O19 -0.00224 0.00407 0.00012
O20 0.00046 0.00010 0.00079
O21 0.00049 0.00050 -0.00035
O22 -0.00049 -0.00051 0.00035
O23 0.00032 -0.00039 0.00123
O24 -0.00030 0.00039 -0.00123
Mo1 0.00051 -0.00172 0.00048
Mo2 -0.00052 0.00166 -0.00049
Mo3 -0.00111 -0.00074 0.00077
Mo4 0.00105 0.00080 -0.00079
Mo5 0.00051 0.00171 0.00048
Mo6 -0.00053 -0.00176 -0.00047
Mo7 -0.00113 0.00084 0.00080
Mo8 0.00107 -0.00080 -0.00079
Xe1 0.00177 0.01194 -0.00079
Xe2 -0.00101 -0.00350 0.00098
Xe3 -0.00062 -0.00012 -0.00030
Xe4 0.00000 -0.00507 0.00018
Xe5 0.00011 0.00088 -0.00007
Xe6 -0.00017 -0.00414 0.00001
Xe7 -0.00070 0.00004 -0.00028
Xe8 0.00065 0.00006 0.00027

Xe1 moved by -0.00154 0.00000 0.01492
O1 0.00039 0.00004 0.00076
O2 -0.00224 -0.00405 0.00013
O3 0.00309 -0.00001 -0.00038
O4 -0.00314 0.00004 0.00089
O5 0.00036 -0.00009 -0.00161
O6 -0.00036 0.00009 0.00167
O7 -0.00043 0.00008 -0.00078
O8 0.00221 0.00395 -0.00017
O9 0.00050 -0.00050 -0.00035
O10 -0.00054 0.00050 0.00048
O11 0.00037 0.00039 0.00122
O12 -0.00038 -0.00039 -0.00124
O13 0.00229 -0.00418 -0.00009
O14 -0.00044 -0.00008 -0.00079
O15 0.00306 -0.00002 -0.00044
O16 -0.00314 -0.00004 0.00086
O17 0.00037 0.00008 -0.00172
O18 -0.00036 -0.00009 0.00165
O19 -0.00225 0.00406 0.00012
O20 0.00048 0.00021 0.00082
O21 0.00050 0.00050 -0.00037
O22 -0.00045 -0.00051 0.00016
O23 0.00029 -0.00039 0.00123
O24 -0.00029 0.00039 -0.00122
Mo1 0.00055 -0.00171 0.00047
Mo2 -0.00062 0.00171 -0.00051
Mo3 -0.00043 -0.00081 0.00084
Mo4 0.00103 0.00080 -0.00081
Mo5 0.00050 0.00171 0.00047
Mo6 -0.00048 -0.00171 -0.00045
Mo7 -0.00168 0.00082 0.00076
Mo8 0.00107 -0.00080 -0.00078
Xe1 0.00214 0.00084 -0.01932
Xe2 -0.00126 -0.00091 0.00120
Xe3 -0.00130 -0.00006 -0.00001
Xe4 0.00081 0.00012 -0.00009
Xe5 -0.00153 0.00006 0.01581
Xe6 0.00083 -0.00005 0.00139
Xe7 -0.00023 0.00010 0.00007
Xe8 0.00073 -0.00009 0.00009

Xe1 moved by 0.00154 0.00000 -0.01492
O1 0.00048 -0.00020 0.00082
O2 -0.00225 -0.00407 0.00012
O3 0.00322 -0.00006 -0.00135
O4 -0.00316 0.00004 0.00085
O5 0.00036 -0.00008 -0.00172
O6 -0.00036 0.00009 0.00165
O7 -0.00044 0.00009 -0.00080
O8 0.00229 0.00417 -0.00009
O9 0.00049 -0.00050 -0.00037
O10 -0.00045 0.00050 0.00022
O11 0.00026 0.00039 0.00123
O12 -0.00026 -0.00039 -0.00122
O13 0.00220 -0.00394 -0.00016
O14 -0.00043 -0.00008 -0.00079
O15 0.00327 0.00009 -0.00131
O16 -0.00316 -0.00004 0.00088
O17 0.00035 0.00009 -0.00160
O18 -0.00036 -0.00009 0.00167
O19 -0.00224 0.00406 0.00013
O20 0.00039 -0.00005 0.00076
O21 0.00049 0.00050 -0.00034
O22 -0.00054 -0.00050 0.00055
O23 0.00034 -0.00039 0.00122
O24 -0.00034 0.00039 -0.00124
Mo1 0.00051 -0.00172 0.00048
Mo2 -0.00044 0.00171 -0.00045
Mo3 -0.00170 -0.00079 0.00074
Mo4 0.00111 0.00080 -0.00078
Mo5 0.00056 0.00171 0.00048
Mo6 -0.00058 -0.00172 -0.00051
Mo7 -0.00045 0.00077 0.00083
Mo8 0.00107 -0.00080 -0.00081
Xe1 -0.00189 -0.00103 0.01928
Xe2 0.00104 0.00107 -0.00113
Xe3 -0.00009 -0.00011 -0.00052
Xe4 0.00055 0.00005 0.00062
Xe5 0.00173 0.00015 -0.01586
Xe6 -0.00105 -0.00014 -0.00135
Xe7 -0.00116 0.00007 -0.00061
Xe8 0.00065 -0.00008 0.00045

Xe1 moved by 0.01500 0.00000 0.00002
O1 0.00041 0.00003 0.00078
O2 -0.00228 -0.00409 0.00012
O3 0.00353 0.00000 -0.00004
O4 -0.00328 0.00003 0.00087
O5 0.00037 -0.00009 -0.00168
O6 -0.00035 0.00009 0.00168
O7 -0.00047 0.00011 -0.00080
O8 0.00221 0.00397 -0.00015
O9 0.00047 -0.00050 -0.00032
O10 -0.00061 0.00051 0.00022
O11 0.00024 0.00039 0.00122
O12 -0.00041 -0.00039 -0.00123
O13 0.00222 -0.00391 -0.00017
O14 -0.00044 -0.00014 -0.00081
O15 0.00383 0.00014 -0.00167
O16 -0.00324 -0.00004 0.00088
O17 0.00035 0.00009 -0.00166
O18 -0.00036 -0.00009 0.00163
O19 -0.00225 0.00412 0.00011
O20 0.00039 -0.00006 0.00075
O21 0.00048 0.00050 -0.00037
O22 -0.00056 -0.00051 0.00045
O23 0.00025 -0.00039 0.00123
O24 -0.00032 0.00040 -0.00122
Mo1 0.00053 -0.00172 0.00050
Mo2 -0.00049 0.00172 -0.00039
Mo3 -0.00052 -0.00083 0.00089
Mo4 0.00122 0.00080 -0.00080
Mo5 0.00061 0.00172 0.00051
Mo6 -0.00048 -0.00171 -0.00050
Mo7 -0.00042 0.00073 0.00077
Mo8 0.00119 -0.00080 -0.00080
Xe1 -0.00705 -0.00177 0.00123
Xe2 0.00081 0.00095 -0.00103
Xe3 0.00056 -0.00013 -0.00075
Xe4 0.00315 0.00084 0.00065
Xe5 -0.00051 0.00010 -0.00171
Xe6 0.00043 -0.00012 0.00102
Xe7 0.00017 0.00010 0.00030
Xe8 0.00063 -0.00005 0.00030

Xe1 moved by -0.01500 0.00000 -0.00002
O1 0.00046 -0.00019 0.00080
O2 -0.00221 -0.00403 0.00014
O3 0.00280 -0.00007 -0.00166
O4 -0.00302 0.00004 0.00088
O5 0.00035 -0.00009 -0.00165
O6 -0.00037 0.00009 0.00165
O7 -0.00040 0.00005 -0.00078
O8 0.00228 0.00415 -0.00011
O9 0.00052 -0.00050 -0.00040
O10 -0.00038 0.00049 0.00048
O11 0.00039 0.00039 0.00124
O12 -0.00023 -0.00039 -0.00123
O13 0.00227 -0.00420 -0.00008
O14 -0.00043 -0.00002 -0.00078
O15 0.00254 -0.00006 -0.00012
O16 -0.00306 -0.00004 0.00087
O17 0.00037 0.00009 -0.00166
O18 -0.00036 -0.00008 0.00170
O19 -0.00224 0.00400 0.00014
O20 0.00048 0.00022 0.00083
O21 0.00051 0.00050 -0.00034
O22 -0.00044 -0.00050 0.00027
O23 0.00038 -0.00039 0.00123
O24 -0.00031 0.00038 -0.00124
Mo1 0.00053 -0.00171 0.00046
Mo2 -0.00056 0.00171 -0.00056
Mo3 -0.00160 -0.00076 0.00071
Mo4 0.00091 0.00079 -0.00079
Mo5 0.00045 0.00171 0.00045
Mo6 -0.00058 -0.00172 -0.00046
Mo7 -0.00169 0.00086 0.00082
Mo8 0.00095 -0.00080 -0.00079
Xe1 0.00720 0.00157 -0.00130
Xe2 -0.00101 -0.00078 0.00110
Xe3 -0.00202 -0.00003 0.00025
Xe4 -0.00172 -0.00066 -0.00010
Xe5 0.00071 0.00008 0.00166
Xe6 -0.00062 -0.00006 -0.00098
Xe7 -0.00160 0.00007 -0.00087
Xe8 0.00075 -0.00011 0.00024

Xe3 moved by 0.00000 0.01500 0.00000
O1 0.00043 -0.00009 0.00079
O2 -0.00238 -0.00377 -0.00004
O3 0.00313 -0.00004 -0.00087
O4 -0.00327 0.00028 0.00059
O5 0.00036 -0.00009 -0.00167
O6 -0.00065 -0.00001 0.00172
O7 -0.00001 0.00055 -0.00045
O8 0.00224 0.00406 -0.00013
O9 0.00041 -0.00060 -0.00042
O10 -0.00050 0.00050 0.00036
O11 0.00032 0.00041 0.00123
O12 -0.00040 -0.00039 -0.00120
O13 0.00224 -0.00406 -0.00013
O14 -0.00073 0.00052 -0.00049
O15 0.00313 0.00004 -0.00087
O16 -0.00325 -0.00012 0.00106
O17 0.00036 0.00009 -0.00166
O18 -0.00036 -0.00010 0.00166
O19 -0.00133 0.00492 -0.00045
O20 0.00043 0.00008 0.00079
O21 0.00048 0.00042 -0.00036
O22 -0.00050 -0.00050 0.00037
O23 0.00032 -0.00032 0.00122
O24 -0.00034 0.00040 -0.00123
Mo1 0.00073 -0.00198 0.00025
Mo2 -0.00050 0.00171 -0.00048
Mo3 -0.00100 -0.00080 0.00079
Mo4 0.00079 0.00158 -0.00098
Mo5 0.00065 0.00154 0.00062
Mo6 -0.00052 -0.00170 -0.00048
Mo7 -0.00102 0.00080 0.00079
Mo8 0.00100 -0.00086 -0.00065
Xe1 0.00005 -0.00005 -0.00001
Xe2 0.00074 0.00527 0.00015
Xe3 -0.00168 -0.00678 -0.00009
Xe4 0.00069 0.00008 0.00027
Xe5 0.00008 0.00014 -0.00004
Xe6 -0.00013 -0.00023 0.00003
Xe7 -0.00067 -0.00083 -0.00027
Xe8 0.00069 -0.00008 0.00027

Xe3 moved by 0.00000 -0.01500 0.00000
O1 0.00044 -0.00007 0.00079
O2 -0.00211 -0.00435 0.00030
O3 0.00317 -0.00004 -0.00087
O4 -0.00304 -0.00019 0.00113
O5 0.00036 -0.00009 -0.00166
O6 -0.00005 0.00018 0.00161
O7 -0.00087 -0.00039 -0.00114
O8 0.00226 0.00407 -0.00012
O9 0.00058 -0.00040 -0.00029
O10 -0.00049 0.00050 0.00035
O11 0.00031 0.00037 0.00122
O12 -0.00023 -0.00040 -0.00126
O13 0.00226 -0.00406 -0.00013
O14 -0.00014 -0.00069 -0.00109
O15 0.00317 0.00004 -0.00087
O16 -0.00305 0.00006 0.00069
O17 0.00036 0.00009 -0.00166
O18 -0.00036 -0.00007 0.00167
O19 -0.00318 0.00320 0.00071
O20 0.00044 0.00008 0.00079
O21 0.00051 0.00058 -0.00034
O22 -0.00049 -0.00050 0.00035
O23 0.00032 -0.00047 0.00123
O24 -0.00029 0.00038 -0.00122
Mo1 0.00031 -0.00145 0.00071
Mo2 -0.00055 0.00171 -0.00048
Mo3 -0.00113 -0.00080 0.00080
Mo4 0.00130 0.00003 -0.00064
Mo5 0.00040 0.00189 0.00033
Mo6 -0.00054 -0.00173 -0.00048
Mo7 -0.00111 0.00080 0.00080
Mo8 0.00109 -0.00073 -0.00092
Xe1 0.00015 -0.00013 -0.00004
Xe2 -0.00076 -0.00506 -0.00008
Xe3 0.00023 0.00652 -0.00044
Xe4 0.00069 0.00008 0.00027
Xe5 0.00011 0.00004 -0.00001
Xe6 -0.00007 0.00005 0.00003
Xe7 -0.00070 0.00101 -0.00027
Xe8 0.00069 -0.00008 0.00027

Xe3 moved by -0.00154 0.00000 0.01492
O1 0.00041 -0.00003 0.00078
O2 -0.00210 -0.00419 0.00040
O3 0.00310 -0.00004 -0.00086
O4 -0.00352 -0.00028 0.00096
O5 0.00035 -0.00009 -0.00166
O6 -0.00054 0.00008 0.00153
O7 -0.00004 0.00053 -0.00041
O8 0.00222 0.00401 -0.00013
O9 0.00043 -0.00052 -0.00009
O10 -0.00051 0.00050 0.00037
O11 0.00024 0.00040 0.00122
O12 -0.00019 -0.00038 -0.00123
O13 0.00222 -0.00404 -0.00013
O14 -0.00113 0.00092 -0.00017
O15 0.00309 0.00004 -0.00087
O16 -0.00220 0.00013 0.00082
O17 0.00034 0.00009 -0.00165
O18 -0.00034 -0.00009 0.00158
O19 -0.00329 0.00264 0.00075
O20 0.00041 0.00006 0.00078
O21 0.00059 0.00050 -0.00049
O22 -0.00051 -0.00050 0.00036
O23 0.00017 -0.00040 0.00122
O24 -0.00042 0.00039 -0.00125
Mo1 0.00076 -0.00161 0.00020
Mo2 -0.00044 0.00172 -0.00047
Mo3 -0.00100 -0.00080 0.00078
Mo4 0.00208 0.00057 -0.00047
Mo5 0.00109 0.00169 0.00080
Mo6 -0.00038 -0.00172 -0.00048
Mo7 -0.00093 0.00080 0.00081
Mo8 -0.00054 -0.00070 -0.00066
Xe1 -0.00053 -0.00005 0.00022
Xe2 0.00001 0.00010 -0.00033
Xe3 0.00152 0.00022 -0.01847
Xe4 0.00069 0.00009 0.00027
Xe5 0.00059 0.00008 0.00032
Xe6 -0.00006 -0.00008 -0.00015
Xe7 -0.00234 0.00005 0.01556
Xe8 0.00068 -0.00008 0.00027

Xe3 moved by 0.00154 0.00000 -0.01492
O1 0.00046 -0.00014 0.00081
O2 -0.00241 -0.00392 -0.00016
O3 0.00320 -0.00004 -0.00088
O4 -0.00278 0.00036 0.00078
O5 0.00037 -0.00009 -0.00166
O6 -0.00016 0.00009 0.00179
O7 -0.00084 -0.00038 -0.00118
O8 0.00228 0.00411 -0.00012
O9 0.00056 -0.00048 -0.00062
O10 -0.00048 0.00050 0.00034
O11 0.00039 0.00038 0.00123
O12 -0.00044 -0.00040 -0.00122
O13 0.00227 -0.00408 -0.00012
O14 0.00023 -0.00107 -0.00140
O15 0.00321 0.00004 -0.00087
O16 -0.00410 -0.00020 0.00093
O17 0.00038 0.00009 -0.00168
O18 -0.00037 -0.00008 0.00175
O19 -0.00122 0.00546 -0.00050
O20 0.00046 0.00010 0.00080
O21 0.00040 0.00050 -0.00022
O22 -0.00048 -0.00050 0.00035
O23 0.00046 -0.00039 0.00123
O24 -0.00021 0.00040 -0.00121
Mo1 0.00030 -0.00182 0.00076
Mo2 -0.00061 0.00171 -0.00048
Mo3 -0.00114 -0.00080 0.00081
Mo4 0.00003 0.00103 -0.00112
Mo5 -0.00005 0.00173 0.00015
Mo6 -0.00068 -0.00171 -0.00048
Mo7 -0.00120 0.00080 0.00078
Mo8 0.00265 -0.00090 -0.00093
Xe1 0.00074 -0.00013 -0.00028
Xe2 -0.00023 0.00007 0.00038
Xe3 -0.00281 -0.00033 0.01795
Xe4 0.00068 0.00008 0.00027
Xe5 -0.00038 0.00010 -0.00037
Xe6 -0.00014 -0.00010 0.00021
Xe7 0.00096 0.00005 -0.01609
Xe8 0.00069 -0.00008 0.00027

Xe3 moved by 0.01500 0.00000 0.00002
O1 0.00045 -0.00013 0.00081
O2 -0.00209 -0.00425 0.00030
O3 0.00313 -0.00004 -0.00087
O4 -0.00329 -0.00007 0.00078
O5 0.00035 -0.00009 -0.00161
O6 0.00349 0.00006 0.00201
O7 0.00009 0.00071 -0.00037
O8 0.00226 0.00411 -0.00012
O9 0.00046 -0.00060 -0.00031
O10 -0.00051 0.00050 0.00040
O11 0.00016 0.00040 0.00120
O12 -0.00038 -0.00035 -0.00152
O13 0.00223 -0.00406 -0.00013
O14 0.00071 -0.00154 -0.00161
O15 0.00315 0.00004 -0.00087
O16 -0.00383 -0.00011 0.00113
O17 0.00036 0.00008 -0.00172
O18 -0.00040 -0.00010 0.00149
O19 -0.00040 0.00639 -0.00092
O20 0.00042 0.00008 0.00078
O21 0.00042 0.00048 -0.00059
O22 -0.00049 -0.00051 0.00031
O23 0.00050 -0.00037 0.00126
O24 -0.00048 0.00040 -0.00118
Mo1 0.00083 -0.00204 0.00129
Mo2 -0.00044 0.00172 -0.00049
Mo3 -0.00111 -0.00079 0.00077
Mo4 0.00202 0.00053 0.00003
Mo5 0.00154 0.00165 0.00095
Mo6 -0.00066 -0.00171 -0.00048
Mo7 -0.00100 0.00080 0.00080
Mo8 0.00260 -0.00090 -0.00104
Xe1 0.00143 -0.00016 -0.00051
Xe2 0.00236 0.00088 0.00041
Xe3 -0.01467 -0.00104 0.00042
Xe4 0.00066 0.00008 0.00027
Xe5 0.00101 0.00008 0.00055
Xe6 -0.00016 -0.00013 0.00006
Xe7 -0.00139 0.00007 -0.00198
Xe8 0.00066 -0.00008 0.00026

Xe3 moved by -0.01500 0.00000 -0.00002
O1 0.00042 -0.00003 0.00077
O2 -0.00241 -0.00386 -0.00006
O3 0.00317 -0.00004 -0.00088
O4 -0.00301 0.00014 0.00096
O5 0.00037 -0.00008 -0.00172
O6 -0.00440 0.00012 0.00129
O7 -0.00099 -0.00057 -0.00123
O8 0.00223 0.00402 -0.00013
O9 0.00053 -0.00040 -0.00041
O10 -0.00048 0.00051 0.00031
O11 0.00048 0.00038 0.00125
O12 -0.00024 -0.00043 -0.00092
O13 0.00227 -0.00406 -0.00012
O14 -0.00164 0.00143 0.00006
O15 0.00316 0.00004 -0.00088
O16 -0.00246 0.00004 0.00061
O17 0.00036 0.00009 -0.00161
O18 -0.00032 -0.00007 0.00184
O19 -0.00418 0.00164 0.00121
O20 0.00046 0.00009 0.00080
O21 0.00057 0.00053 -0.00011
O22 -0.00050 -0.00050 0.00040
O23 0.00013 -0.00041 0.00119
O24 -0.00014 0.00038 -0.00128
Mo1 0.00016 -0.00138 -0.00034
Mo2 -0.00063 0.00170 -0.00047
Mo3 -0.00103 -0.00081 0.00082
Mo4 0.00010 0.00107 -0.00165
Mo5 -0.00052 0.00178 -0.00002
Mo6 -0.00040 -0.00172 -0.00047
Mo7 -0.00115 0.00080 0.00078
Mo8 -0.00051 -0.00069 -0.00054
Xe1 -0.00115 -0.00003 0.00043
Xe2 -0.00251 -0.00068 -0.00035
Xe3 0.01361 0.00087 -0.00096
Xe4 0.00072 0.00008 0.00026
Xe5 -0.00076 0.00010 -0.00057
Xe6 -0.00004 -0.00006 -0.00001
Xe7 0.00001 0.00010 0.00144
Xe8 0.00071 -0.00008 0.00028
```

### The modes' shifts

Each relaxed mode's eigenvector was applied to the two cells' dynamical matrices, which gives its frequency in each to first order and keeps the modes paired. The bulk modulus from the two cells is 0.2966/0.02400 = 12.4 GPa. For the highest mode the slope is (1037.86 − 1037.13)/0.2966 = 2.48 cm⁻¹ per GPa, and its Grüneisen parameter, the modulus times the slope over the frequency, is 12.4 × 2.48/1037.6 = 0.03. An error bar is half the difference between the slopes from squeezing and from stretching, so it holds both the noise and the curvature.

| cm⁻¹ | Symmetry | Squeezed | Stretched | Slope (cm⁻¹ per GPa) | Grüneisen parameter | Kinetic energy and motion |
| --- | --- | --- | --- | --- | --- | --- |
| 14.62 | Bu | 16.75 | 12.63 | 13.92 ± 0.27 | 11.77 | Xe 90% |
| 16.26 | Ag | 16.98 | 15.56 | 4.78 ± 0.01 | 3.63 | Xe 100% |
| 16.90 | Au | 17.42 | 16.37 | 3.53 ± 0.06 | 2.58 | Xe 55%, Mo 29%, O 16% |
| 17.91 | Ag | 18.96 | 16.89 | 6.98 ± 0.04 | 4.82 | Xe 100% |
| 19.44 | Bu | 20.42 | 18.45 | 6.64 ± 0.13 | 4.22 | Xe 98% |
| 22.96 | Bu | 24.02 | 21.97 | 6.89 ± 0.14 | 3.71 | Xe 63%, Mo 24% |
| 25.40 | Au | 27.17 | 23.84 | 11.22 ± 0.56 | 5.46 | Xe 88% |
| 27.22 | Bg | 27.85 | 26.63 | 4.11 ± 0.05 | 1.87 | Xe 90% |
| 27.96 | Bg | 30.33 | 25.76 | 15.42 ± 0.30 | 6.81 | Xe 98% |
| 30.71 | Ag | 32.27 | 29.26 | 10.13 ± 0.21 | 4.08 | Xe 99% |
| 33.93 | Bu | 36.77 | 31.25 | 18.62 ± 0.25 | 6.78 | Xe 68%, Mo 21% |
| 35.93 | Bg | 36.61 | 35.51 | 3.70 ± 0.79 | 1.27 | Xe 56%, O 37% |
| 36.01 | Ag | 38.14 | 34.02 | 13.87 ± 0.27 | 4.76 | Xe 100% |
| 39.18 | Au | 40.99 | 37.49 | 11.80 ± 0.25 | 3.72 | Xe 91% |
| 41.45 | Bg | 41.58 | 41.49 | 0.31 ± 0.59 | 0.09 | O 53%, Mo 26%, Xe 20% |
| 45.07 | Ag | 47.50 | 42.79 | 15.89 ± 0.24 | 4.36 | Xe 99% |
| 45.30 | Au | 47.39 | 43.35 | 13.62 ± 0.25 | 3.72 | Xe 90% |
| 46.50 | Bu | 48.29 | 44.75 | 11.94 ± 0.10 | 3.17 | Xe 97% |
| 48.92 | Ag | 50.79 | 47.09 | 12.48 ± 0.08 | 3.15 | Xe 100% |
| 53.66 | Bu | 55.12 | 52.42 | 9.12 ± 0.60 | 2.10 | Xe 52%, O 38% |
| 53.90 | Au | 55.04 | 53.08 | 6.63 ± 0.98 | 1.52 | O 69%, Xe 28% |
| 55.24 | Bg | 56.52 | 54.12 | 8.06 ± 0.40 | 1.80 | Xe 60%, O 35% |
| 55.71 | Bu | 56.70 | 54.95 | 5.90 ± 0.68 | 1.31 | O 53%, Xe 36% |
| 56.60 | Ag | 56.91 | 56.33 | 1.98 ± 0.08 | 0.43 | Mo 66%, O 32% |
| 58.96 | Bg | 60.88 | 57.20 | 12.39 ± 0.33 | 2.60 | Xe 73%, O 24% |
| 69.19 | Bg | 70.26 | 68.16 | 7.05 ± 0.01 | 1.26 | Xe 96% |
| 69.72 | Au | 70.85 | 68.62 | 7.53 ± 0.01 | 1.33 | Xe 100% |
| 71.30 | Au | 72.63 | 70.02 | 8.80 ± 0.06 | 1.53 | Xe 100% |
| 71.53 | Bg | 72.86 | 70.26 | 8.78 ± 0.03 | 1.52 | Xe 99% |
| 73.69 | Bg | 74.25 | 73.27 | 3.31 ± 0.44 | 0.55 | O 58%, Mo 40% |
| 78.09 | Ag | 78.59 | 77.65 | 3.15 ± 0.18 | 0.50 | Mo 71%, O 29% |
| 85.45 | Bg | 86.49 | 84.48 | 6.78 ± 0.12 | 0.98 | Mo 65%, O 30% |
| 93.55 | Ag | 95.81 | 91.70 | 13.88 ± 1.20 | 1.83 | O 56%, Mo 44% |
| 99.43 | Bu | 103.76 | 95.49 | 27.89 ± 0.90 | 3.47 | O 70%, Mo 30% |
| 102.01 | Ag | 102.91 | 101.22 | 5.70 ± 0.30 | 0.69 | Mo 54%, O 45% |
| 117.98 | Au | 118.98 | 117.11 | 6.28 ± 0.35 | 0.66 | O 75%, Mo 24% |
| 120.41 | Ag | 123.11 | 117.95 | 17.38 ± 0.53 | 1.78 | O 58%, Mo 42% |
| 124.43 | Bg | 125.43 | 123.63 | 6.08 ± 0.58 | 0.60 | O 86% |
| 126.93 | Bu | 127.53 | 126.43 | 3.68 ± 0.27 | 0.36 | Mo 59%, O 41% |
| 129.13 | Bu | 129.95 | 128.50 | 4.88 ± 0.57 | 0.47 | Mo 61%, O 39% |
| 133.17 | Au | 134.19 | 132.20 | 6.69 ± 0.09 | 0.62 | Mo 70%, O 30% |
| 139.90 | Au | 139.36 | 140.52 | -3.90 ± 0.36 | -0.34 | O 83%, Mo 17% |
| 157.34 | Ag | 156.98 | 157.71 | -2.47 ± 0.07 | -0.19 | O 95% |
| 163.14 | Ag | 163.70 | 162.61 | 3.65 ± 0.08 | 0.28 | Mo 56%, O 44% |
| 170.87 | Bg | 171.51 | 170.26 | 4.22 ± 0.06 | 0.31 | Mo 65%, O 35% |
| 180.42 | Bg | 181.36 | 179.52 | 6.21 ± 0.01 | 0.43 | Mo 56%, O 44% |
| 183.95 | Au | 185.22 | 182.68 | 8.55 ± 0.15 | 0.57 | Mo 64%, O 36% |
| 186.94 | Bu | 187.37 | 186.53 | 2.84 ± 0.05 | 0.19 | Mo 58%, O 42% |
| 203.83 | Au | 203.43 | 204.28 | -2.86 ± 0.25 | -0.17 | O 77%, Mo 23% |
| 206.62 | Bu | 206.14 | 207.06 | -3.13 ± 0.09 | -0.19 | O 90% |
| 209.50 | Bg | 209.59 | 209.39 | 0.66 ± 0.11 | 0.04 | O 84%, Mo 16% |
| 217.99 | Au | 218.59 | 217.44 | 3.88 ± 0.08 | 0.22 | O 53%, Mo 47% |
| 223.69 | Ag | 225.44 | 222.05 | 11.45 ± 0.18 | 0.63 | O 92% |
| 226.09 | Bu | 227.60 | 224.68 | 9.85 ± 0.20 | 0.54 | O 93% |
| 231.07 | Bg | 231.48 | 230.76 | 2.44 ± 0.31 | 0.13 | O 65%, Mo 35% |
| 242.70 | Au | 243.40 | 242.05 | 4.53 ± 0.08 | 0.23 | O 64%, Mo 36% |
| 242.72 | Ag | 242.52 | 242.93 | -1.37 ± 0.07 | -0.07 | O 82%, Mo 18% |
| 251.45 | Au | 252.45 | 250.47 | 6.69 ± 0.04 | 0.33 | O 61%, Mo 39% |
| 258.28 | Ag | 257.38 | 259.25 | -6.30 ± 0.36 | -0.30 | O 86% |
| 260.31 | Bu | 259.82 | 260.88 | -3.55 ± 0.35 | -0.17 | O 88% |
| 261.70 | Bg | 263.44 | 259.99 | 11.66 ± 0.06 | 0.55 | Mo 56%, O 44% |
| 275.68 | Ag | 275.60 | 275.81 | -0.73 ± 0.16 | -0.03 | O 74%, Mo 26% |
| 275.71 | Bu | 275.67 | 275.80 | -0.45 ± 0.19 | -0.02 | O 83%, Mo 17% |
| 280.45 | Au | 279.85 | 281.10 | -4.23 ± 0.25 | -0.19 | O 88% |
| 286.53 | Bg | 286.91 | 286.25 | 2.21 ± 0.30 | 0.10 | O 87% |
| 288.38 | Ag | 288.30 | 288.52 | -0.75 ± 0.21 | -0.03 | O 91% |
| 292.89 | Au | 292.92 | 292.95 | -0.11 ± 0.33 | 0.00 | O 89% |
| 297.12 | Bg | 297.57 | 296.76 | 2.73 ± 0.28 | 0.11 | O 88% |
| 300.84 | Au | 301.84 | 299.92 | 6.46 ± 0.19 | 0.27 | O 79%, Mo 21% |
| 315.71 | Bg | 316.67 | 314.88 | 6.01 ± 0.34 | 0.24 | O 92% |
| 316.08 | Ag | 316.64 | 315.53 | 3.76 ± 0.04 | 0.15 | O 92% |
| 317.27 | Au | 318.66 | 316.01 | 8.91 ± 0.33 | 0.35 | O 96% |
| 318.36 | Bu | 318.70 | 318.06 | 2.18 ± 0.13 | 0.08 | O 96% |
| 333.22 | Ag | 333.31 | 333.21 | 0.33 ± 0.27 | 0.01 | O 79%, Mo 21% |
| 345.45 | Bu | 345.41 | 345.51 | -0.33 ± 0.12 | -0.01 | O 85%, Mo 15% |
| 349.87 | Bu | 349.93 | 349.84 | 0.29 ± 0.09 | 0.01 | O 80%, Mo 20% |
| 352.49 | Au | 354.96 | 350.07 | 16.49 ± 0.11 | 0.58 | O 92% |
| 361.85 | Ag | 361.50 | 362.21 | -2.39 ± 0.10 | -0.08 | O 83%, Mo 17% |
| 364.05 | Bg | 365.77 | 362.37 | 11.48 ± 0.06 | 0.39 | O 88% |
| 369.75 | Bg | 370.21 | 369.33 | 2.95 ± 0.07 | 0.10 | O 94% |
| 370.20 | Bu | 369.90 | 370.52 | -2.09 ± 0.08 | -0.07 | O 81%, Mo 19% |
| 370.73 | Ag | 370.92 | 370.57 | 1.16 ± 0.07 | 0.04 | O 83%, Mo 17% |
| 376.69 | Bu | 376.87 | 376.54 | 1.13 ± 0.08 | 0.04 | O 79%, Mo 21% |
| 385.40 | Bg | 386.49 | 384.35 | 7.23 ± 0.03 | 0.23 | O 86% |
| 388.47 | Au | 388.87 | 388.08 | 2.66 ± 0.02 | 0.08 | O 83%, Mo 17% |
| 403.45 | Bu | 405.75 | 401.11 | 15.66 ± 0.43 | 0.48 | O 53%, Mo 47% |
| 404.19 | Ag | 406.47 | 401.85 | 15.57 ± 0.43 | 0.48 | O 54%, Mo 46% |
| 406.35 | Au | 407.08 | 405.63 | 4.88 ± 0.05 | 0.15 | O 88% |
| 408.86 | Bg | 409.34 | 408.39 | 3.20 ± 0.06 | 0.10 | O 86% |
| 420.83 | Bu | 422.03 | 419.69 | 7.90 ± 0.07 | 0.23 | O 95% |
| 421.28 | Ag | 422.37 | 420.24 | 7.19 ± 0.10 | 0.21 | O 97% |
| 427.54 | Au | 429.27 | 425.79 | 11.72 ± 0.26 | 0.34 | O 57%, Mo 43% |
| 429.59 | Bg | 431.21 | 427.95 | 10.96 ± 0.23 | 0.32 | O 53%, Mo 47% |
| 656.56 | Ag | 657.18 | 655.72 | 4.92 ± 0.87 | 0.09 | O 83%, Mo 17%; stretches Mo–O |
| 657.38 | Bu | 657.98 | 656.54 | 4.87 ± 0.86 | 0.09 | O 83%, Mo 17%; stretches Mo–O |
| 666.79 | Au | 667.40 | 665.94 | 4.92 ± 0.89 | 0.09 | O 84%, Mo 16%; stretches Mo–O |
| 668.07 | Bg | 668.68 | 667.22 | 4.91 ± 0.88 | 0.09 | O 83%, Mo 17%; stretches Mo–O |
| 762.93 | Ag | 761.34 | 764.36 | -10.19 ± 0.36 | -0.17 | O 88%; stretches Mo–O |
| 777.14 | Bu | 775.11 | 779.00 | -13.09 ± 0.35 | -0.21 | O 89%; stretches Mo–O |
| 794.84 | Au | 794.56 | 794.94 | -1.29 ± 0.57 | -0.02 | O 83%, Mo 17%; stretches Mo–O |
| 809.95 | Bg | 809.20 | 810.54 | -4.53 ± 0.51 | -0.07 | O 83%, Mo 17%; stretches Mo–O |
| 853.78 | Ag | 853.69 | 853.70 | -0.04 ± 0.61 | 0.00 | O 85%, Mo 15%; stretches Mo–O |
| 856.64 | Bu | 856.01 | 856.97 | -3.23 ± 0.95 | -0.05 | O 89%; stretches Mo–O |
| 866.91 | Ag | 866.50 | 867.08 | -1.94 ± 0.76 | -0.03 | O 87%; stretches Mo–O |
| 892.19 | Au | 892.25 | 892.05 | 0.70 ± 0.29 | 0.01 | O 83%, Mo 17%; stretches Mo–O |
| 898.06 | Bg | 898.16 | 897.85 | 1.04 ± 0.39 | 0.01 | O 85%, Mo 15%; stretches Mo–O |
| 939.11 | Bu | 938.67 | 939.34 | -2.28 ± 0.70 | -0.03 | O 91%; stretches Mo–O |
| 953.72 | Au | 953.90 | 953.44 | 1.54 ± 0.41 | 0.02 | O 86%; stretches Mo–O |
| 956.05 | Bg | 956.26 | 955.75 | 1.69 ± 0.35 | 0.02 | O 85%; stretches Mo–O |
| 971.34 | Ag | 971.36 | 971.17 | 0.63 ± 0.54 | 0.01 | O 97%; stretches Mo–O |
| 972.71 | Bu | 972.68 | 972.65 | 0.11 ± 0.27 | 0.00 | O 91%; stretches Mo–O |
| 1026.35 | Au | 1026.64 | 1025.93 | 2.38 ± 0.52 | 0.03 | O 88%; stretches Mo–O |
| 1027.68 | Bg | 1028.07 | 1027.09 | 3.29 ± 0.74 | 0.04 | O 92%; stretches Mo–O |
| 1031.67 | Bu | 1031.85 | 1031.46 | 1.34 ± 0.11 | 0.02 | O 88%; stretches Mo–O |
| 1033.84 | Bg | 1034.05 | 1033.54 | 1.70 ± 0.35 | 0.02 | O 92%; stretches Mo–O |
| 1034.95 | Ag | 1035.12 | 1034.77 | 1.18 ± 0.07 | 0.01 | O 88%; stretches Mo–O |
| 1037.57 | Au | 1037.86 | 1037.13 | 2.48 ± 0.58 | 0.03 | O 96%; stretches Mo–O |

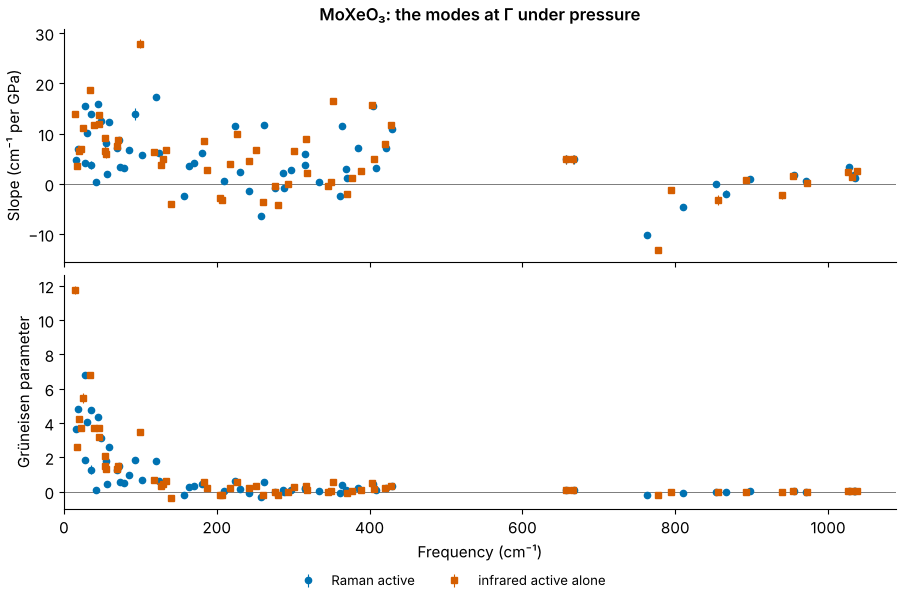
The slope with pressure (top) and the Grüneisen parameter (bottom) of each mode at Γ of polymorph S227 of MoXeO3. An error bar is half the difference between the slopes from squeezing and from stretching.

The error bars are numerical, and rounded up. They leave out the functional's own error, which is usually the larger, and all effects of temperature.


```
Our DFT code, r²SCAN+rVV10, the forces in the squeezed cell: 40 atoms (P2_1/c at rest), 5×4×2 k-points, 500 eV, 8 s (median of 61 runs) on one NVIDIA GB200 GPU
Our DFT code, r²SCAN+rVV10, the forces in the stretched cell: 40 atoms (P2_1/c at rest), 5×4×2 k-points, 500 eV, 8 s (median of 61 runs) on one NVIDIA GB200 GPU
```

## Optical properties of MoXeO3 in polymorph S227

It is one ordered structure, in space group P21/c.

#### Set-up

The cell has 40 atoms, and these vectors in Å, which fix the axes x, y and z and all fractional coordinates: a₁ = (0.0000, 6.8255, 0.0000); a₂ = (-0.8295, 0.0000, 7.8647); a₃ = (16.4251, 0.0000, 0.0250). The ground state is that of r²SCAN+rVV10 in VASP, at 600 eV on a 3×2×1 mesh, with 320 valence electrons.

```
       N       E                     dE             d eps       ncg     rms          rms(c)
DAV:   1    -0.605961124019E+03   -0.60596E+03   -0.10729E+01  2616   0.176E+01    0.839E+00
DAV:   2    -0.604930014026E+03    0.10311E+01   -0.77864E+00  2736   0.208E+01    0.629E+00
DAV:   3    -0.604407045985E+03    0.52297E+00   -0.11466E+00  2584   0.757E+00    0.134E+00
DAV:   4    -0.604417694835E+03   -0.10649E-01   -0.22182E-01  2304   0.195E+00    0.678E-01
DAV:   5    -0.604417411816E+03    0.28302E-03   -0.19702E-02  2424   0.799E-01    0.286E-01
DAV:   6    -0.604417326988E+03    0.84828E-04   -0.33348E-03  2408   0.343E-01    0.132E-01
DAV:   7    -0.604417194694E+03    0.13229E-03   -0.96020E-04  2432   0.162E-01    0.584E-02
DAV:   8    -0.604417163444E+03    0.31250E-04   -0.16505E-04  2248   0.680E-02    0.364E-02
DAV:   9    -0.604417148871E+03    0.14574E-04   -0.47237E-05  1464   0.339E-02    0.220E-02
DAV:  10    -0.604417134237E+03    0.14634E-04   -0.24978E-05  1232   0.272E-02    0.477E-03
DAV:  11    -0.604417133199E+03    0.10382E-05   -0.30072E-05  1320   0.180E-02
   1 F= -.60441713E+03 E0= -.60441713E+03  d E =-.810282E-13
```

Its density was then held while many empty bands were found on other meshes. ε₂ is the sum of the squared dipoles of all the vertical transitions at each energy, broadened by Gaussians of 0.1 eV, since tetrahedra need too much memory in so large a cell. This treats electrons and holes as independent, so it has no excitons, no local fields and no transitions that need a phonon. These are the optical run's main settings.

```
ENCUT = 600
NBANDS = 409
ISMEAR = 0
SIGMA = 0.1
METAGGA = R2SCAN
LUSE_VDW = True
BPARAM = 11.95
CPARAM = 0.0093
ICHARG = 11
LOPTICS = True
OMEGAMAX = 120
NEDOS = 12001
CSHIFT = 1e-06
```

#### Convergence

Both meshes are moved off Γ by half a step, along each axis that has more than one point. A point that lies right on a light band's edge gives that edge too much weight, and here the edge is at Γ.

On the 4×4×2 mesh VASP's real part begins with the static tensor:

```
  frequency dependent      REAL DIELECTRIC FUNCTION (independent particle, no local field effects) density-density
     E(ev)        X           Y           Z
    0.000000    4.079519    3.924432    4.060761
```

On the 6×5×3 mesh VASP's real part begins with the static tensor:

```
  frequency dependent      REAL DIELECTRIC FUNCTION (independent particle, no local field effects) density-density
     E(ev)        X           Y           Z
    0.000000    4.079646    3.924164    4.061115
```

| Mesh | Distinct points | Bands | Complete to (eV) | Least direct gap (eV) | ε₁(0) along x | Along y | Along z | Mean |
| --- | --- | --- | --- | --- | --- | --- | --- | --- |
| 4×4×2 | 8 | 416 | 24.58 | 1.706 | 4.079 | 3.924 | 4.060 | 4.021 |
| 6×5×3 | 24 | 416 | 24.49 | 1.619 | 4.079 | 3.924 | 4.061 | 4.021 |

A run is complete up to its top band's lowest level, measured from the valence top. VASP rounds the number of bands up to suit its processors, so two meshes can have unlike numbers. The finer mesh is the one used from here on. As a check, the static limit was also summed directly from the dipoles at the mesh's points, as ε = 1 + (8π e²/V) Σ w r²/ΔE, where r² is the squared dipole as a mean over x, y and z, with e² = 14.400 eV Å, V = 881.85 Å³ and w each point's weight with its spins. That gives 4.021, against 4.022 from VASP. Up to 22 eV, where both runs are complete, this sum is 3.922 on the coarser mesh and 3.922 on the finer. The table shows how this sum and the oscillator strengths build up with the transitions' energy.

| Up to (eV) | ε₁(0) so far | Electrons' worth of strength |
| --- | --- | --- |
| 2 | 1.000 | 0.00 |
| 3 | 1.006 | 0.03 |
| 4 | 1.229 | 1.98 |
| 5 | 1.799 | 9.43 |
| 6 | 2.203 | 17.03 |
| 7 | 2.399 | 22.26 |
| 8 | 2.586 | 29.00 |
| 9 | 2.815 | 39.69 |
| 10 | 3.096 | 55.97 |
| 12 | 3.504 | 87.01 |
| 14 | 3.675 | 105.23 |
| 16 | 3.759 | 117.21 |
| 18 | 3.823 | 129.02 |
| 20 | 3.873 | 140.47 |
| 22 | 3.922 | 154.37 |
| 24 | 3.957 | 166.04 |
| 26 | 3.980 | 175.23 |
| 28 | 3.991 | 180.28 |
| 30 | 3.995 | 182.46 |
| all | 4.021 | 211.89 |

A complete set of bands would give about the cell's 320 electrons, so 108 are missing, all in transitions above 24.49 eV. One electron's strength at the energy ΔE adds (4π e² ħ²/mV)/ΔE² = 1.56 eV²/ΔE² to the static permittivity. So the permittivity here is too low, by at most 108 × 1.56/24.49² = 0.28, and by less as far as those transitions lie higher.

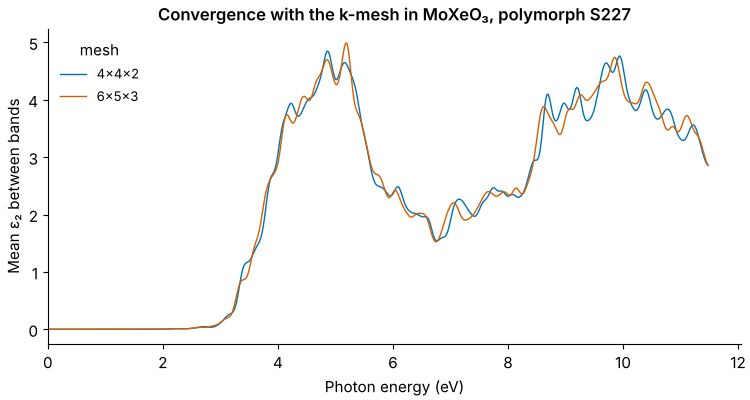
The mean ε₂ of transitions between bands on each k-mesh, as calculated, with no shift and no further smoothing.

#### The gap

The band edges were sought on the finer mesh and in a further run at the held density, at Γ and at the band edges' own points. These are VASP's levels in eV round the gap, where the edges and the least direct gap lie.

```
 k-point     2 :       0.0000    0.0000    0.0000
  band No.  band energies     occupation
    159      -0.6681      2.00000
    160      -0.4108      2.00000
    161       1.0808      0.00000
    162       1.0859      0.00000
```

So r²SCAN+rVV10 has the valence top at Γ and the conduction bottom at Γ, and its gap is 1.0808 − (-0.4108) = 1.492 eV. The least direct gap is 1.492 eV, at Γ.

A semilocal functional tends to make gaps too narrow, so the levels were calculated again in the hybrid HSE06. A gap needs fewer k-points than a spectrum does. It was run at 500 eV on a 3×2×1 mesh, with the band edges' own points added at no weight where the mesh lacks them. r²SCAN was run first with the same settings and no rVV10, to give the starting orbitals and a gap to compare with.

```
 k-point     1 :       0.0000    0.0000    0.0000
  band No.  band energies     occupation
    159      -0.6577      2.00000
    160      -0.4018      2.00000
    161       1.0875      0.00000
    162       1.0929      0.00000
```

Its gap is 1.0875 − (-0.4018) = 1.489 eV, and its least direct gap among these few points 1.489 eV. The hybrid then took these settings and cycles.

```
ENCUT = 500
NBANDS = 184
GGA = PE
LHFCALC = True
HFSCREEN = 0.20787
PRECFOCK = Fast
```

```
       N       E                     dE             d eps       ncg     rms          rms(c)
DAV:   1    -0.335126768278E+03   -0.33513E+03   -0.79252E+00  1976   0.127E+01    0.621E+00
DAV:   2    -0.335143914145E+03   -0.17146E-01   -0.32860E-01  2264   0.373E+00    0.455E+00
DAV:   3    -0.335105772644E+03    0.38142E-01   -0.71899E-02  2232   0.131E+00    0.341E+00
DAV:   4    -0.335099632674E+03    0.61400E-02   -0.21839E-02  2160   0.654E-01    0.255E+00
DAV:   5    -0.335094892902E+03    0.47398E-02   -0.67896E-03  1780   0.445E-01    0.189E+00
DAV:   6    -0.335093108654E+03    0.17842E-02   -0.31466E-03  1284   0.284E-01    0.139E+00
DAV:   7    -0.335092484451E+03    0.62420E-03   -0.19514E-03  1100   0.166E-01    0.103E+00
DAV:   8    -0.335092168379E+03    0.31607E-03   -0.67575E-04   856   0.110E-01
   1 F= -.33509217E+03 E0= -.33509217E+03  d E =-.472594E-29
```

These are its levels at every point that was run.

```
 k-point     1 :       0.0000    0.0000    0.0000
  band No.  band energies     occupation
    159      -1.1338      2.00000
    160      -0.8738      2.00000
    161       1.3495      0.00000
    162       1.3541      0.00000
 k-point     2 :       0.3333    0.0000    0.0000
  band No.  band energies     occupation
    159      -1.0916      2.00000
    160      -0.9573      2.00000
    161       1.6816      0.00000
    162       1.7069      0.00000
 k-point     3 :       0.0000    0.5000    0.0000
  band No.  band energies     occupation
    159      -1.3044      2.00000
    160      -1.3044      2.00000
    161       2.2179      0.00000
    162       2.2179      0.00000
 k-point     4 :       0.3333    0.5000    0.0000
  band No.  band energies     occupation
    159      -1.3976      2.00000
    160      -1.3976      2.00000
    161       2.2773      0.00000
    162       2.2773      0.00000
```

The valence top lies at Γ and the conduction bottom at Γ, so the gap is 1.3495 − (-0.8738) = 2.223 eV. Among these points the least direct gap is 2.223 eV, at Γ. At the same settings the hybrid thus changes the gap by +0.734 eV. Those settings, with no rVV10, a lower cutoff and fewer points, take the gap from r²SCAN+rVV10's 1.492 to 1.489 eV, which no error bar here covers. Against the gap of the spectrum's own bands, HSE06's lies 2.2233 − 1.4916 = 0.7317 eV higher. Moving all their empty levels up by that puts their least direct gap at 1.492 + 0.732 = 2.22 eV.

For an error bar both were run again on a 2×2×1 mesh. First r²SCAN, then HSE06:

```
 k-point     1 :       0.0000    0.0000    0.0000
  band No.  band energies     occupation
    159      -0.6574      2.00000
    160      -0.4014      2.00000
    161       1.0875      0.00000
    162       1.0929      0.00000
```

```
 k-point     1 :       0.0000    0.0000    0.0000
  band No.  band energies     occupation
    159      -1.1337      2.00000
    160      -0.8735      2.00000
    161       1.3506      0.00000
    162       1.3552      0.00000
```

Here the gaps are 1.0875 − (-0.4014) = 1.489 eV and 1.3506 − (-0.8735) = 2.224 eV, so the hybrid's change is +0.735 eV. HSE06's gaps on the two meshes differ by |2.2233 − 2.2241| = 0.0008 eV.

Heavy atoms' orbitals make up part of the band edges, so r²SCAN was also run with spinors and spin–orbit coupling, self-consistently on a 2×2×1 mesh with the band edges' own points added. Without the coupling it gave edges that are already printed above. These are the edges with it, where each level holds one electron.

```
 k-point     1 :       0.0000    0.0000    0.0000
  band No.  band energies     occupation
    317      -0.4814      1.00000
    318      -0.4814      1.00000
    319      -0.1227      1.00000
    320      -0.1227      1.00000
    321       1.0858      0.00000
    322       1.0858      0.00000
    323       1.0916      0.00000
    324       1.0916      0.00000
```

The gap goes from 1.0875 − (-0.4014) = 1.489 eV to 1.0858 − (-0.1227) = 1.209 eV, a change of -0.280 eV. Added to HSE06's gap, that gives 1.94 eV. The spectrum below leaves the coupling out.

#### Which transitions are allowed

A transition's oscillator strength along an axis is f = ΔE |r|² / (ħ²/2m), with r the dipole between its two states, read from VASP's file WAVEDER. It is added up over degenerate levels, for one spin. ħ²/2m is 3.810 eV Å². Here and below, physical constants are CODATA's. V1 is the highest filled band and C1 the lowest empty one. Here a transition counts as allowed if f reaches 0.05 along some axis, as forbidden if it stays under 0.001, and as weak in between. These are the lowest at the points of the further run, among those from at most the 11 highest filled bands to at most the 7 lowest empty ones, with r²SCAN+rVV10's own energies.

At (0.083, 0.1, 0.167):

| ΔE (eV) | From | To | r² along x, y, z (Å²) | f along x | f along y | f along z | Kind |
| --- | --- | --- | --- | --- | --- | --- | --- |
| 1.619 | V1 (Xe p 100%) | C1 (Mo d 74% and O p 22%) | 0.0000, 0.0004, 0.0000 | 0.0000 | 0.0002 | 0.0000 | forbidden |
| 1.622 | V1 (Xe p 100%) | C2 (Mo d 74% and O p 22%) | 0.0001, 0.0002, 0.0000 | 0.0000 | 0.0001 | 0.0000 | forbidden |
| 1.864 | V2 (Xe p 100%) | C1 (Mo d 74% and O p 22%) | 0.0000, 0.0017, 0.0002 | 0.0000 | 0.0008 | 0.0001 | forbidden |
| 1.867 | V2 (Xe p 100%) | C2 (Mo d 74% and O p 22%) | 0.0002, 0.0004, 0.0000 | 0.0001 | 0.0002 | 0.0000 | forbidden |
| 1.958 | V3 (Xe p 100%) | C1 (Mo d 74% and O p 22%) | 0.0000, 0.0002, 0.0001 | 0.0000 | 0.0001 | 0.0000 | forbidden |
| 1.961 | V3 (Xe p 100%) | C2 (Mo d 74% and O p 22%) | 0.0008, 0.0000, 0.0002 | 0.0004 | 0.0000 | 0.0001 | forbidden |
| 2.133 | V4 (Xe p 99%) | C1 (Mo d 74% and O p 22%) | 0.0001, 0.0004, 0.0001 | 0.0001 | 0.0002 | 0.0000 | forbidden |
| 2.136 | V4 (Xe p 99%) | C2 (Mo d 74% and O p 22%) | 0.0001, 0.0093, 0.0002 | 0.0000 | 0.0052 | 0.0001 | weak |
| 2.170 | V5 (Xe p 99%) | C1 (Mo d 74% and O p 22%) | 0.0001, 0.0048, 0.0000 | 0.0001 | 0.0027 | 0.0000 | weak |
| 2.172 | V5 (Xe p 99%) | C2 (Mo d 74% and O p 22%) | 0.0000, 0.0011, 0.0001 | 0.0000 | 0.0006 | 0.0001 | forbidden |
| 2.192 | V6 (Xe p 99%) | C1 (Mo d 74% and O p 22%) | 0.0000, 0.0001, 0.0002 | 0.0000 | 0.0001 | 0.0001 | forbidden |
| 2.195 | V6 (Xe p 99%) | C2 (Mo d 74% and O p 22%) | 0.0000, 0.0009, 0.0000 | 0.0000 | 0.0005 | 0.0000 | forbidden |

At Γ:

| ΔE (eV) | From | To | r² along x, y, z (Å²) | f along x | f along y | f along z | Kind |
| --- | --- | --- | --- | --- | --- | --- | --- |
| 1.492 | V1 (Xe p 100%) | C1 (Mo d 75% and O p 21%) | 0.0000, 0.0005, 0.0000 | 0.0000 | 0.0002 | 0.0000 | forbidden |
| 1.497 | V1 (Xe p 100%) | C2 (Mo d 75% and O p 21%) | 0.0000, 0.0000, 0.0000 | 0.0000 | 0.0000 | 0.0000 | forbidden |
| 1.749 | V2 (Xe p 100%) | C1 (Mo d 75% and O p 21%) | 0.0000, 0.0000, 0.0000 | 0.0000 | 0.0000 | 0.0000 | forbidden |
| 1.754 | V2 (Xe p 100%) | C2 (Mo d 75% and O p 21%) | 0.0000, 0.0034, 0.0000 | 0.0000 | 0.0016 | 0.0000 | weak |
| 1.864 | V3 (Xe p 100%) | C1 (Mo d 75% and O p 21%) | 0.0004, 0.0000, 0.0001 | 0.0002 | 0.0000 | 0.0001 | forbidden |
| 1.869 | V3 (Xe p 100%) | C2 (Mo d 75% and O p 21%) | 0.0000, 0.0000, 0.0000 | 0.0000 | 0.0000 | 0.0000 | forbidden |
| 2.017 | V4 (Xe p 99%) | C1 (Mo d 75% and O p 21%) | 0.0000, 0.0103, 0.0000 | 0.0000 | 0.0055 | 0.0000 | weak |
| 2.022 | V4 (Xe p 99%) | C2 (Mo d 75% and O p 21%) | 0.0000, 0.0000, 0.0000 | 0.0000 | 0.0000 | 0.0000 | forbidden |
| 2.067 | V5 (Xe p 99%) | C1 (Mo d 75% and O p 21%) | 0.0000, 0.0000, 0.0000 | 0.0000 | 0.0000 | 0.0000 | forbidden |
| 2.073 | V5 (Xe p 99%) | C2 (Mo d 75% and O p 21%) | 0.0000, 0.0086, 0.0000 | 0.0000 | 0.0047 | 0.0000 | weak |
| 2.178 | V6 (Xe p 99%) | C1 (Mo d 75% and O p 21%) | 0.0000, 0.0000, 0.0000 | 0.0000 | 0.0000 | 0.0000 | forbidden |
| 2.183 | V6 (Xe p 99%) | C2 (Mo d 75% and O p 21%) | 0.0000, 0.0000, 0.0000 | 0.0000 | 0.0000 | 0.0000 | forbidden |

The lowest transition, at Γ, goes from Xe p 100% to Mo d 75% and O p 21%. It is forbidden. None of the transitions listed is allowed.

#### The spectrum

These are rows of VASP's imaginary part, every 0.1 eV and then every 0.5, on the 6×5×3 mesh, from just under the gap, before any shift.

```
  frequency dependent IMAGINARY DIELECTRIC FUNCTION (independent particle, no local field effects) density-density
     E(ev)      X         Y         Z
    1.200000    0.000000    0.000000    0.000000
    1.300000    0.000000    0.000000    0.000000
    1.400000    0.000001    0.000004    0.000000
    1.500000    0.000026    0.000107    0.000009
    1.600000    0.000111    0.000439    0.000035
    1.700000    0.000139    0.000405    0.000057
    1.800000    0.000595    0.001664    0.000308
    1.900000    0.001606    0.002518    0.000542
    2.000000    0.002066    0.002999    0.000823
    2.100000    0.001470    0.013423    0.001607
    2.200000    0.002396    0.018237    0.002552
    2.300000    0.004915    0.017711    0.004370
    2.400000    0.008010    0.012413    0.006932
    2.500000    0.017703    0.016930    0.016098
    2.600000    0.025809    0.041799    0.023400
    2.700000    0.025278    0.043227    0.030012
    2.800000    0.031273    0.049635    0.050933
    2.900000    0.054672    0.072018    0.068234
    3.000000    0.096504    0.130161    0.123809
    3.100000    0.140683    0.219682    0.210238
    3.200000    0.136634    0.493881    0.213077
    3.300000    0.180311    1.476806    0.354354
    3.400000    0.286183    1.701932    0.593069
    3.500000    0.336762    1.690816    1.095116
    3.600000    0.495092    2.162979    1.754923
    3.700000    0.801670    1.915734    2.798982
    3.800000    1.036465    2.377063    3.877782
    3.900000    1.121273    2.976496    3.961639
    4.000000    1.469686    3.208710    3.970110
    4.100000    2.111134    3.946920    4.625331
    4.200000    2.638324    4.500300    3.887506
    4.300000    3.100281    4.823339    2.978195
    4.400000    3.525838    5.368151    3.096578
    4.500000    3.977372    4.491023    3.603776
    4.600000    3.951966    4.382979    3.903292
    4.700000    4.452334    4.709050    4.009909
    4.800000    5.143037    4.640755    4.016256
    4.900000    5.272092    4.655080    3.987637
    5.000000    5.303426    3.734903    3.840381
    5.100000    6.362615    3.317195    3.999118
    5.200000    6.715159    3.828333    4.394291
    5.300000    5.172128    3.080233    4.312255
    5.400000    4.929666    2.194059    4.025016
    5.500000    4.557447    2.059826    3.554700
    5.600000    3.818712    1.998829    3.007299
    5.700000    3.473425    1.915060    2.757279
    5.800000    3.269823    2.053671    2.497973
    5.900000    3.117115    1.736445    2.103166
    6.000000    3.309440    1.661103    2.171946
    6.100000    3.012402    1.747687    2.236605
    6.200000    2.510439    1.738838    2.044100
    6.300000    2.250585    1.728235    1.889430
    6.400000    2.354694    1.666162    1.985682
    6.500000    2.537953    1.453662    2.073102
    6.600000    2.446490    1.482645    1.784862
    6.700000    1.880093    1.330443    1.546561
    6.800000    1.697498    1.380586    1.675718
    6.900000    2.125371    1.478288    2.062398
    7.000000    2.587073    1.535874    2.328228
    7.100000    2.828274    1.593061    2.078116
    7.200000    2.773705    1.301062    1.763071
    7.300000    2.623489    1.233519    1.852538
    7.400000    2.584111    1.500141    1.920062
    7.500000    2.805342    1.756763    1.970778
    7.600000    3.059202    1.928199    2.076472
    7.700000    2.713994    2.334015    2.090513
    7.800000    2.644402    2.115701    2.216080
    7.900000    2.554584    2.085559    2.490094
    8.000000    2.517535    1.882073    2.657184
    8.100000    2.628063    1.777848    2.922111
    8.200000    2.629632    1.799668    2.756036
    8.300000    2.775557    1.956924    2.535621
    8.400000    3.212409    2.099608    2.811037
    8.500000    3.523935    2.484153    3.844814
    8.600000    3.249731    2.791073    5.615340
    8.700000    2.993404    3.213315    5.060226
    8.800000    2.920989    3.781726    4.041735
    8.900000    3.071639    3.724082    3.407475
    9.000000    3.221770    4.622349    3.219418
    9.100000    3.360120    4.393052    3.701714
    9.200000    3.473851    3.779386    4.670849
    9.300000    3.250069    4.059401    4.897892
    9.400000    3.434755    4.139494    4.394351
    9.500000    4.234689    3.925068    4.210107
    9.600000    4.627295    3.838495    4.422136
    9.700000    4.758906    3.704619    4.581261
    9.800000    4.896873    3.771010    5.153392
    9.900000    4.821950    4.070422    5.064574
   10.000000    3.934102    4.004094    4.594097
   10.100000    3.787004    3.901871    4.180204
   10.200000    4.311271    3.611131    3.836005
   10.300000    4.768555    3.382864    3.984955
   10.400000    4.826877    3.446609    4.628467
   10.500000    4.621841    3.770366    4.150391
   10.600000    4.232942    3.925014    3.612588
   10.700000    3.867759    3.577114    3.436308
   10.800000    3.925181    3.219424    3.315356
   10.900000    3.987525    3.214659    3.310796
   11.000000    4.102901    3.041007    3.318607
   11.100000    4.636790    2.962337    3.542943
   11.200000    4.597565    3.028160    3.022184
   11.300000    4.088648    3.290665    2.753650
   11.400000    3.793354    2.995816    2.472892
   11.500000    3.251236    3.064320    2.185061
   12.000000    2.862450    3.088844    1.987994
   12.500000    1.997033    1.764093    1.877357
   13.000000    1.765840    1.775728    1.753821
   13.500000    1.417339    1.444804    1.551049
   14.000000    1.250995    1.077011    1.338150
   14.500000    1.139927    0.996357    1.132076
   15.000000    0.935612    0.968791    0.920895
   15.500000    0.821457    0.931830    0.969374
   16.000000    0.770821    0.901415    0.925112
   16.500000    0.742659    0.861215    1.022963
   17.000000    0.774915    0.884387    0.952115
   17.500000    0.719137    0.873032    0.853450
   18.000000    0.739970    0.830704    0.822932
   18.500000    0.709868    0.781361    0.773784
   19.000000    0.676556    0.796904    0.744877
   19.500000    0.628345    0.814582    0.708172
   20.000000    0.649223    0.815222    0.652875
   20.500000    0.678100    1.073007    0.690807
   21.000000    0.693950    1.085345    0.880094
   21.500000    0.789643    0.878657    0.967238
   22.000000    0.742429    0.768789    0.892718
   22.500000    0.624214    0.715747    0.629061
   23.000000    0.588945    0.654788    0.585486
   23.500000    0.524916    0.589338    0.534201
   24.000000    0.502072    0.561025    0.491696
```

Every transition under 30 eV was moved up by the 0.732 eV that brings the gap to HSE06's, with its dipole kept, and ε₁ was found again. That takes the mean static permittivity from 4.02 to 3.73, with principal values from 3.59 to 3.97.

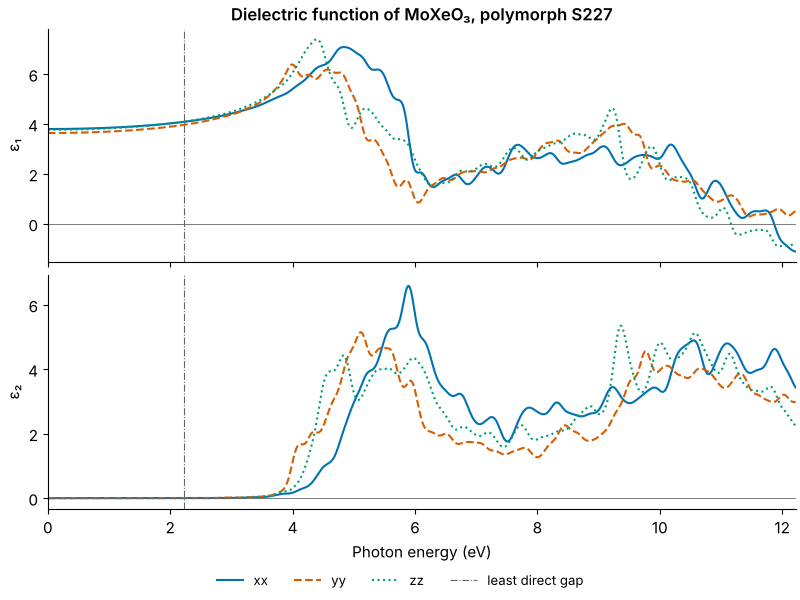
The real (top) and imaginary (bottom) diagonal parts of the dielectric tensor from independent transitions in r²SCAN+rVV10, moved up by 0.73 eV to HSE06's gap, smoothed by 0.05 eV.

The table gives the tensor that results, in the axes above, each value as a mean over 0.02 eV. The complex index is n + ik = √ε, the absorption coefficient is α = 4πk/λ, and the reflectance face on is |(√ε − 1)/(√ε + 1)|². In the table n, k and α are those of the mean of the tensor's diagonal, and R is the mean over its three principal polarisations.

| Energy (eV) | ε₁ xx | ε₁ yy | ε₁ zz | ε₁ xz | ε₂ xx | ε₂ yy | ε₂ zz | ε₂ xz | n | k | α (1/µm) | R (%) |
| --- | --- | --- | --- | --- | --- | --- | --- | --- | --- | --- | --- | --- |
| 0.0 | 3.80 | 3.64 | 3.77 | -0.19 | 0.00 | 0.00 | 0.00 | 0.00 | 1.932 | 0.000 | 0.00 | 10.1 |
| 0.5 | 3.81 | 3.65 | 3.78 | -0.19 | 0.00 | 0.00 | 0.00 | 0.00 | 1.936 | 0.000 | 0.00 | 10.2 |
| 1.0 | 3.85 | 3.69 | 3.82 | -0.19 | 0.00 | 0.00 | 0.00 | 0.00 | 1.946 | 0.000 | 0.00 | 10.3 |
| 1.3 | 3.89 | 3.73 | 3.86 | -0.20 | 0.00 | 0.00 | 0.00 | 0.00 | 1.956 | 0.000 | 0.00 | 10.5 |
| 1.4 | 3.90 | 3.75 | 3.88 | -0.20 | 0.00 | 0.00 | 0.00 | 0.00 | 1.961 | 0.000 | 0.00 | 10.5 |
| 1.5 | 3.92 | 3.77 | 3.90 | -0.20 | 0.00 | 0.00 | 0.00 | 0.00 | 1.965 | 0.000 | 0.00 | 10.6 |
| 1.6 | 3.93 | 3.79 | 3.92 | -0.20 | 0.00 | 0.00 | 0.00 | 0.00 | 1.970 | 0.000 | 0.00 | 10.7 |
| 1.7 | 3.95 | 3.81 | 3.94 | -0.20 | 0.00 | 0.00 | 0.00 | 0.00 | 1.975 | 0.000 | 0.00 | 10.7 |
| 1.8 | 3.97 | 3.84 | 3.96 | -0.21 | 0.00 | 0.00 | 0.00 | 0.00 | 1.981 | 0.000 | 0.00 | 10.8 |
| 1.9 | 4.00 | 3.86 | 3.99 | -0.21 | 0.00 | 0.00 | 0.00 | 0.00 | 1.987 | 0.000 | 0.00 | 10.9 |
| 2.0 | 4.02 | 3.89 | 4.02 | -0.21 | 0.00 | 0.00 | 0.00 | 0.00 | 1.994 | 0.000 | 0.00 | 11.0 |
| 2.1 | 4.05 | 3.92 | 4.05 | -0.22 | 0.00 | 0.00 | 0.00 | 0.00 | 2.001 | 0.000 | 0.00 | 11.1 |
| 2.2 | 4.08 | 3.96 | 4.08 | -0.22 | 0.00 | 0.00 | 0.00 | 0.00 | 2.009 | 0.000 | 0.00 | 11.2 |
| 2.3 | 4.11 | 3.99 | 4.12 | -0.22 | 0.00 | 0.00 | 0.00 | 0.00 | 2.018 | 0.000 | 0.00 | 11.4 |
| 2.4 | 4.14 | 4.03 | 4.16 | -0.23 | 0.00 | 0.00 | 0.00 | 0.00 | 2.027 | 0.000 | 0.00 | 11.5 |
| 2.5 | 4.18 | 4.08 | 4.20 | -0.23 | 0.00 | 0.00 | 0.00 | 0.00 | 2.038 | 0.000 | 0.00 | 11.7 |
| 2.6 | 4.22 | 4.13 | 4.25 | -0.24 | 0.00 | 0.00 | 0.00 | 0.00 | 2.049 | 0.000 | 0.01 | 11.8 |
| 2.7 | 4.26 | 4.18 | 4.30 | -0.24 | 0.00 | 0.00 | 0.00 | 0.00 | 2.061 | 0.000 | 0.01 | 12.0 |
| 2.8 | 4.31 | 4.25 | 4.35 | -0.25 | 0.00 | 0.01 | 0.00 | 0.00 | 2.074 | 0.001 | 0.03 | 12.2 |
| 2.9 | 4.36 | 4.30 | 4.42 | -0.25 | 0.00 | 0.02 | 0.00 | 0.00 | 2.088 | 0.002 | 0.05 | 12.4 |
| 3.0 | 4.41 | 4.37 | 4.49 | -0.26 | 0.00 | 0.02 | 0.00 | 0.00 | 2.103 | 0.002 | 0.06 | 12.6 |
| 3.1 | 4.48 | 4.45 | 4.57 | -0.26 | 0.01 | 0.01 | 0.01 | 0.00 | 2.121 | 0.002 | 0.07 | 12.9 |
| 3.2 | 4.55 | 4.55 | 4.66 | -0.27 | 0.01 | 0.01 | 0.01 | 0.01 | 2.141 | 0.003 | 0.10 | 13.2 |
| 3.3 | 4.62 | 4.66 | 4.75 | -0.29 | 0.02 | 0.03 | 0.02 | 0.01 | 2.162 | 0.006 | 0.20 | 13.5 |
| 3.4 | 4.69 | 4.77 | 4.86 | -0.30 | 0.03 | 0.05 | 0.03 | 0.00 | 2.185 | 0.008 | 0.26 | 13.8 |
| 3.5 | 4.79 | 4.91 | 4.99 | -0.31 | 0.03 | 0.04 | 0.04 | -0.01 | 2.213 | 0.009 | 0.30 | 14.2 |
| 3.6 | 4.90 | 5.10 | 5.14 | -0.31 | 0.05 | 0.06 | 0.06 | -0.01 | 2.246 | 0.013 | 0.47 | 14.7 |
| 3.7 | 5.01 | 5.33 | 5.33 | -0.31 | 0.08 | 0.11 | 0.10 | 0.00 | 2.286 | 0.021 | 0.78 | 15.3 |
| 3.8 | 5.12 | 5.62 | 5.51 | -0.35 | 0.13 | 0.19 | 0.20 | 0.03 | 2.327 | 0.037 | 1.43 | 15.9 |
| 3.9 | 5.22 | 6.08 | 5.70 | -0.40 | 0.14 | 0.34 | 0.21 | 0.00 | 2.381 | 0.048 | 1.90 | 16.7 |
| 4.0 | 5.41 | 6.53 | 6.06 | -0.41 | 0.15 | 1.14 | 0.29 | -0.01 | 2.451 | 0.108 | 4.37 | 17.8 |
| 4.1 | 5.59 | 5.96 | 6.44 | -0.45 | 0.26 | 1.77 | 0.51 | -0.03 | 2.455 | 0.172 | 7.16 | 18.1 |
| 4.2 | 5.75 | 5.91 | 6.91 | -0.46 | 0.32 | 1.58 | 0.91 | -0.06 | 2.495 | 0.187 | 7.98 | 18.6 |
| 4.3 | 6.03 | 5.98 | 7.21 | -0.50 | 0.43 | 2.09 | 1.54 | -0.09 | 2.544 | 0.265 | 11.56 | 19.5 |
| 4.4 | 6.28 | 5.72 | 7.49 | -0.51 | 0.70 | 1.98 | 2.39 | -0.17 | 2.570 | 0.329 | 14.67 | 20.0 |
| 4.5 | 6.35 | 6.14 | 7.03 | -0.44 | 0.99 | 2.19 | 3.65 | -0.23 | 2.588 | 0.439 | 20.03 | 20.9 |
| 4.6 | 6.47 | 6.21 | 6.00 | -0.32 | 1.08 | 2.77 | 3.98 | -0.21 | 2.547 | 0.512 | 23.88 | 21.1 |
| 4.7 | 6.87 | 5.99 | 5.62 | -0.23 | 1.30 | 3.15 | 3.90 | 0.00 | 2.541 | 0.548 | 26.10 | 21.3 |
| 4.8 | 7.11 | 6.15 | 5.23 | -0.45 | 1.93 | 3.64 | 4.48 | 0.26 | 2.567 | 0.652 | 31.74 | 22.5 |
| 4.9 | 7.08 | 5.59 | 3.90 | -0.85 | 2.45 | 4.46 | 4.28 | 0.26 | 2.468 | 0.756 | 37.54 | 22.5 |
| 5.0 | 6.92 | 5.11 | 3.84 | -1.15 | 3.00 | 4.64 | 3.14 | -0.01 | 2.417 | 0.744 | 37.70 | 21.3 |
| 5.1 | 6.78 | 4.39 | 4.46 | -1.31 | 3.34 | 5.31 | 2.99 | -0.34 | 2.420 | 0.802 | 41.44 | 21.8 |
| 5.2 | 6.48 | 3.24 | 4.68 | -1.29 | 3.91 | 4.79 | 3.46 | -0.83 | 2.354 | 0.861 | 45.37 | 21.8 |
| 5.3 | 6.12 | 3.43 | 4.48 | -1.00 | 3.94 | 4.30 | 3.79 | -1.09 | 2.328 | 0.862 | 46.28 | 21.2 |
| 5.4 | 6.22 | 3.21 | 4.07 | -0.79 | 4.24 | 4.68 | 4.05 | -1.26 | 2.318 | 0.933 | 51.04 | 22.0 |
| 5.5 | 6.00 | 2.70 | 3.85 | -0.56 | 4.97 | 4.62 | 3.96 | -1.44 | 2.274 | 0.994 | 55.39 | 22.4 |
| 5.6 | 5.23 | 2.17 | 3.49 | -0.10 | 5.29 | 4.71 | 4.07 | -1.54 | 2.186 | 1.072 | 60.87 | 22.8 |
| 5.7 | 4.92 | 1.37 | 3.38 | 0.26 | 5.22 | 4.07 | 3.81 | -1.28 | 2.080 | 1.049 | 60.62 | 22.1 |
| 5.8 | 4.99 | 1.65 | 3.38 | 0.38 | 5.88 | 3.31 | 3.95 | -0.98 | 2.104 | 1.041 | 61.21 | 21.5 |
| 5.9 | 3.41 | 1.81 | 3.20 | 0.25 | 6.91 | 3.71 | 4.26 | -0.72 | 2.062 | 1.202 | 71.87 | 23.4 |
| 6.0 | 1.89 | 0.84 | 2.52 | 0.15 | 5.61 | 3.45 | 4.38 | -0.83 | 1.812 | 1.236 | 75.19 | 23.3 |
| 6.1 | 2.18 | 0.87 | 2.08 | 0.27 | 4.93 | 2.39 | 4.12 | -0.82 | 1.716 | 1.111 | 68.70 | 20.1 |
| 6.2 | 1.67 | 1.40 | 1.61 | 0.32 | 4.79 | 2.06 | 3.76 | -0.77 | 1.648 | 1.074 | 67.46 | 18.6 |
| 6.3 | 1.41 | 1.56 | 1.46 | 0.40 | 4.03 | 2.05 | 3.17 | -0.75 | 1.564 | 0.985 | 62.92 | 16.8 |
| 6.4 | 1.64 | 1.77 | 1.61 | 0.47 | 3.52 | 1.89 | 2.80 | -0.60 | 1.562 | 0.876 | 56.83 | 14.8 |
| 6.5 | 1.76 | 1.86 | 1.63 | 0.41 | 3.35 | 2.05 | 2.59 | -0.55 | 1.571 | 0.848 | 55.85 | 14.3 |
| 6.6 | 1.90 | 1.69 | 1.71 | 0.47 | 3.13 | 1.85 | 2.22 | -0.51 | 1.541 | 0.779 | 52.10 | 12.8 |
| 6.7 | 2.02 | 1.96 | 2.12 | 0.42 | 3.25 | 1.64 | 2.09 | -0.43 | 1.600 | 0.727 | 49.40 | 12.3 |
| 6.8 | 1.62 | 2.09 | 2.11 | 0.44 | 3.18 | 1.73 | 2.27 | -0.47 | 1.585 | 0.756 | 52.08 | 13.0 |
| 6.9 | 1.57 | 2.09 | 2.08 | 0.55 | 2.63 | 1.75 | 2.09 | -0.41 | 1.549 | 0.696 | 48.69 | 11.9 |
| 7.0 | 1.87 | 2.12 | 2.18 | 0.58 | 2.30 | 1.72 | 1.94 | -0.22 | 1.567 | 0.634 | 45.00 | 10.9 |
| 7.1 | 2.23 | 2.07 | 2.42 | 0.41 | 2.29 | 1.72 | 1.93 | -0.09 | 1.616 | 0.613 | 44.08 | 10.6 |
| 7.2 | 2.31 | 2.08 | 2.37 | 0.26 | 2.49 | 1.49 | 2.08 | -0.16 | 1.625 | 0.622 | 45.36 | 10.7 |
| 7.3 | 2.09 | 2.25 | 2.23 | 0.27 | 2.54 | 1.49 | 1.90 | -0.34 | 1.603 | 0.617 | 45.62 | 10.6 |
| 7.4 | 1.95 | 2.27 | 2.43 | 0.51 | 2.06 | 1.38 | 1.59 | -0.31 | 1.580 | 0.530 | 39.78 | 9.5 |
| 7.5 | 2.50 | 2.51 | 2.86 | 0.51 | 1.67 | 1.34 | 1.59 | -0.08 | 1.682 | 0.456 | 34.69 | 9.3 |
| 7.6 | 3.10 | 2.60 | 3.09 | 0.38 | 1.95 | 1.46 | 1.95 | 0.00 | 1.784 | 0.500 | 38.51 | 10.8 |
| 7.7 | 3.19 | 2.65 | 2.92 | 0.29 | 2.47 | 1.50 | 2.29 | -0.01 | 1.805 | 0.578 | 45.13 | 12.0 |
| 7.8 | 2.99 | 2.63 | 2.53 | 0.25 | 2.78 | 1.60 | 2.21 | -0.06 | 1.762 | 0.624 | 49.30 | 12.1 |
| 7.9 | 2.70 | 2.53 | 2.62 | 0.28 | 2.82 | 1.40 | 1.80 | -0.04 | 1.720 | 0.583 | 46.68 | 11.1 |
| 8.0 | 2.61 | 2.86 | 2.94 | 0.22 | 2.67 | 1.22 | 1.82 | 0.02 | 1.759 | 0.541 | 43.91 | 11.2 |
| 8.1 | 2.70 | 3.20 | 3.02 | 0.18 | 2.57 | 1.41 | 1.92 | -0.03 | 1.808 | 0.544 | 44.64 | 11.8 |
| 8.2 | 2.87 | 3.25 | 3.14 | 0.18 | 2.70 | 1.70 | 1.94 | -0.01 | 1.849 | 0.572 | 47.50 | 12.6 |
| 8.3 | 2.70 | 3.34 | 3.24 | 0.10 | 3.03 | 1.81 | 2.06 | 0.02 | 1.864 | 0.617 | 51.94 | 13.4 |
| 8.4 | 2.34 | 3.28 | 3.28 | 0.06 | 2.83 | 2.27 | 2.09 | -0.07 | 1.842 | 0.651 | 55.45 | 13.6 |
| 8.5 | 2.46 | 2.84 | 3.49 | 0.07 | 2.65 | 2.21 | 2.13 | -0.06 | 1.827 | 0.638 | 54.93 | 13.2 |
| 8.6 | 2.50 | 2.88 | 3.64 | 0.00 | 2.59 | 2.06 | 2.42 | -0.10 | 1.847 | 0.638 | 55.61 | 13.4 |
| 8.7 | 2.60 | 2.79 | 3.56 | 0.04 | 2.53 | 1.97 | 2.63 | -0.21 | 1.843 | 0.645 | 56.84 | 13.3 |
| 8.8 | 2.77 | 2.99 | 3.58 | 0.11 | 2.57 | 1.75 | 2.79 | -0.16 | 1.874 | 0.632 | 56.39 | 13.5 |
| 8.9 | 2.79 | 3.23 | 3.31 | 0.02 | 2.64 | 1.80 | 2.89 | -0.17 | 1.880 | 0.650 | 58.65 | 13.8 |
| 9.0 | 3.02 | 3.48 | 3.51 | 0.04 | 2.68 | 1.90 | 2.53 | -0.28 | 1.928 | 0.615 | 56.10 | 13.9 |
| 9.1 | 3.15 | 3.64 | 4.06 | 0.07 | 3.08 | 2.06 | 2.72 | -0.28 | 2.010 | 0.651 | 60.06 | 15.4 |
| 9.2 | 2.84 | 3.94 | 4.72 | -0.03 | 3.50 | 2.34 | 3.40 | -0.40 | 2.091 | 0.735 | 68.58 | 17.4 |
| 9.3 | 2.35 | 3.91 | 4.36 | 0.19 | 3.36 | 2.74 | 5.18 | -0.73 | 2.087 | 0.901 | 84.94 | 19.2 |
| 9.4 | 2.34 | 4.04 | 2.39 | 0.67 | 3.04 | 3.00 | 5.41 | -0.58 | 1.966 | 0.970 | 92.44 | 19.8 |
| 9.5 | 2.51 | 3.85 | 1.72 | 0.74 | 2.92 | 3.69 | 4.27 | -0.21 | 1.900 | 0.955 | 91.95 | 19.3 |
| 9.6 | 2.70 | 3.49 | 1.85 | 0.63 | 3.02 | 3.66 | 3.60 | -0.01 | 1.875 | 0.914 | 88.95 | 18.1 |
| 9.7 | 2.76 | 3.62 | 2.40 | 0.52 | 3.16 | 4.32 | 3.19 | 0.07 | 1.941 | 0.916 | 90.10 | 18.2 |
| 9.8 | 2.75 | 2.43 | 3.02 | 0.43 | 3.33 | 4.67 | 3.50 | 0.09 | 1.929 | 0.994 | 98.73 | 19.4 |
| 9.9 | 2.66 | 2.15 | 3.17 | 0.39 | 3.46 | 3.85 | 4.36 | 0.09 | 1.921 | 1.013 | 101.65 | 19.7 |
| 10.0 | 2.54 | 2.40 | 2.34 | 0.35 | 3.33 | 3.97 | 4.95 | 0.08 | 1.895 | 1.078 | 109.29 | 20.5 |
| 10.1 | 3.00 | 2.12 | 1.72 | 0.39 | 3.28 | 4.13 | 4.56 | 0.07 | 1.855 | 1.076 | 110.16 | 20.6 |
| 10.2 | 3.26 | 1.76 | 1.78 | 0.42 | 4.00 | 4.04 | 4.21 | 0.18 | 1.862 | 1.096 | 113.26 | 21.1 |
| 10.3 | 2.80 | 1.74 | 1.91 | 0.35 | 4.56 | 3.80 | 4.35 | 0.22 | 1.858 | 1.141 | 119.11 | 21.6 |
| 10.4 | 2.37 | 1.64 | 1.83 | 0.31 | 4.71 | 3.77 | 4.51 | 0.32 | 1.830 | 1.183 | 124.67 | 22.2 |
| 10.5 | 2.02 | 1.78 | 1.75 | 0.13 | 4.84 | 3.71 | 4.94 | 0.31 | 1.832 | 1.228 | 130.68 | 23.0 |
| 10.6 | 1.37 | 1.67 | 0.89 | 0.14 | 4.95 | 4.02 | 5.21 | 0.22 | 1.763 | 1.341 | 144.04 | 25.2 |
| 10.7 | 0.86 | 1.31 | 0.40 | 0.12 | 4.19 | 4.02 | 4.70 | 0.26 | 1.619 | 1.329 | 144.09 | 24.9 |
| 10.8 | 1.43 | 1.10 | 0.22 | 0.05 | 3.72 | 3.93 | 4.33 | 0.28 | 1.583 | 1.261 | 138.02 | 23.5 |
| 10.9 | 1.79 | 0.87 | 0.26 | -0.08 | 4.17 | 3.72 | 3.94 | 0.24 | 1.587 | 1.243 | 137.30 | 23.3 |
| 11.0 | 1.58 | 0.90 | 0.64 | -0.11 | 4.63 | 3.45 | 3.83 | 0.11 | 1.604 | 1.238 | 137.98 | 22.9 |
| 11.1 | 1.04 | 1.10 | 0.57 | -0.12 | 4.86 | 3.40 | 4.51 | 0.06 | 1.621 | 1.312 | 147.66 | 24.4 |
| 11.2 | 0.60 | 1.16 | -0.35 | -0.11 | 4.68 | 3.66 | 4.39 | -0.09 | 1.539 | 1.379 | 156.49 | 26.5 |
| 11.3 | 0.24 | 0.86 | -0.47 | 0.04 | 4.40 | 3.91 | 3.71 | -0.16 | 1.452 | 1.379 | 157.97 | 27.0 |
| 11.4 | 0.24 | 0.31 | -0.36 | 0.12 | 3.94 | 3.76 | 3.50 | -0.13 | 1.378 | 1.355 | 156.51 | 26.6 |
| 11.5 | 0.50 | 0.30 | -0.27 | 0.21 | 3.86 | 3.25 | 3.32 | -0.09 | 1.353 | 1.285 | 149.76 | 24.9 |
| 11.6 | 0.48 | 0.40 | -0.26 | 0.26 | 4.00 | 3.24 | 3.35 | -0.01 | 1.368 | 1.290 | 151.70 | 25.0 |
| 11.7 | 0.54 | 0.37 | -0.22 | 0.26 | 4.01 | 3.07 | 3.26 | 0.10 | 1.357 | 1.270 | 150.63 | 24.6 |
| 11.8 | 0.50 | 0.43 | -0.39 | 0.18 | 4.47 | 3.01 | 3.55 | 0.17 | 1.389 | 1.323 | 158.20 | 25.7 |
| 11.9 | -0.27 | 0.60 | -0.96 | 0.10 | 4.72 | 2.96 | 3.22 | 0.16 | 1.309 | 1.387 | 167.30 | 28.2 |
| 12.0 | -0.77 | 0.56 | -0.85 | 0.07 | 4.20 | 3.26 | 2.77 | 0.11 | 1.240 | 1.375 | 167.29 | 28.8 |
| 12.1 | -0.93 | 0.25 | -0.90 | 0.08 | 3.92 | 3.10 | 2.59 | 0.11 | 1.165 | 1.374 | 168.48 | 29.6 |
| 12.2 | -1.13 | 0.52 | -0.78 | 0.05 | 3.44 | 2.95 | 2.24 | 0.08 | 1.106 | 1.300 | 160.77 | 28.7 |
| 12.5 | -0.57 | -0.34 | -0.32 | 0.08 | 3.18 | 3.22 | 2.00 | 0.14 | 1.100 | 1.272 | 161.16 | 27.1 |
| 13.0 | -1.21 | -0.82 | -0.02 | -0.10 | 2.28 | 2.14 | 1.61 | 0.08 | 0.849 | 1.183 | 155.92 | 28.9 |
| 13.5 | -0.68 | -0.23 | -0.12 | -0.08 | 1.85 | 1.67 | 2.07 | -0.02 | 0.880 | 1.058 | 144.75 | 24.6 |
| 14.0 | -0.65 | -0.34 | -0.29 | 0.00 | 1.64 | 1.75 | 1.66 | -0.04 | 0.810 | 1.040 | 147.55 | 25.8 |
| 14.5 | -0.37 | -0.11 | -0.27 | 0.00 | 1.36 | 1.23 | 1.50 | -0.01 | 0.754 | 0.904 | 132.82 | 22.5 |
| 15.0 | -0.34 | -0.02 | -0.11 | -0.02 | 1.24 | 1.05 | 1.10 | 0.00 | 0.703 | 0.805 | 122.35 | 20.7 |
| 15.5 | -0.26 | 0.18 | -0.03 | 0.05 | 1.08 | 0.92 | 0.98 | -0.06 | 0.692 | 0.718 | 112.75 | 18.1 |
| 16.0 | -0.13 | 0.24 | 0.18 | -0.01 | 0.90 | 0.95 | 0.91 | -0.06 | 0.713 | 0.644 | 104.46 | 15.2 |
| 16.5 | 0.03 | 0.31 | 0.27 | 0.07 | 0.85 | 0.92 | 0.85 | -0.04 | 0.742 | 0.588 | 98.30 | 12.5 |
| 17.0 | 0.13 | 0.39 | 0.38 | 0.07 | 0.75 | 0.87 | 0.95 | -0.02 | 0.778 | 0.551 | 95.00 | 10.6 |
| 17.5 | 0.21 | 0.48 | 0.31 | 0.08 | 0.78 | 0.90 | 0.98 | 0.00 | 0.801 | 0.553 | 98.14 | 10.0 |
| 18.0 | 0.26 | 0.43 | 0.26 | 0.06 | 0.75 | 0.89 | 0.92 | 0.00 | 0.782 | 0.545 | 99.50 | 10.1 |
| 18.5 | 0.31 | 0.45 | 0.31 | 0.06 | 0.76 | 0.85 | 0.83 | 0.00 | 0.789 | 0.514 | 96.46 | 9.1 |
| 19.0 | 0.31 | 0.47 | 0.33 | 0.07 | 0.71 | 0.84 | 0.80 | 0.03 | 0.787 | 0.499 | 96.01 | 8.7 |
| 19.5 | 0.31 | 0.51 | 0.39 | 0.04 | 0.73 | 0.78 | 0.77 | 0.03 | 0.794 | 0.477 | 94.37 | 8.0 |
| 20.0 | 0.35 | 0.53 | 0.40 | 0.04 | 0.64 | 0.81 | 0.75 | 0.03 | 0.798 | 0.458 | 92.83 | 7.5 |
| 20.5 | 0.43 | 0.59 | 0.41 | 0.05 | 0.65 | 0.78 | 0.67 | 0.04 | 0.814 | 0.430 | 89.43 | 6.5 |
| 21.0 | 0.46 | 0.66 | 0.50 | 0.01 | 0.65 | 0.92 | 0.70 | 0.04 | 0.856 | 0.441 | 93.91 | 6.1 |
| 21.5 | 0.45 | 0.45 | 0.61 | -0.01 | 0.68 | 0.94 | 0.72 | 0.03 | 0.845 | 0.459 | 100.10 | 6.6 |
| 22.0 | 0.47 | 0.26 | 0.46 | -0.01 | 0.63 | 0.90 | 0.91 | 0.03 | 0.807 | 0.505 | 112.57 | 8.4 |
| 22.5 | 0.37 | 0.23 | 0.29 | -0.06 | 0.82 | 0.81 | 0.85 | 0.02 | 0.767 | 0.540 | 123.19 | 10.2 |
| 23.0 | 0.23 | 0.25 | 0.12 | 0.03 | 0.70 | 0.73 | 0.82 | -0.06 | 0.698 | 0.538 | 125.33 | 12.0 |
| 23.5 | 0.29 | 0.23 | 0.22 | 0.03 | 0.60 | 0.68 | 0.62 | 0.03 | 0.681 | 0.465 | 110.67 | 10.5 |
| 24.0 | 0.29 | 0.24 | 0.25 | 0.00 | 0.56 | 0.62 | 0.55 | 0.03 | 0.667 | 0.430 | 104.59 | 10.0 |
| 24.5 | 0.28 | 0.25 | 0.26 | 0.01 | 0.53 | 0.57 | 0.54 | 0.03 | 0.660 | 0.416 | 103.23 | 9.8 |
| 25.0 | 0.31 | 0.26 | 0.29 | 0.00 | 0.48 | 0.54 | 0.50 | 0.01 | 0.661 | 0.384 | 97.39 | 9.1 |

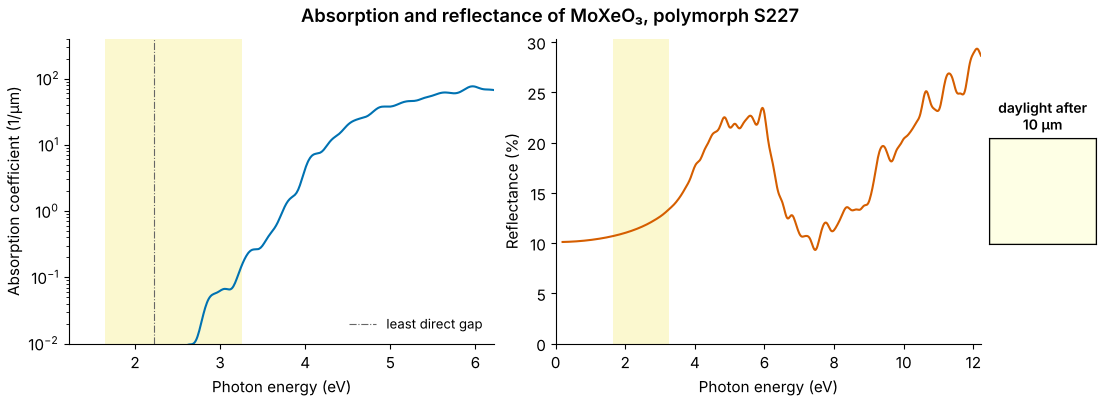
The absorption coefficient of the mean permittivity (left), and the reflectance face on as a mean over polarisations, smoothed by 0.05 eV (middle), moved up by 0.73 eV to HSE06's gap. Yellow marks the visible range. The square is the colour of daylight after 10 µm of the crystal, with no loss to reflection.

Daylight that has passed 10 µm of the crystal has the CIELAB coordinates L* 100, a* -5, b* 12, which is pale yellow-green. With no shift it has L* 85, a* 0, b* 73, which is yellow. Daylight and the eye are the CIE's standards, D65 and the observer of 1931.

These are the most prominent peaks of the mean ε₂ between bands below 12 eV, after smoothing by 0.1 eV. The shares are those of the transitions within 0.25 eV of each, by the shells on which they start and end.

| Energy (eV) | ε₂ | Largest shares |
| --- | --- | --- |
| 5.88 | 4.60 | O p → Mo d 49%, O p → O p 21% and Xe p → Mo d 13% |
| 10.56 | 4.52 | Xe p → Xe d 19%, O p → Mo d 16% and Xe p → O p 12% |

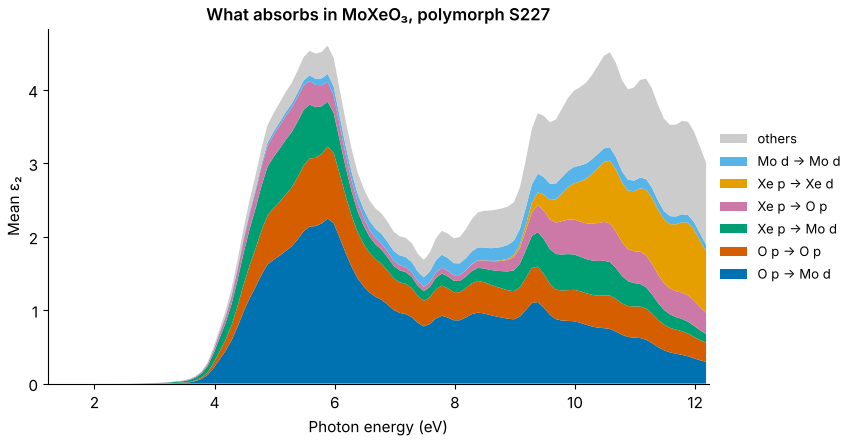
The mean ε₂, moved up by 0.73 eV to HSE06's gap, smoothed by 0.1 eV and split by the shells on which its transitions start and end. The shares are those at the coarser mesh's points, by the states' weights in the atoms' spheres.

#### Energy loss and films

A fast electron loses energy in proportion to −Im(1/ε), which peaks at a plasmon, where ε₁ passes through zero. A peak at which ε₁ stays far from zero comes from transitions between bands, and the main plasmon can lie above the range shown. Local fields, which are left out, move such peaks, and transitions above 30 eV count here only by their static part. The curve is highest near the end of its range, and isn't reliable there, since local fields can damp such a rise strongly and the calculated bands are running out.

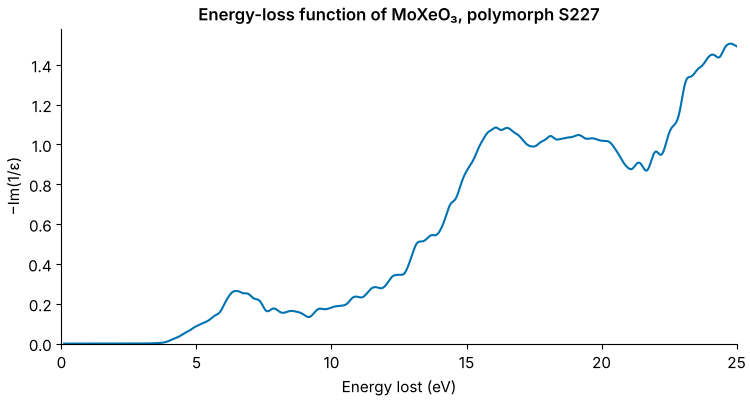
The loss function of the mean permittivity, as fast electrons would see it at small angles, moved up by 0.73 eV to HSE06's gap, smoothed by 0.1 eV.

| Peak (eV) | −Im(1/ε) | ε₁ there | ε₂ there |
| --- | --- | --- | --- |
| 16.08 | 1.09 | 0.12 | 0.89 |

A free-standing film of thickness d passes the share |(1 − r²) e^(iδ) / (1 − r² e^(2iδ))|² of the light, with r = (√ε − 1)/(√ε + 1) and δ = 2π √ε d/λ. The table gives it in %, for the mean permittivity.

| Wavelength (nm) | 50 nm | 200 nm | 1000 nm |
| --- | --- | --- | --- |
| 193 | 5.8 | 0.0 | 0.0 |
| 248 | 11.0 | 0.0 | 0.0 |
| 355 | 59.5 | 53.9 | 45.1 |
| 405 | 59.7 | 93.7 | 57.6 |
| 486 | 63.8 | 70.0 | 64.0 |
| 589 | 69.8 | 68.4 | 83.4 |
| 656 | 73.3 | 82.7 | 98.3 |
| 1064 | 86.7 | 77.8 | 72.1 |
| 1550 | 93.0 | 66.3 | 66.3 |
| 2500 | 97.2 | 74.4 | 67.0 |

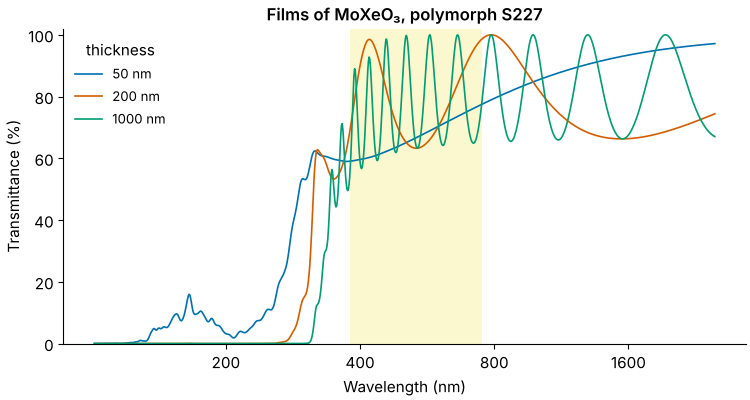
The transmittance of free-standing films of fine grains, with their interference fringes, moved up by 0.73 eV to HSE06's gap. Yellow marks the visible range.

#### Refractive index

Under the gap the principal indices are the roots of the tensor's eigenvalues, and the birefringence is the greatest less the least. The lattice's part, which lowers the index in the infrared, is left out.

| Wavelength (nm) | Least | Middle | Greatest | Mean | Birefringence |
| --- | --- | --- | --- | --- | --- |
| 589 | 1.958 | 1.981 | 2.065 | 2.001 | 0.107 |
| 656 | 1.945 | 1.964 | 2.049 | 1.986 | 0.105 |
| 1064 | 1.913 | 1.927 | 2.012 | 1.951 | 0.099 |
| 1550 | 1.904 | 1.916 | 2.001 | 1.941 | 0.097 |
| 2500 | 1.899 | 1.911 | 1.996 | 1.935 | 0.097 |
| 5000 | 1.897 | 1.908 | 1.993 | 1.933 | 0.096 |

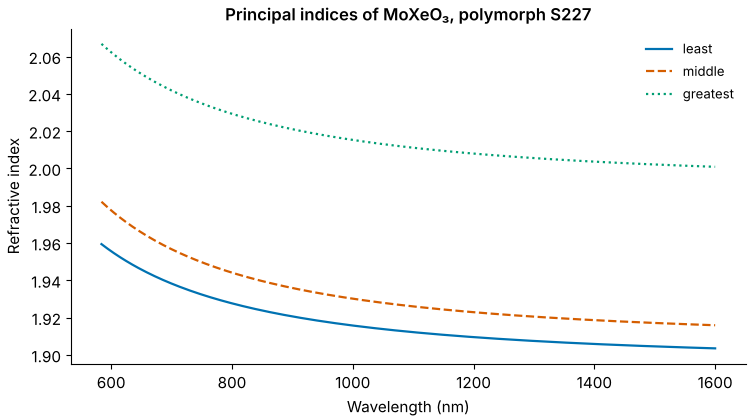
The three principal refractive indices where the crystal doesn't absorb by direct transitions, moved up by 0.73 eV to HSE06's gap. The lattice's part is left out.

Up to 1.67 eV the mean permittivity fits Sellmeier's form n² = 2.0926 + 1.6406 λ²/(λ² − 0.04957), with λ in µm, and misses by 8.4e-06 as a root mean square. From it come the group index, n − λ dn/dλ, and the dispersion of the group velocity, λ³/(2πc²) d²n/dλ². The lattice's part, which turns the dispersion negative in the infrared, is left out.

| Wavelength (nm) | Index | Group index | Dispersion (fs²/mm) |
| --- | --- | --- | --- |
| 1064 | 1.952 | 1.992 | 240 |
| 1550 | 1.941 | 1.959 | 153 |
| 2500 | 1.936 | 1.942 | 92 |

#### Excitons

The band structure's run gave the edges' curvatures along x, y and z, as inverse masses in units of the free electron's: 0.031, 0.262, 2.142 for holes and 0.021, 1.323, 1.795 for electrons. Their means are 0.812 and 1.046, so the reduced mass is μ = 1/(0.812 + 1.046) = 0.538. With the electronic permittivity ε = 3.73, the hydrogen model binds an exciton by 13.606 eV × μ/ε² = 525 meV, at a radius of 0.529 Å × ε/μ = 3.7 Å. That radius is under 8 Å, the least at which the model is trusted here, so the number only says that the exciton is tightly bound.

#### As a solar absorber

A film of thickness d with a mirror behind it absorbs the share 1 − exp(−2αd) of each energy in the standard spectrum AM1.5G (ASTM G173, 1000 W/m²), which gives its short-circuit current J. Its dark current is taken as the emission of a perfect absorber with its gap of 2.2233 eV, without spin–orbit coupling, at 300 K: J₀ = 2πq (kT)³ (x² + 2x + 2) exp(−x)/(h³c²) = 9.26e-32 mA/cm², with q the electron's charge and x the gap over kT. So a weak edge lowers the current, and isn't allowed to raise the open-circuit voltage, V = kT ln(J/J₀ + 1)/q. The efficiency is the greatest power on the diode's curve, J × V × the fill factor, over the sunlight's. All the sunlight above the gap would give 10.2 mA/cm² and 18.1%, which is Shockley and Queisser's limit. Defects, reflection and transport are left out.

| Thickness (nm) | J (mA/cm²) | Share of the light above the gap (%) | V (V) | Fill factor | Efficiency (%) |
| --- | --- | --- | --- | --- | --- |
| 50 | 0.07 | 1 | 1.777 | 0.925 | 0.1 |
| 100 | 0.13 | 1 | 1.794 | 0.925 | 0.2 |
| 200 | 0.24 | 2 | 1.810 | 0.926 | 0.4 |
| 500 | 0.50 | 5 | 1.829 | 0.927 | 0.8 |
| 1000 | 0.83 | 8 | 1.842 | 0.927 | 1.4 |
| 2000 | 1.30 | 13 | 1.854 | 0.927 | 2.2 |
| 5000 | 2.19 | 21 | 1.868 | 0.928 | 3.8 |

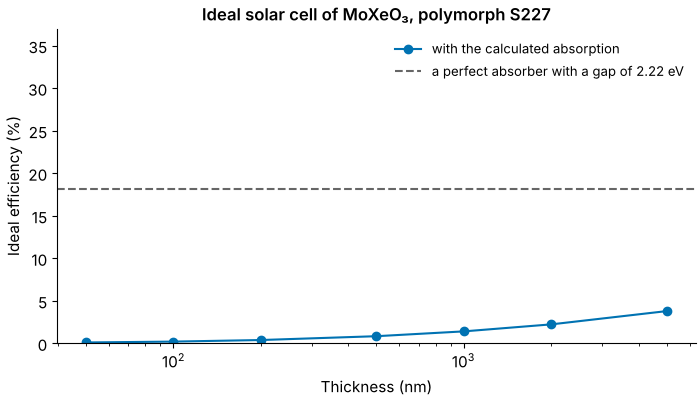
An ideal solar cell's efficiency against the film's thickness, with two passes of the light and a perfect absorber's dark current.

#### Error bars

Each value was found again from the coarser mesh's spectrum, and with the gap raised by its own error bar. Its error bar is the root of the sum of the two changes' squares. That covers the sampling of the Brillouin zone alone. The last column has each value with r²SCAN+rVV10's own gap, and so shows how much it hangs on the functional. Neither covers excitons, local fields or the lattice's motion.

|  | Finer mesh | Coarser mesh | Gap raised by its error bar | ± | With no shift |
| --- | --- | --- | --- | --- | --- |
| Mean electronic permittivity after the shift | 3.733 | 3.733 | 3.733 | 0.000 | 4.021 |
| Least principal permittivity | 3.595 | 3.594 | 3.594 | 0.000 | 3.857 |
| Greatest principal permittivity | 3.968 | 3.968 | 3.968 | 0.000 | 4.283 |
| Mean index at 589 nm | 2.0013 | 2.0013 | 2.0012 | 0.0001 | – |
| Birefringence at 589 nm without local fields | 0.1072 | 0.1072 | 0.1072 | 0.0000 | – |
| Energy at which absorption first reaches 1 per µm (eV) | 3.735 | 3.745 | 3.736 | 0.010 | 3.040 |
| Absorption 0.5 eV above the least direct gap (1/µm) | 0.01 | 0.02 | 0.01 | 0.00 | 0.01 |
| Absorption 1 eV above the least direct gap (1/µm) | 0.12 | 0.11 | 0.12 | 0.01 | 0.09 |
| Ideal solar efficiency of a 500 nm film (%) | 0.84 | 0.84 | 0.84 | 0.01 | 3.04 |
| Ideal solar efficiency of a 2 µm film (%) | 2.24 | 2.24 | 2.23 | 0.01 | 6.19 |
| Solar limit of a perfect absorber with the same gap (%) | 18.10 | 18.10 | 18.08 | 0.02 | 32.18 |
| Reflectance at 589 nm (%) | 11.13 | 11.13 | 11.13 | 0.00 | 12.81 |

The error bar of HSE06's gaps is the 0.0008 eV between its two meshes, and covers the mesh alone.

#### Limits

The shift rests on HSE06. Another hybrid can give another gap, which the error bars don't cover.

The exciton's radius is too small for the hydrogen model, so its binding is only a rough size.

Local fields differ between the axes, so they can change the birefringence by far more than its error bar here. A self-consistent response to a field includes them, and this spectrum doesn't.

Gaussians at a few k-points give the absorption just above the edge as separate bumps, and what they spill under the least direct gap is cut from ε₂ but kept in ε₁. So the onset and any thin film's efficiency are rough.

HSE06's cycles stopped before the gap had settled. Another HSE06 run in VASP, of S227 (P21/c) at 500 eV on the 3×2×1 mesh, had Pulay's mixing, a slightly finer grid and a tighter tolerance. These are its cycles and its levels at the band edges.

```
       N       E                     dE             d eps       ncg     rms          rms(c)
DAV:   1    -0.335700880840E+03   -0.33570E+03   -0.10344E+01  2080   0.175E+01    0.858E+00
DAV:   2    -0.335243108607E+03    0.45777E+00   -0.11574E+00  2400   0.752E+00    0.605E+00
DAV:   3    -0.335116714147E+03    0.12639E+00   -0.74758E-01  2480   0.439E+00    0.401E+00
DAV:   4    -0.335101901394E+03    0.14813E-01   -0.12687E-01  2480   0.218E+00    0.282E+00
DAV:   5    -0.335102407334E+03   -0.50594E-03   -0.29632E-01  2380   0.242E+00    0.946E-01
DAV:   6    -0.335089878140E+03    0.12529E-01   -0.24541E-02  2380   0.103E+00    0.409E-01
DAV:   7    -0.335096101867E+03   -0.62237E-02   -0.46594E-02  2380   0.894E-01    0.577E-01
DAV:   8    -0.335089215855E+03    0.68860E-02   -0.17070E-02  2360   0.808E-01    0.214E-01
DAV:   9    -0.335093303334E+03   -0.40875E-02   -0.11246E-02  2480   0.435E-01    0.401E-01
DAV:  10    -0.335089771998E+03    0.35313E-02   -0.56285E-03  2380   0.439E-01    0.108E-01
DAV:  11    -0.335090295164E+03   -0.52317E-03   -0.19804E-03  2400   0.152E-01    0.438E-02
DAV:  12    -0.335090477731E+03   -0.18257E-03   -0.27156E-04  2520   0.670E-02    0.790E-02
DAV:  13    -0.335090334140E+03    0.14359E-03   -0.21239E-04  2560   0.105E-01    0.141E-02
DAV:  14    -0.335090380837E+03   -0.46697E-04   -0.13752E-04  2240   0.434E-02    0.322E-02
DAV:  15    -0.335090394653E+03   -0.13817E-04   -0.38896E-05  2280   0.320E-02    0.461E-02
DAV:  16    -0.335090362196E+03    0.32457E-04   -0.13790E-05  1900   0.277E-02    0.316E-02
DAV:  17    -0.335090354958E+03    0.72383E-05   -0.48568E-05  2160   0.341E-02    0.112E-02
DAV:  18    -0.335090361818E+03   -0.68601E-05   -0.21438E-05  1900   0.195E-02    0.144E-02
DAV:  19    -0.335090361091E+03    0.72723E-06   -0.13601E-06  1180   0.809E-03
   1 F= -.33509036E+03 E0= -.33509036E+03  d E =-.477744E-36
```

```
 k-point     1 :       0.0000    0.0000    0.0000
  band No.  band energies     occupation
    159      -1.1059      2.00000
    160      -0.8434      2.00000
    161       1.3304      0.00000
    162       1.3350      0.00000
```

The earlier run on that mesh ended on this energy, and had these edges among the mesh's own points.

```
   1 F= -.33509217E+03 E0= -.33509217E+03  d E =-.472594E-29
```

```
 k-point     1 :       0.0000    0.0000    0.0000
  band No.  band energies     occupation
    159      -1.1338      2.00000
    160      -0.8738      2.00000
    161       1.3495      0.00000
    162       1.3541      0.00000
```

The gap at those points thus goes from 1.3495 − (-0.8738) = 2.223 eV to 1.3304 − (-0.8434) = 2.174 eV. The error bars don't cover that, either in the gap or in the shift.



Further known sources of error: the limited number of empty bands; the electrons' incomplete convergence.

## The gap against temperature of MoXeO3 in polymorph S227

Structure: S227 (P21/c), 40 atoms

Atoms move even at 0 K, and that moves the band edges. The shift is found here by freezing the motion. In a supercell every phonon is given its root mean square amplitude at a temperature, with a random sign, and DFT gives the levels of that one arrangement. Each pattern of signs is calculated forward and reversed, which cancels every term that is odd in the displacements, and several patterns show how much is left of the cross terms between modes. The same signs serve at every temperature. Freezing the atoms is sound between levels that lie far more than a phonon's energy apart, and is rough for closer ones.

The levels are from VASP with r²SCAN+rVV10 at a cutoff of 500 eV. The density is summed at the one wave vector (¼, ¼, ¼) of the supercell, which can split degenerate levels a little, and the wave vectors of the band edges are added with no weight. The weighted point alone sets the Fermi level, so the occupations that VASP prints at the others mean nothing, and the edges are found by counting bands. Only differences from the same supercell at rest are used. A single edge's shift is measured from the cell's mean electrostatic potential, and only the gap's is free of that reference.

### The supercells and their phonons

A displaced supercell samples only the phonons whose waves fit it, so it should be wide in every direction. Among the multiples of the cell of its size, the roundest was taken, and a smaller one to show how much the size matters.

| Supercell | Atoms | Rows, in the cell's vectors | Lengths (Å) | Volume (Å³) |
| --- | --- | --- | --- | --- |
| Main | 80 | −1 −1 0; −1 1 0; 0 0 −1 | 10.45, 10.45, 16.43 | 1764 |
| Small | 40 | 1 0 0; 0 1 0; 0 0 1 | 6.83, 7.91, 16.43 | 882 |

The phonons come from PET-MAD, a potential learned from r²SCAN, which is the one meant here unless another is named, by displacements of 0.02 Å at DFT's lattice. Relaxed in it, the atoms moved by up to 0.58 Å, to another structure, so its curvatures were taken at DFT's own positions, where its forces reach 0.40 eV/Å. The main supercell has 237 modes besides the translations, of which 9 lie under 0.25 THz or are imaginary and are given no amplitude. Their frequencies in THz are:

```
0.74i 0.58i 0.45i 0.43i 0.40i 0.24i 0.22i 0.13 0.20 0.32 0.46 0.66 0.74 0.78 0.79 0.84
0.85 0.86 0.86 0.93 0.95 1.00 1.01 1.08 1.10 1.11 1.13 1.14 1.28 1.29 1.29 1.30
1.35 1.36 1.39 1.39 1.39 1.46 1.51 1.51 1.52 1.52 1.54 1.59 1.64 1.65 1.67 1.67
1.68 1.83 1.85 1.98 2.04 2.06 2.07 2.08 2.16 2.19 2.19 2.43 2.43 2.45 2.46 2.46
2.69 2.77 2.78 2.79 2.88 2.99 3.00 3.23 3.24 3.29 3.34 3.34 3.34 3.55 3.58 3.60
3.76 3.81 3.94 3.95 4.09 4.10 4.45 4.45 4.49 4.61 4.61 4.66 5.02 5.12 5.38 5.38
5.39 5.40 5.48 5.49 5.78 5.89 6.00 6.02 6.03 6.20 6.21 6.37 6.37 6.45 6.64 6.65
6.70 6.72 6.72 6.98 7.03 7.07 7.09 7.11 7.12 7.37 7.42 7.52 7.53 7.54 7.63 7.79
7.80 7.90 7.93 8.01 8.27 8.36 8.50 8.71 8.73 8.73 8.76 8.77 8.77 9.18 9.18 9.22
9.24 9.25 9.26 9.47 9.65 9.66 9.90 10.07 10.20 10.21 10.21 10.22 10.26 10.26 10.52 10.53
10.57 10.58 10.60 10.63 10.82 10.84 10.88 11.04 11.05 11.05 11.11 11.22 11.23 11.30 11.31 11.47
11.49 11.50 11.51 11.70 11.73 12.15 12.20 12.31 12.33 12.38 12.39 12.41 12.41 19.00 19.04 19.27
19.30 21.36 21.37 21.58 21.60 21.90 22.16 22.25 22.26 22.63 22.64 22.76 23.10 24.49 24.94 25.06
25.38 25.39 25.45 25.45 25.64 25.96 26.97 26.98 27.00 27.05 27.07 27.09 27.10 28.00 28.22 29.31
29.33 29.34 29.35 29.70 29.81 29.86 29.87 29.87 29.89 29.94 29.95 29.98 30.23
```

A mode of angular frequency ω has the mean square amplitude σ² = (ħ/2ω) coth(ħω/2kT), in coordinates weighted by the square root of the mass. Summed over the modes, that gives each element's root mean square displacement along one axis, in pm:

| T (K) | O | Mo | Xe |
| --- | --- | --- | --- |
| 0 | 6.8 | 3.4 | 5.3 |
| 75 | 8.4 | 4.3 | 10.3 |
| 150 | 10.6 | 5.6 | 14.4 |
| 300 | 14.3 | 7.7 | 20.3 |
| 600 | 20.0 | 10.8 | 28.7 |

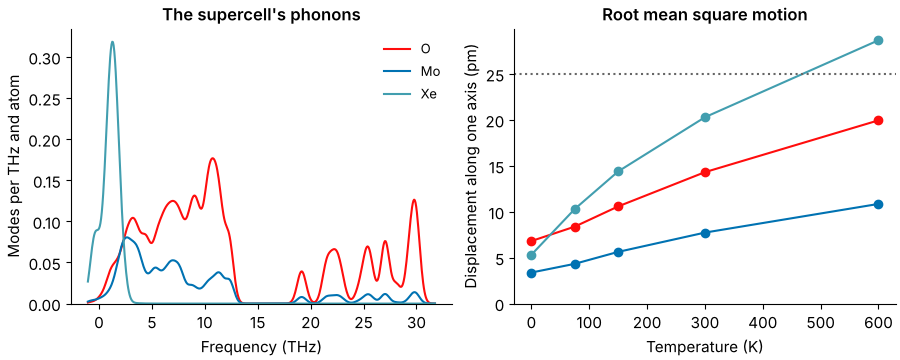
The phonons from which the supercell of 80 atoms is displaced, divided among the elements by their shares of each mode's kinetic energy (left), and each element's harmonic motion (right). Temperatures at which any element passes the dotted line aren't used.

Harmonic motion is taken as a guide only up to 25 pm, and the supercells are displaced as at 0, 150 and 300 K.

### The main supercell, of 80 atoms

At rest its 640 electrons fill 320 bands. VASP's settings, its cycles and its levels round the gap were:

```
ENCUT = 500
EDIFF = 2.4e-05
NBANDS = 392
ISMEAR = 0
SIGMA = 0.02
METAGGA = R2SCAN
LUSE_VDW = True
BPARAM = 11.95
CPARAM = 0.0093
ISYM = -1
```

```
       N       E                     dE             d eps       ncg     rms          rms(c)
DAV:   1    -0.121171681522E+04   -0.12117E+04   -0.18868E+01  2595   0.157E+01    0.118E+01
DAV:   2    -0.120970819719E+04    0.20086E+01   -0.12125E+01  2475   0.191E+01    0.908E+00
DAV:   3    -0.120870803584E+04    0.10002E+01   -0.18317E+00  2460   0.699E+00    0.193E+00
DAV:   4    -0.120872393466E+04   -0.15899E-01   -0.33861E-01  2355   0.154E+00    0.105E+00
DAV:   5    -0.120872345669E+04    0.47796E-03   -0.40719E-02  2565   0.716E-01    0.461E-01
DAV:   6    -0.120872304103E+04    0.41567E-03   -0.48695E-03  2505   0.285E-01    0.211E-01
DAV:   7    -0.120872285833E+04    0.18269E-03   -0.18918E-03  2580   0.143E-01    0.935E-02
DAV:   8    -0.120872290049E+04   -0.42155E-04   -0.22326E-04  2415   0.751E-02    0.691E-02
DAV:   9    -0.120872288878E+04    0.11708E-04   -0.53259E-05  1320   0.305E-02    0.446E-02
DAV:  10    -0.120872288086E+04    0.79176E-05   -0.38960E-05  1290   0.247E-02    0.209E-02
DAV:  11    -0.120872287627E+04    0.45952E-05   -0.41471E-05  1230   0.187E-02    0.803E-03
DAV:  12    -0.120872287964E+04   -0.33728E-05   -0.11072E-05   990   0.111E-02
   1 F= -.12087229E+04 E0= -.12087229E+04  d E =-.251730E-49
```

```
 k-point     2 :       0.0000    0.0000    0.0000
  band No.  band energies     occupation
    315      -0.9530      2.00000
    316      -0.9530      2.00000
    317      -0.9342      2.00000
    318      -0.7827      2.00000
    319      -0.6671      2.00000
    320      -0.4100      2.00000
    321       1.0824      0.00000
    322       1.0875      0.00000
    323       1.9698      0.00000
    324       1.9699      0.00000
    325       1.9797      0.00000
    326       1.9798      0.00000
```

In the supercell's zone the valence edge lies at Γ, and the conduction edge at Γ. The gap at rest is 1.0824 − (−0.4100) = 1.4924 eV, the energy is −1208.7229 eV, and the root mean square force 0.013 eV/Å.

Vibrations mix levels that are closer than a phonon's energy, which here reaches 125 meV. So each edge is followed as the mean of a group of levels, cut off at the widest spacing that starts within 100 meV of the edge and ends beyond 35 meV. That is one level for the valence edge, at −0.4100 eV, and the mean of 2 levels within 0.005 eV for the conduction edge, at 1.0850 eV. Their separation at rest is 1.4950 eV, and its change is taken as the gap's shift.

#### Main supercell at 0 K

Pattern 1, forward: 12 cycles, energy −1206.1159 eV, root mean square force 1.068 eV/Å.

```
 k-point     2 :       0.0000    0.0000    0.0000
  band No.  band energies     occupation
    315      -0.9563      2.00000
    316      -0.9049      2.00000
    317      -0.8503      2.00000
    318      -0.7316      2.00000
    319      -0.6693      2.00000
    320      -0.4022      2.00000
    321       1.0454      0.00000
    322       1.2451      0.00000
    323       1.8053      0.00000
    324       1.8598      0.00000
    325       1.9040      0.00000
    326       1.9790      0.00000
```

Pattern 1, reversed: 12 cycles, energy −1206.1962 eV, root mean square force 0.954 eV/Å.

```
 k-point     2 :       0.0000    0.0000    0.0000
  band No.  band energies     occupation
    315      -0.9312      2.00000
    316      -0.9097      2.00000
    317      -0.8462      2.00000
    318      -0.7676      2.00000
    319      -0.6202      2.00000
    320      -0.3724      2.00000
    321       0.9777      0.00000
    322       1.0568      0.00000
    323       1.6972      0.00000
    324       1.8036      0.00000
    325       1.8872      0.00000
    326       1.9508      0.00000
```

Pattern 2, forward: 12 cycles, energy −1206.1488 eV, root mean square force 0.960 eV/Å.

```
 k-point     2 :       0.0000    0.0000    0.0000
  band No.  band energies     occupation
    315      -0.9613      2.00000
    316      -0.9542      2.00000
    317      -0.9202      2.00000
    318      -0.7802      2.00000
    319      -0.6782      2.00000
    320      -0.4138      2.00000
    321       0.9098      0.00000
    322       1.0012      0.00000
    323       1.6148      0.00000
    324       1.7905      0.00000
    325       1.8184      0.00000
    326       1.9051      0.00000
```

Pattern 2, reversed: 12 cycles, energy −1206.1794 eV, root mean square force 1.012 eV/Å.

```
 k-point     2 :       0.0000    0.0000    0.0000
  band No.  band energies     occupation
    315      -0.9202      2.00000
    316      -0.8975      2.00000
    317      -0.8728      2.00000
    318      -0.7457      2.00000
    319      -0.6222      2.00000
    320      -0.3803      2.00000
    321       1.0790      0.00000
    322       1.1886      0.00000
    323       1.7442      0.00000
    324       1.8982      0.00000
    325       2.0250      0.00000
    326       2.0899      0.00000
```

Pattern 3, forward: 12 cycles, energy −1206.1969 eV, root mean square force 1.031 eV/Å.

```
 k-point     2 :       0.0000    0.0000    0.0000
  band No.  band energies     occupation
    315      -0.9732      2.00000
    316      -0.9456      2.00000
    317      -0.9023      2.00000
    318      -0.8119      2.00000
    319      -0.6675      2.00000
    320      -0.4307      2.00000
    321       0.9441      0.00000
    322       1.2047      0.00000
    323       1.6930      0.00000
    324       1.8041      0.00000
    325       1.9063      0.00000
    326       1.9477      0.00000
```

Pattern 3, reversed: 12 cycles, energy −1206.0759 eV, root mean square force 1.003 eV/Å.

```
 k-point     2 :       0.0000    0.0000    0.0000
  band No.  band energies     occupation
    315      -0.9206      2.00000
    316      -0.8854      2.00000
    317      -0.8754      2.00000
    318      -0.7147      2.00000
    319      -0.6374      2.00000
    320      -0.3619      2.00000
    321       0.9310      0.00000
    322       1.0955      0.00000
    323       1.7192      0.00000
    324       1.8321      0.00000
    325       1.8932      0.00000
    326       1.9701      0.00000
```

| Pattern | Separation, forward (eV) | Reversed (eV) | Their mean (eV) | Less that at rest (meV) | Valence edge's shift (meV) | Conduction edge's shift (meV) |
| --- | --- | --- | --- | --- | --- | --- |
| 1 | 1.5474 | 1.3897 | 1.4686 | −26.4 | +22.7 | −3.7 |
| 2 | 1.3693 | 1.5141 | 1.4417 | −53.3 | +12.9 | −40.3 |
| 3 | 1.5051 | 1.3752 | 1.4401 | −54.8 | +13.7 | −41.1 |

The mean shift of the gap is −44.8 meV, with a standard error of 9.2 meV over the 3 patterns.

#### Main supercell at 150 K

Pattern 1, forward: 12 cycles, energy −1205.4062 eV, root mean square force 1.059 eV/Å.

```
 k-point     2 :       0.0000    0.0000    0.0000
  band No.  band energies     occupation
    315      -0.8787      2.00000
    316      -0.8159      2.00000
    317      -0.7755      2.00000
    318      -0.6724      2.00000
    319      -0.5315      2.00000
    320      -0.3543      2.00000
    321       1.0248      0.00000
    322       1.2818      0.00000
    323       1.7622      0.00000
    324       1.8262      0.00000
    325       1.8849      0.00000
    326       1.9462      0.00000
```

Pattern 1, reversed: 12 cycles, energy −1205.4074 eV, root mean square force 0.978 eV/Å.

```
 k-point     2 :       0.0000    0.0000    0.0000
  band No.  band energies     occupation
    315      -0.8350      2.00000
    316      -0.8131      2.00000
    317      -0.7973      2.00000
    318      -0.6911      2.00000
    319      -0.5523      2.00000
    320      -0.3390      2.00000
    321       0.9548      0.00000
    322       1.0524      0.00000
    323       1.6423      0.00000
    324       1.7929      0.00000
    325       1.8669      0.00000
    326       1.9192      0.00000
```

Pattern 2, forward: 12 cycles, energy −1205.3959 eV, root mean square force 0.978 eV/Å.

```
 k-point     2 :       0.0000    0.0000    0.0000
  band No.  band energies     occupation
    315      -0.9148      2.00000
    316      -0.8815      2.00000
    317      -0.8483      2.00000
    318      -0.6729      2.00000
    319      -0.6566      2.00000
    320      -0.3903      2.00000
    321       0.8988      0.00000
    322       0.9591      0.00000
    323       1.5724      0.00000
    324       1.7493      0.00000
    325       1.8096      0.00000
    326       1.8658      0.00000
```

Pattern 2, reversed: 12 cycles, energy −1205.5403 eV, root mean square force 1.000 eV/Å.

```
 k-point     2 :       0.0000    0.0000    0.0000
  band No.  band energies     occupation
    315      -0.8668      2.00000
    316      -0.8160      2.00000
    317      -0.7830      2.00000
    318      -0.6852      2.00000
    319      -0.5561      2.00000
    320      -0.3735      2.00000
    321       1.0785      0.00000
    322       1.1861      0.00000
    323       1.7313      0.00000
    324       1.8841      0.00000
    325       2.0008      0.00000
    326       2.0600      0.00000
```

Pattern 3, forward: 12 cycles, energy −1205.4552 eV, root mean square force 1.024 eV/Å.

```
 k-point     2 :       0.0000    0.0000    0.0000
  band No.  band energies     occupation
    315      -0.8957      2.00000
    316      -0.8724      2.00000
    317      -0.7945      2.00000
    318      -0.7398      2.00000
    319      -0.6164      2.00000
    320      -0.4178      2.00000
    321       0.8349      0.00000
    322       1.1631      0.00000
    323       1.5546      0.00000
    324       1.7217      0.00000
    325       1.7934      0.00000
    326       1.9111      0.00000
```

Pattern 3, reversed: 12 cycles, energy −1205.0027 eV, root mean square force 1.096 eV/Å.

```
 k-point     2 :       0.0000    0.0000    0.0000
  band No.  band energies     occupation
    315      -0.8719      2.00000
    316      -0.8597      2.00000
    317      -0.8060      2.00000
    318      -0.6412      2.00000
    319      -0.6071      2.00000
    320      -0.3485      2.00000
    321       0.9161      0.00000
    322       1.1167      0.00000
    323       1.6162      0.00000
    324       1.7931      0.00000
    325       1.8492      0.00000
    326       1.9302      0.00000
```

| Pattern | Separation, forward (eV) | Reversed (eV) | Their mean (eV) | Less that at rest (meV) | Valence edge's shift (meV) | Conduction edge's shift (meV) |
| --- | --- | --- | --- | --- | --- | --- |
| 1 | 1.5076 | 1.3426 | 1.4251 | −69.8 | +63.3 | −6.5 |
| 2 | 1.3192 | 1.5058 | 1.4125 | −82.4 | +28.1 | −54.3 |
| 3 | 1.4168 | 1.3649 | 1.3908 | −104.1 | +26.8 | −77.3 |

The mean shift of the gap is −85.5 meV, with a standard error of 10.0 meV over the 3 patterns.

#### Main supercell at 300 K

Pattern 1, forward: 12 cycles, energy −1203.8669 eV, root mean square force 1.103 eV/Å.

```
 k-point     2 :       0.0000    0.0000    0.0000
  band No.  band energies     occupation
    315      -0.8206      2.00000
    316      -0.6958      2.00000
    317      -0.6462      2.00000
    318      -0.6300      2.00000
    319      -0.3179      2.00000
    320      -0.1947      2.00000
    321       0.9796      0.00000
    322       1.3218      0.00000
    323       1.6834      0.00000
    324       1.7648      0.00000
    325       1.8417      0.00000
    326       1.9051      0.00000
```

Pattern 1, reversed: 12 cycles, energy −1203.8621 eV, root mean square force 1.055 eV/Å.

```
 k-point     2 :       0.0000    0.0000    0.0000
  band No.  band energies     occupation
    315      -0.7663      2.00000
    316      -0.7380      2.00000
    317      -0.6079      2.00000
    318      -0.5647      2.00000
    319      -0.4112      2.00000
    320      -0.2819      2.00000
    321       0.9423      0.00000
    322       1.0585      0.00000
    323       1.5521      0.00000
    324       1.7629      0.00000
    325       1.8327      0.00000
    326       1.8798      0.00000
```

Pattern 2, forward: 12 cycles, energy −1203.9114 eV, root mean square force 1.044 eV/Å.

```
 k-point     2 :       0.0000    0.0000    0.0000
  band No.  band energies     occupation
    315      -0.8488      2.00000
    316      -0.8046      2.00000
    317      -0.7237      2.00000
    318      -0.6130      2.00000
    319      -0.5609      2.00000
    320      -0.3548      2.00000
    321       0.8874      0.00000
    322       0.9115      0.00000
    323       1.5078      0.00000
    324       1.6863      0.00000
    325       1.7707      0.00000
    326       1.8042      0.00000
```

Pattern 2, reversed: 12 cycles, energy −1204.2540 eV, root mean square force 1.024 eV/Å.

```
 k-point     2 :       0.0000    0.0000    0.0000
  band No.  band energies     occupation
    315      -0.7826      2.00000
    316      -0.7518      2.00000
    317      -0.6994      2.00000
    318      -0.5810      2.00000
    319      -0.5033      2.00000
    320      -0.3201      2.00000
    321       1.0778      0.00000
    322       1.1842      0.00000
    323       1.6835      0.00000
    324       1.8609      0.00000
    325       1.9464      0.00000
    326       2.0121      0.00000
```

Pattern 3, forward: 13 cycles, energy −1203.6519 eV, root mean square force 1.143 eV/Å.

```
 k-point     2 :       0.0000    0.0000    0.0000
  band No.  band energies     occupation
    315      -0.8487      2.00000
    316      -0.8266      2.00000
    317      -0.6977      2.00000
    318      -0.5780      2.00000
    319      -0.4725      2.00000
    320      -0.3494      2.00000
    321       0.7146      0.00000
    322       1.1398      0.00000
    323       1.3745      0.00000
    324       1.5596      0.00000
    325       1.6552      0.00000
    326       1.7787      0.00000
```

Pattern 3, reversed: 12 cycles, energy −1202.8217 eV, root mean square force 1.268 eV/Å.

```
 k-point     2 :       0.0000    0.0000    0.0000
  band No.  band energies     occupation
    315      -0.7806      2.00000
    316      -0.7203      2.00000
    317      -0.7064      2.00000
    318      -0.5972      2.00000
    319      -0.4960      2.00000
    320      -0.3301      1.99999
    321       0.8883      0.00000
    322       1.1419      0.00000
    323       1.5086      0.00000
    324       1.7215      0.00000
    325       1.7940      0.00000
    326       1.8505      0.00000
```

| Pattern | Separation, forward (eV) | Reversed (eV) | Their mean (eV) | Less that at rest (meV) | Valence edge's shift (meV) | Conduction edge's shift (meV) |
| --- | --- | --- | --- | --- | --- | --- |
| 1 | 1.3454 | 1.2823 | 1.3138 | −181.1 | +171.7 | −9.4 |
| 2 | 1.2542 | 1.4511 | 1.3527 | −142.3 | +72.5 | −69.7 |
| 3 | 1.2766 | 1.3452 | 1.3109 | −184.1 | +70.2 | −113.8 |

The mean shift of the gap is −169.1 meV, with a standard error of 13.5 meV over the 3 patterns.

### The small supercell, of 40 atoms

At rest its 320 electrons fill 160 bands. VASP's settings, its cycles and its levels round the gap were:

```
ENCUT = 500
EDIFF = 1.2e-05
NBANDS = 196
ISMEAR = 0
SIGMA = 0.02
METAGGA = R2SCAN
LUSE_VDW = True
BPARAM = 11.95
CPARAM = 0.0093
ISYM = -1
```

```
       N       E                     dE             d eps       ncg     rms          rms(c)
DAV:   1    -0.605681323147E+03   -0.60568E+03   -0.78001E+00  1245   0.144E+01    0.775E+00
DAV:   2    -0.604840545064E+03    0.84078E+00   -0.38726E+00  1290   0.172E+01    0.597E+00
DAV:   3    -0.604405314935E+03    0.43523E+00   -0.54686E-01  1260   0.610E+00    0.130E+00
DAV:   4    -0.604410179747E+03   -0.48648E-02   -0.10602E-01  1260   0.130E+00    0.744E-01
DAV:   5    -0.604409874580E+03    0.30517E-03   -0.16024E-02  1320   0.646E-01    0.301E-01
DAV:   6    -0.604409628876E+03    0.24570E-03   -0.14326E-03  1350   0.211E-01    0.153E-01
DAV:   7    -0.604409525343E+03    0.10353E-03   -0.91770E-04  1305   0.142E-01    0.562E-02
DAV:   8    -0.604409571307E+03   -0.45964E-04   -0.10021E-04  1245   0.683E-02    0.399E-02
DAV:   9    -0.604409565977E+03    0.53303E-05   -0.21719E-05   690   0.222E-02    0.273E-02
DAV:  10    -0.604409564392E+03    0.15852E-05   -0.12962E-05   675   0.226E-02    0.115E-02
DAV:  11    -0.604409565759E+03   -0.13675E-05   -0.14458E-05   630   0.182E-02    0.471E-03
DAV:  12    -0.604409566564E+03   -0.80507E-06   -0.52822E-06   600   0.101E-02
   1 F= -.60440957E+03 E0= -.60440957E+03  d E =-.703224E-24
```

```
 k-point     2 :       0.0000    0.0000    0.0000
  band No.  band energies     occupation
    155      -1.0979      2.00000
    156      -0.9868      2.00000
    157      -0.9360      2.00000
    158      -0.7847      2.00000
    159      -0.6691      2.00000
    160      -0.4120      0.00000
    161       1.0834      0.00000
    162       1.0886      0.00000
    163       2.1425      0.00000
    164       2.2926      0.00000
    165       2.4177      0.00000
    166       2.6098      0.00000
```

In the supercell's zone the valence edge lies at Γ, and the conduction edge at Γ. The gap at rest is 1.0834 − (−0.4120) = 1.4954 eV, the energy is −604.4096 eV, and the root mean square force 0.035 eV/Å.

Vibrations mix levels that are closer than a phonon's energy, which here reaches 125 meV. So each edge is followed as the mean of a group of levels, cut off at the widest spacing that starts within 100 meV of the edge and ends beyond 35 meV. That is one level for the valence edge, at −0.4120 eV, and the mean of 2 levels within 0.005 eV for the conduction edge, at 1.0860 eV. Their separation at rest is 1.4980 eV, and its change is taken as the gap's shift.

#### Small supercell at 300 K

Pattern 1, forward: 12 cycles, energy −601.7274 eV, root mean square force 0.932 eV/Å.

```
 k-point     2 :       0.0000    0.0000    0.0000
  band No.  band energies     occupation
    155      -0.8507      2.00000
    156      -0.7870      2.00000
    157      -0.7522      2.00000
    158      -0.5913      2.00000
    159      -0.4481      2.00000
    160      -0.4144      2.00000
    161       0.9114      0.00000
    162       1.2042      0.00000
    163       1.8612      0.00000
    164       2.0441      0.00000
    165       2.0998      0.00000
    166       2.2129      0.00000
```

Pattern 1, reversed: 12 cycles, energy −601.7933 eV, root mean square force 0.981 eV/Å.

```
 k-point     2 :       0.0000    0.0000    0.0000
  band No.  band energies     occupation
    155      -0.9693      2.00000
    156      -0.9458      2.00000
    157      -0.8860      2.00000
    158      -0.7044      2.00000
    159      -0.6040      2.00000
    160      -0.4543      0.14610
    161       1.0013      0.00000
    162       1.0999      0.00000
    163       2.0909      0.00000
    164       2.1399      0.00000
    165       2.1868      0.00000
    166       2.2502      0.00000
```

Pattern 2, forward: 12 cycles, energy −602.1145 eV, root mean square force 0.935 eV/Å.

```
 k-point     2 :       0.0000    0.0000    0.0000
  band No.  band energies     occupation
    155      -0.9564      2.00000
    156      -0.8665      2.00000
    157      -0.7451      2.00000
    158      -0.6040      2.00000
    159      -0.5188      2.00000
    160      -0.4403      2.00000
    161       1.2245      0.00000
    162       1.2511      0.00000
    163       1.9265      0.00000
    164       2.0057      0.00000
    165       2.2038      0.00000
    166       2.3609      0.00000
```

Pattern 2, reversed: 12 cycles, energy −601.9174 eV, root mean square force 1.157 eV/Å.

```
 k-point     2 :       0.0000    0.0000    0.0000
  band No.  band energies     occupation
    155      -0.9690      2.00000
    156      -0.8963      2.00000
    157      -0.8816      2.00000
    158      -0.7214      2.00000
    159      -0.6471      2.00000
    160      -0.5158      1.86133
    161       0.9008      0.00000
    162       0.9649      0.00000
    163       2.0958      0.00000
    164       2.2088      0.00000
    165       2.3381      0.00000
    166       2.4424      0.00000
```

| Pattern | Separation, forward (eV) | Reversed (eV) | Their mean (eV) | Less that at rest (meV) | Valence edge's shift (meV) | Conduction edge's shift (meV) |
| --- | --- | --- | --- | --- | --- | --- |
| 1 | 1.4722 | 1.5049 | 1.4886 | −9.4 | −22.4 | −31.8 |
| 2 | 1.6781 | 1.4486 | 1.5634 | +65.4 | −66.1 | −0.7 |

The mean shift of the gap is +28.0 meV, with a standard error of 37.4 meV over the 2 patterns.

### Wider groups of levels

Displacements also make the edge's levels repel those a little further out. That narrows the gap in the real crystal too, but a supercell holds only a few of those levels, and one that happens to lie close can push far too hard. In a flat band the outermost level is also just that of the site which the displacements favour most. The mean of a wider group, cut off at the widest spacing between 0.15 and 0.35 eV from the edge, has none of these effects among its own levels, real or not, though it keeps those with deeper ones, and may take in other bands that move differently. Its difference from the edge's own shift is counted as an error. In the main supercell the wide groups have 1 and 2 of the valence and conduction levels, whose means lie 1.4950 eV apart at rest. In the small supercell the wide groups have 1 and 2 of the valence and conduction levels, whose means lie 1.4980 eV apart at rest.

| Supercell | T (K) | Pattern | Separation, forward (eV) | Reversed (eV) | Their mean less that at rest (meV) |
| --- | --- | --- | --- | --- | --- |
| Main | 0 | 1 | 1.5474 | 1.3897 | −26.4 |
| Main | 0 | 2 | 1.3693 | 1.5141 | −53.3 |
| Main | 0 | 3 | 1.5051 | 1.3752 | −54.8 |
| Main | 150 | 1 | 1.5076 | 1.3426 | −69.8 |
| Main | 150 | 2 | 1.3192 | 1.5058 | −82.4 |
| Main | 150 | 3 | 1.4168 | 1.3649 | −104.1 |
| Main | 300 | 1 | 1.3454 | 1.2823 | −181.1 |
| Main | 300 | 2 | 1.2542 | 1.4511 | −142.3 |
| Main | 300 | 3 | 1.2766 | 1.3452 | −184.1 |
| Small | 300 | 1 | 1.4722 | 1.5049 | −9.4 |
| Small | 300 | 2 | 1.6781 | 1.4486 | +65.4 |

### The amplitudes against DFT's forces

The displaced supercells also test the amplitudes. DFT's forces F do the work W = −F·u against the displacements u, which for harmonic motion is twice the energy E above rest. So 2E − W/2 is the quadratic part of DFT's energy, which should equal the potential's harmonic energy, and W/2 − E is the quartic part.

| T (K) | Pattern | Potential's harmonic energy (eV) | E, mean of the pair (eV) | W, mean of the pair (eV) | Quadratic part (eV) | Quartic part (eV) |
| --- | --- | --- | --- | --- | --- | --- |
| 0 | 1 | 2.351 | 2.567 | 5.091 | 2.588 | −0.021 |
| 0 | 2 | 2.351 | 2.559 | 5.085 | 2.575 | −0.017 |
| 0 | 3 | 2.351 | 2.586 | 5.186 | 2.580 | 0.007 |
| 150 | 1 | 2.851 | 3.316 | 6.768 | 3.248 | 0.068 |
| 150 | 2 | 2.851 | 3.255 | 6.548 | 3.236 | 0.019 |
| 150 | 3 | 2.851 | 3.494 | 7.455 | 3.260 | 0.234 |
| 300 | 1 | 3.875 | 4.858 | 10.509 | 4.462 | 0.396 |
| 300 | 2 | 3.875 | 4.640 | 9.683 | 4.439 | 0.201 |
| 300 | 3 | 3.875 | 5.486 | 12.744 | 4.600 | 0.886 |

The mean work over twice the potential's mean harmonic energy is r = 1.089 at 0 K, r = 1.214 at 150 K and r = 1.417 at 300 K. A ratio above 1, from either part, means that DFT's own amplitudes would be smaller. Their squares, and with them the shift, go as 1/√r at 0 K and nearer to 1/r when warm.

### Polar waves longer than the supercell

A periodic supercell holds no wave longer than itself, and so misses the long-range field of those longitudinal optical phonons, which binds a free electron and a free hole. That part is added by Fröhlich's model, to lowest order, over a sphere of wave vectors with the volume of the supercell's zone. Its radius is q = (6π²/1764)^(1/3) = 0.3226 Å⁻¹. A phonon of energy ħω and strength s moves an edge of mass m into the gap by s (e²k/π) [(n + 1) arctan(q/k) + (n/2) ln|(q − k)/(q + k)|], where k = √(2mω/ħ), n is its Bose occupation and e² = 14.400 eV Å. The second term, for absorption, works against the first, so this part need not grow on warming. Its singularity at q = k is rounded off over a tenth of k.

The phonons and strengths are the poles of the inverse of the direction-averaged permittivity, from this structure's Born charges, modes at Γ and electronic permittivity, ε∞ = 3.400. Those three are taken from the calculation of the permittivity and Born charges, by perturbation theory and finite displacements. The strengths add up to 0.1648, which is 1/ε∞ less the inverse of the static permittivity. The bands' curvatures are second differences of VASP's r²SCAN levels in the relaxed structure, at each edge and 0.05 Å⁻¹ to either side of it:

| Inverse mass (1/mₑ) | Along x | Along y | Along z |
| --- | --- | --- | --- |
| Holes | 0.031 | 0.262 | 2.142 |
| Electrons | 0.021 | 1.323 | 1.795 |

The masses are the inverses of these, and are capped at 50 electron masses. An inverse mass under 0.1 means that the level moves by under 1 meV over that step, or the wrong way, so it shows little more than that the band is flat there. The formula is averaged over 400 directions d, along each of which the inverse mass is the sum of d²/m over x, y and z.

| Phonon (meV) | Strength s | Hole at 0 K (meV) | Electron at 0 K (meV) | Hole at 150 K (meV) | Electron at 150 K (meV) | Hole at 300 K (meV) | Electron at 300 K (meV) |
| --- | --- | --- | --- | --- | --- | --- | --- |
| 2.10 | 0.0001 | 0.0 | 0.0 | 0.2 | 0.1 | 0.3 | 0.3 |
| 3.15 | 0.0003 | 0.1 | 0.1 | 0.3 | 0.3 | 0.6 | 0.5 |
| 5.62 | 0.0003 | 0.1 | 0.1 | 0.2 | 0.2 | 0.4 | 0.4 |
| 6.69 | 0.0002 | 0.1 | 0.1 | 0.2 | 0.1 | 0.3 | 0.2 |
| 14.64 | 0.0001 | 0.1 | 0.1 | 0.1 | 0.1 | 0.1 | 0.1 |
| 18.69 | 0.0184 | 10.5 | 8.8 | 12.4 | 10.7 | 16.3 | 14.6 |
| 22.84 | 0.0003 | 0.2 | 0.2 | 0.2 | 0.2 | 0.3 | 0.2 |
| 23.22 | 0.0005 | 0.3 | 0.3 | 0.3 | 0.3 | 0.4 | 0.4 |
| 25.51 | 0.0021 | 1.4 | 1.1 | 1.5 | 1.3 | 1.8 | 1.6 |
| 25.64 | 0.0007 | 0.4 | 0.4 | 0.5 | 0.4 | 0.6 | 0.5 |
| 27.08 | 0.0005 | 0.3 | 0.3 | 0.4 | 0.3 | 0.4 | 0.4 |
| 28.07 | 0.0003 | 0.2 | 0.2 | 0.2 | 0.2 | 0.3 | 0.2 |
| 30.18 | 0.0006 | 0.4 | 0.3 | 0.4 | 0.3 | 0.5 | 0.4 |
| 31.40 | 0.0015 | 1.0 | 0.9 | 1.1 | 0.9 | 1.2 | 1.1 |
| 32.41 | 0.0010 | 0.7 | 0.6 | 0.7 | 0.6 | 0.8 | 0.8 |
| 34.30 | 0.0005 | 0.4 | 0.3 | 0.4 | 0.3 | 0.4 | 0.4 |
| 34.93 | 0.0009 | 0.6 | 0.6 | 0.7 | 0.6 | 0.7 | 0.7 |
| 39.14 | 0.0029 | 2.1 | 1.8 | 2.2 | 1.9 | 2.4 | 2.1 |
| 40.09 | 0.0148 | 10.9 | 9.4 | 11.1 | 9.6 | 12.0 | 10.8 |
| 43.27 | 0.0014 | 1.1 | 0.9 | 1.1 | 0.9 | 1.2 | 1.0 |
| 43.51 | 0.0016 | 1.2 | 1.0 | 1.2 | 1.1 | 1.3 | 1.2 |
| 44.05 | 0.0071 | 5.4 | 4.7 | 5.5 | 4.8 | 5.8 | 5.2 |
| 46.02 | 0.0013 | 1.0 | 0.8 | 1.0 | 0.8 | 1.0 | 0.9 |
| 46.84 | 0.0016 | 1.3 | 1.1 | 1.3 | 1.1 | 1.3 | 1.2 |
| 48.20 | 0.0004 | 0.3 | 0.2 | 0.3 | 0.3 | 0.3 | 0.3 |
| 50.20 | 0.0006 | 0.5 | 0.4 | 0.5 | 0.4 | 0.5 | 0.4 |
| 50.62 | 0.0024 | 1.9 | 1.6 | 1.9 | 1.6 | 2.0 | 1.8 |
| 54.52 | 0.0147 | 11.9 | 10.4 | 12.0 | 10.4 | 12.3 | 11.1 |
| 88.60 | 0.0209 | 19.3 | 17.2 | 19.3 | 17.2 | 19.4 | 17.4 |
| 100.04 | 0.0184 | 17.6 | 15.7 | 17.6 | 15.7 | 17.5 | 15.8 |
| 109.35 | 0.0215 | 20.9 | 18.8 | 20.9 | 18.8 | 20.9 | 18.8 |
| 110.62 | 0.0001 | 0.1 | 0.1 | 0.1 | 0.1 | 0.1 | 0.1 |
| 117.84 | 0.0077 | 7.6 | 6.9 | 7.6 | 6.9 | 7.6 | 6.9 |
| 118.29 | 0.0010 | 1.0 | 0.9 | 1.0 | 0.9 | 1.0 | 0.9 |
| 122.22 | 0.0170 | 17.0 | 15.3 | 17.0 | 15.3 | 17.0 | 15.4 |
| 128.01 | 0.0009 | 1.0 | 0.9 | 1.0 | 0.9 | 1.0 | 0.9 |
| Sum | 0.1648 | 138.9 | 122.3 | 142.2 | 125.7 | 150.0 | 134.9 |

Both edges move into the gap, so its shift is minus their sum. A band isn't parabolic over the whole sphere, so the sum is repeated with every mass halved and doubled, and the larger change is its error bar.

| T (K) | Shift of the gap (meV) | With the masses halved | Doubled | Error bar |
| --- | --- | --- | --- | --- |
| 0 | −261.1 | −210.2 | −313.4 | 52.3 |
| 150 | −267.8 | −216.4 | −319.6 | 51.8 |
| 300 | −284.9 | −233.6 | −333.0 | 51.4 |

Fröhlich's coupling constant, the sum of s e²k/2ħω averaged over directions, is 3.89 for holes and 3.06 for electrons with these masses. The carriers' calculation uses its own bands' thermally averaged masses and one effective phonon, so its constants differ.

### Thermal expansion

The expansion hasn't been calculated up to these temperatures, so the shifts are at a fixed lattice.

### Error bars and the sum

The sampling error is the standard error over the patterns. The error from the choice of levels is the difference from the wide groups' mean shifts, of −44.8 meV at 0 K, −85.5 meV at 150 K and −169.1 meV at 300 K. The error from the size is the difference between the two supercells' wide groups at 300 K, |−169.1 − (+28.0)| = 197.1 meV, or that difference's standard error of 39.8 meV if it is more. It includes the smaller supercell's sampling noise and its coarser sum over the electrons' wave vectors, and tests no direction in which the two are equally long. At another temperature it is multiplied by the ratio of the wide groups' shifts, capped at 2. The error from the amplitudes is the shift times |1/√r − 1| at 0 K, and times |1/r − 1| above.

| T (K) | Sampling (meV) | Choice of levels (meV) | Supercell's size, by the wider groups (meV) | Amplitudes (meV) | In quadrature (meV) | DFT's restoring work over the harmonic one |
| --- | --- | --- | --- | --- | --- | --- |
| 0 | 9.2 | 0.0 | 52.2 | 1.9 | 53.1 | 1.09 |
| 150 | 10.0 | 0.0 | 99.6 | 15.1 | 101.2 | 1.21 |
| 300 | 13.5 | 0.0 | 197.1 | 49.7 | 203.7 | 1.42 |

The parts add up as follows, and their bars in quadrature.

| T (K) | In the supercell (meV) | By longer polar waves (meV) | In all (meV) |
| --- | --- | --- | --- |
| 0 | −45 ± 53 | −261 ± 52 | −306 ± 74 |
| 150 | −85 ± 101 | −268 ± 52 | −353 ± 114 |
| 300 | −169 ± 204 | −285 ± 51 | −454 ± 210 |

Between 150 and 300 K the slope is (−454 − (−353))/150 = −0.673 meV/K. The patterns' own slopes in the supercell are −0.742, −0.399 and −0.533 meV/K, with a standard error of 0.100. The errors from the levels, the size and the amplitudes change between those temperatures by 0.000, 0.650 and 0.231 meV/K, and all four in quadrature give ±0.697 meV/K.

If one phonon of energy E did it all, the supercell's shift would be A coth(E/2kT). A least-squares fit to the three temperatures gives A = −43.8 meV and E = 13.9 meV, and misses by at most 3.9 meV. Fitted one at a time, the patterns give 7.2, 20.4 and 16.0 meV, a standard error of 3.9. Fitted in the same way, the wider groups of levels give 13.9. The supercell's mean phonon has 39.6 meV.

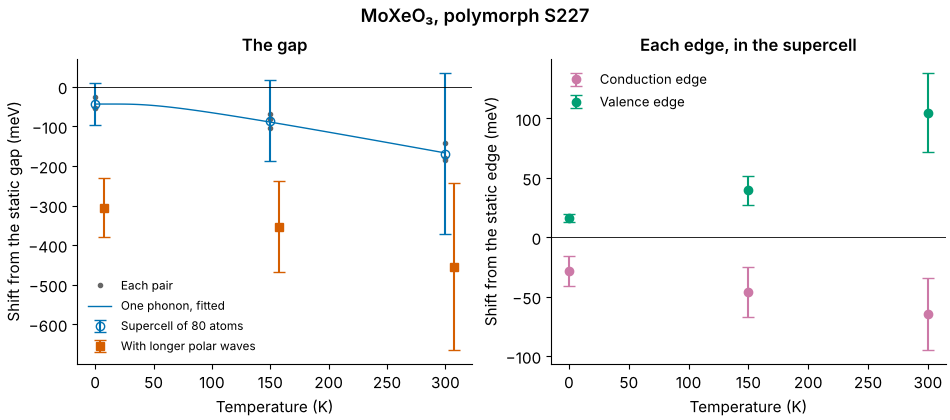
The gap's shift from its value with the atoms at rest, with its error bars (left), and each edge's shift in the main supercell, with its standard error (right). Points of one temperature are set a little apart.

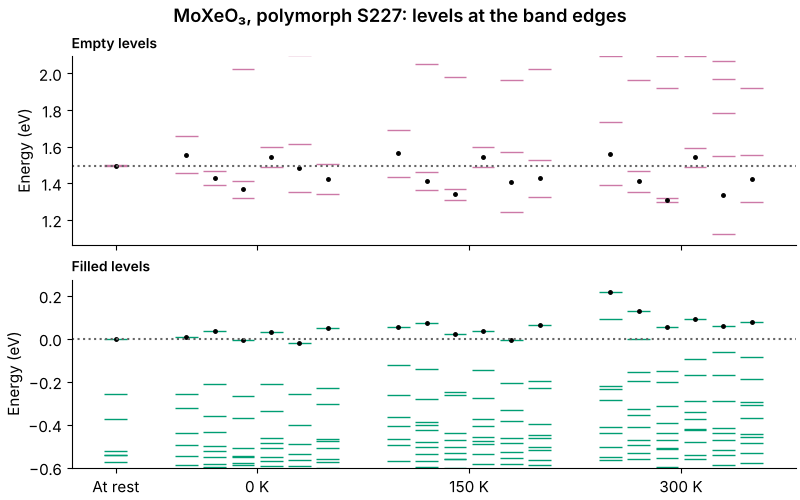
The levels at each band edge's wave vector in the main supercell, at rest and in each displaced arrangement that is used, measured from the highest filled level at rest. Black dots are the means that stand for the edges, and the dotted lines are those at rest.

### Limits

No bar covers the functional's error in the coupling. Self-trapping and spin–orbit coupling are left out. Each edge is followed at one wave vector, and another may pass it.

With spin–orbit coupling this polymorph's edges, and their masses, may not be those followed here, which no bar covers.

9 of the supercell's 237 modes are imaginary or under 0.25 THz in the potential. They are given no amplitude, so their part of the harmonic shift is missing and no bar covers it.

The potential has no minimum at this structure, as relaxing moved its atoms by up to 0.58 Å. Its curvatures were taken at DFT's positions, where its forces reach 0.40 eV/Å, and no dynamics was run in it.

At 300 K DFT's restoring work is over 1.25 times the harmonic one. The amplitudes' error is then one-sided, towards a smaller shift.

Fröhlich's coupling constant is 3.9 for holes and 3.1 for electrons, from the masses at the very edges and summed over all polar phonons (thermally averaged masses and one effective phonon, as used for mobility, give other values). The longer polar waves are taken only to lowest order, which no bar covers.

The longer polar waves' part is for a free electron and a free hole, and would be smaller for a bound pair. Its bar is from halving and doubling the masses.

Thermal expansion is left out.

Harmonic motion would pass 25 pm at 600 K, so no harmonic displacements were made above 300 K.

### Wall time and hardware

Phonons by finite displacements in PET-MAD, supercells of 80 and 40 atoms: 115 s of wall time on 16 virtual x86-64 CPUs (AMD EPYC), loading included

## NMR shieldings of MoXeO3, polymorph S227

A magnetic field drives currents in the electrons, whose own field at a nucleus is −σB. The shielding tensor σ has principal values σ₁₁ ≤ σ₂₂ ≤ σ₃₃. Their mean is the isotropic shielding, which places a line under fast spinning. The span σ₃₃ − σ₁₁ and the skew, 3(mean − σ₂₂)/span, give the shape of a powder's line at rest. A spectrum shows shifts and not shieldings, δ = σ(reference) − σ, so each reference here is calculated too.

VASP finds the currents by linear response with gauge-including projectors (GIPAW), at a cutoff of 600 eV and with scalar relativity. It has that response neither for hybrids nor with the kinetic-energy density, so the functional is r²SCAN-L, the form of r²SCAN that takes the density's Laplacian in its place, on the structures as r²SCAN+rVV10 relaxed them. Its gaps are too narrow, which tends to stretch the differences between sites. The k-meshes are moved off Γ, which makes them converge faster, and each crystal is run on two. Their difference is the error bar, which leaves out the functional's error, vibrations and spin–orbit coupling. That last omission matters at and beside Xe.

VASP lists each atom's tensor without and with the field of the sample's own magnetisation. The first is used here, and that field is added for a sphere from the valence electrons' susceptibility, since spherical cores add nothing to another nucleus's isotropic shielding. VASP has two approximations to that susceptibility, and this is the one called vGv, whereas its own second column takes pGv. The tensors are then averaged over the crystal's symmetry, of which VASP may use only a part.

Polymorph S227 has the space group P21/c and 40 atoms in its cell.

For reference, MoO3 and Xe are relaxed in the same way and put through the same calculation. They made up the lowest mixture of competing phases at 0 K in the learned potential of the structure search. DFT may favour another mixture, so a sample that split could hold other phases, with other spectra.

### MoXeO3, polymorph S227

Within 0.02 Å its space group is P21/c, and its cell of 40 atoms has these vectors in Å, which fix x, y and z: a₁ = (0.0000, 6.8255, 0.0000); a₂ = (-0.8176, 0.0000, 7.8659); a₃ = (16.4252, 0.0000, 0.0000). Each atom's number in VASP's tables for this cell (a supercell has its own), its site and its fractional coordinates are:

```
  1 O1    0.47660 0.18831 0.86212
  2 O2    0.97867 0.74872 0.13846
  3 O3    0.75090 0.17496 0.73934
  4 O3    0.24910 0.82504 0.26066
  5 O4    0.20340 0.98944 0.91122
  6 O4    0.79660 0.01056 0.08878
  7 O1    0.52340 0.81169 0.13788
  8 O2    0.02133 0.25128 0.86154
  9 O5    0.21623 0.03854 0.14402
 10 O5    0.78377 0.96146 0.85598
 11 O6    0.25126 0.75935 0.01930
 12 O6    0.74874 0.24065 0.98070
 13 O2    0.47867 0.75128 0.86154
 14 O1    0.97660 0.31169 0.13788
 15 O3    0.74910 0.67496 0.73934
 16 O3    0.25090 0.32504 0.26066
 17 O4    0.29660 0.48944 0.91122
 18 O4    0.70340 0.51056 0.08878
 19 O2    0.52133 0.24872 0.13846
 20 O1    0.02340 0.68831 0.86212
 21 O5    0.28377 0.53854 0.14402
 22 O5    0.71623 0.46146 0.85598
 23 O6    0.24874 0.25935 0.01930
 24 O6    0.75126 0.74065 0.98070
 25 Mo1   0.75686 0.22414 0.08508
 26 Mo1   0.24314 0.77586 0.91492
 27 Mo2   0.75523 0.17550 0.84122
 28 Mo2   0.24477 0.82450 0.15878
 29 Mo1   0.74314 0.72414 0.08508
 30 Mo1   0.25686 0.27586 0.91492
 31 Mo2   0.74477 0.67550 0.84122
 32 Mo2   0.25523 0.32450 0.15878
 33 Xe1   0.74058 0.88157 0.54653
 34 Xe1   0.25942 0.11843 0.45347
 35 Xe2   0.76695 0.07438 0.30925
 36 Xe2   0.23305 0.92562 0.69075
 37 Xe1   0.75942 0.38157 0.54653
 38 Xe1   0.24058 0.61843 0.45347
 39 Xe2   0.73305 0.57438 0.30925
 40 Xe2   0.26695 0.42562 0.69075
```

| Site | Atoms in the cell | Neighbours (within 1.2 times either atom's nearest, as they are or scaled by covalent radii, with no atom but hydrogen between; a cation among anions lists only those) |
| --- | --- | --- |
| O1 | 4 | 2 Mo at 1.83–1.93 Å; 2 Xe at 3.71–3.82 Å |
| O2 | 4 | 2 Mo at 1.83–1.93 Å; 2 Xe at 3.66–3.89 Å |
| O3 | 4 | 1 Mo at 1.67 Å; 6 Xe at 3.71–4.16 Å |
| O4 | 4 | 1 Mo at 1.72 Å; 1 Xe at 3.61 Å |
| O5 | 4 | 1 Mo at 1.75 Å; 1 Xe at 4.09 Å |
| O6 | 4 | 1 Mo at 1.73 Å |
| Mo1 | 4 | 4 O at 1.72–1.83 Å |
| Mo2 | 4 | 4 O at 1.67–1.93 Å |
| Xe1 | 4 | 2 O at 3.71–3.73 Å |
| Xe2 | 4 | 10 O at 3.61–4.16 Å |

The main mesh makes the crystal repeat after at least 16.4 Å, with 9 k-points. On it r²SCAN-L's least direct gap is 1.76 eV. VASP's susceptibility, in 10⁻⁶ cm³ per mole of cells, and its tensors, in ppm, are:

```
Approximate magnetic susceptibility, vGv (10^-6 cm^3/mole)
     1       -256.225457          0.000000          9.944050
     2          0.000000       -285.170831          0.000000
     3         10.187181          0.000000       -293.262103

CSA tensor (J. Mason, Solid State Nucl. Magn. Reson. 2, 285 (1993))
  for chemical shielding  (including the isotropic core contribution)
  BDIR labels direction of applied magnetic field (i.e. B0)
  For BDIR==1, B0 along x-axis, etc.
  Induced field listed along cartesian directions for each BDIR
 ------------------------------------------------------------------------------------------
                 EXCLUDING G=0 CONTRIBUTION              INCLUDING G=0 CONTRIBUTION
 ------------------------------------------------------------------------------------------
  ion  BDIR            X           Y           Z                X           Y           Z
          (   iso_shield        span        skew ) (   iso_shield        span        skew )
 ------------------------------------------------------------------------------------------
    1     1    -372.6852    -61.7130     99.6061        -366.5349    -61.7130     99.3380
          2     -86.4508   -159.1373    -35.6347         -86.4508   -152.6467    -35.6347
          3      64.3267     26.5919   -261.8898          64.1078     26.5919   -255.2336
          (    -264.5708    302.8299     -0.3041 ) (    -258.1384    302.8084     -0.3043 )
    2     1    -381.8076     56.1368     74.0905        -375.6572     56.1368     73.8223
          2      99.8466   -143.0384      7.9045          99.8466   -136.5479      7.9045
          3      47.4979    -86.6352   -283.3402          47.2790    -86.6352   -276.6840
          (    -269.3954    319.7338     -0.1410 ) (    -262.9630    319.7830     -0.1404 )
    3     1     -86.8360      9.7548     31.3295         -80.6857      9.7548     31.0613
          2      11.6750   -844.8233     26.3109          11.6750   -838.3328     26.3109
          3     -27.2861     32.6772  -1223.2004         -27.5050     32.6772  -1216.5442
          (    -718.2866   1138.8075      0.3277 ) (    -711.8542   1138.3013      0.3277 )
    4     1     -86.8360      9.7548     31.3295         -80.6857      9.7548     31.0613
          2      11.6750   -844.8233     26.3109          11.6750   -838.3328     26.3109
          3     -27.2861     32.6772  -1223.2004         -27.5050     32.6772  -1216.5442
          (    -718.2866   1138.8075      0.3277 ) (    -711.8542   1138.3013      0.3277 )
    5     1    -786.5911      9.7885   -104.9820        -780.4407      9.7885   -105.2501
          2      21.6082   -510.4990    -95.7679          21.6082   -504.0084    -95.7679
          3     -81.2010    -74.6742   -170.0345         -81.4199    -74.6742   -163.3783
          (    -489.0415    664.1280      0.1873 ) (    -482.6092    664.7415      0.1868 )
    6     1    -786.5911      9.7885   -104.9820        -780.4407      9.7885   -105.2501
          2      21.6082   -510.4990    -95.7679          21.6082   -504.0084    -95.7679
          3     -81.2010    -74.6742   -170.0345         -81.4199    -74.6742   -163.3783
          (    -489.0415    664.1280      0.1873 ) (    -482.6092    664.7415      0.1868 )
    7     1    -372.6852    -61.7130     99.6061        -366.5349    -61.7130     99.3380
          2     -86.4508   -159.1373    -35.6347         -86.4508   -152.6467    -35.6347
          3      64.3267     26.5919   -261.8898          64.1078     26.5919   -255.2336
          (    -264.5708    302.8299     -0.3041 ) (    -258.1384    302.8084     -0.3043 )
    8     1    -381.8076     56.1368     74.0905        -375.6572     56.1368     73.8223
          2      99.8466   -143.0384      7.9045          99.8466   -136.5479      7.9045
          3      47.4979    -86.6352   -283.3402          47.2790    -86.6352   -276.6840
          (    -269.3954    319.7338     -0.1410 ) (    -262.9630    319.7830     -0.1404 )
    9     1    -884.9328     12.0125   -235.8735        -878.7824     12.0125   -236.1417
          2       5.9640   -322.8999    -45.4780           5.9640   -316.4094    -45.4780
          3    -153.9215    -34.7985   -233.1846        -154.1404    -34.7985   -226.5284
          (    -480.3391    770.3510     -0.5706 ) (    -473.9067    771.0182     -0.5704 )
   10     1    -884.9328     12.0125   -235.8735        -878.7824     12.0125   -236.1417
          2       5.9640   -322.8999    -45.4780           5.9640   -316.4094    -45.4780
          3    -153.9215    -34.7985   -233.1846        -154.1404    -34.7985   -226.5284
          (    -480.3391    770.3510     -0.5706 ) (    -473.9067    771.0182     -0.5704 )
   11     1    -115.4689     15.8045    -62.0509        -109.3185     15.8045    -62.3190
          2       1.9023   -507.0320     11.4827           1.9023   -500.5415     11.4827
          3      -9.9065      9.8709   -602.6149         -10.1254      9.8709   -595.9587
          (    -408.3719    493.8803      0.5925 ) (    -401.9396    493.4539      0.5926 )
   12     1    -115.4689     15.8045    -62.0509        -109.3185     15.8045    -62.3190
          2       1.9023   -507.0320     11.4827           1.9023   -500.5415     11.4827
          3      -9.9065      9.8709   -602.6149         -10.1254      9.8709   -595.9587
          (    -408.3719    493.8803      0.5925 ) (    -401.9396    493.4539      0.5926 )
   13     1    -381.8076    -56.1368     74.0905        -375.6572    -56.1368     73.8223
          2     -99.8466   -143.0384     -7.9045         -99.8466   -136.5479     -7.9045
          3      47.4979     86.6352   -283.3402          47.2790     86.6352   -276.6840
          (    -269.3954    319.7338     -0.1410 ) (    -262.9630    319.7830     -0.1404 )
   14     1    -372.6852     61.7130     99.6061        -366.5349     61.7130     99.3380
          2      86.4508   -159.1373     35.6347          86.4508   -152.6467     35.6347
          3      64.3267    -26.5919   -261.8898          64.1078    -26.5919   -255.2336
          (    -264.5708    302.8299     -0.3041 ) (    -258.1384    302.8084     -0.3043 )
   15     1     -86.8360     -9.7548     31.3295         -80.6857     -9.7548     31.0613
          2     -11.6750   -844.8233    -26.3109         -11.6750   -838.3328    -26.3109
          3     -27.2861    -32.6772  -1223.2004         -27.5050    -32.6772  -1216.5442
          (    -718.2866   1138.8075      0.3277 ) (    -711.8542   1138.3013      0.3277 )
   16     1     -86.8360     -9.7548     31.3295         -80.6857     -9.7548     31.0613
          2     -11.6750   -844.8233    -26.3109         -11.6750   -838.3328    -26.3109
          3     -27.2861    -32.6772  -1223.2004         -27.5050    -32.6772  -1216.5442
          (    -718.2866   1138.8075      0.3277 ) (    -711.8542   1138.3013      0.3277 )
   17     1    -786.5911     -9.7885   -104.9820        -780.4407     -9.7885   -105.2501
          2     -21.6082   -510.4990     95.7679         -21.6082   -504.0084     95.7679
          3     -81.2010     74.6742   -170.0345         -81.4199     74.6742   -163.3783
          (    -489.0415    664.1280      0.1873 ) (    -482.6092    664.7415      0.1868 )
   18     1    -786.5911     -9.7885   -104.9820        -780.4407     -9.7885   -105.2501
          2     -21.6082   -510.4990     95.7679         -21.6082   -504.0084     95.7679
          3     -81.2010     74.6742   -170.0345         -81.4199     74.6742   -163.3783
          (    -489.0415    664.1280      0.1873 ) (    -482.6092    664.7415      0.1868 )
   19     1    -381.8076    -56.1368     74.0905        -375.6572    -56.1368     73.8223
          2     -99.8466   -143.0384     -7.9045         -99.8466   -136.5479     -7.9045
          3      47.4979     86.6352   -283.3402          47.2790     86.6352   -276.6840
          (    -269.3954    319.7338     -0.1410 ) (    -262.9630    319.7830     -0.1404 )
   20     1    -372.6852     61.7130     99.6061        -366.5349     61.7130     99.3380
          2      86.4508   -159.1373     35.6347          86.4508   -152.6467     35.6347
          3      64.3267    -26.5919   -261.8898          64.1078    -26.5919   -255.2336
          (    -264.5708    302.8299     -0.3041 ) (    -258.1384    302.8084     -0.3043 )
   21     1    -884.9328    -12.0125   -235.8735        -878.7824    -12.0125   -236.1417
          2      -5.9640   -322.8999     45.4780          -5.9640   -316.4094     45.4780
          3    -153.9215     34.7985   -233.1846        -154.1404     34.7985   -226.5284
          (    -480.3391    770.3510     -0.5706 ) (    -473.9067    771.0182     -0.5704 )
   22     1    -884.9328    -12.0125   -235.8735        -878.7824    -12.0125   -236.1417
          2      -5.9640   -322.8999     45.4780          -5.9640   -316.4094     45.4780
          3    -153.9215     34.7985   -233.1846        -154.1404     34.7985   -226.5284
          (    -480.3391    770.3510     -0.5706 ) (    -473.9067    771.0182     -0.5704 )
   23     1    -115.4689    -15.8045    -62.0509        -109.3185    -15.8045    -62.3190
          2      -1.9023   -507.0320    -11.4827          -1.9023   -500.5415    -11.4827
          3      -9.9065     -9.8709   -602.6149         -10.1254     -9.8709   -595.9587
          (    -408.3719    493.8803      0.5925 ) (    -401.9396    493.4539      0.5926 )
   24     1    -115.4689    -15.8045    -62.0509        -109.3185    -15.8045    -62.3190
          2      -1.9023   -507.0320    -11.4827          -1.9023   -500.5415    -11.4827
          3      -9.9065     -9.8709   -602.6149         -10.1254     -9.8709   -595.9587
          (    -408.3719    493.8803      0.5925 ) (    -401.9396    493.4539      0.5926 )
   25     1    -533.5773     -6.2870     -3.8751        -527.4270     -6.2870     -4.1432
          2     -13.8875   -514.8341     73.0900         -13.8875   -508.3436     73.0900
          3      10.4495     31.8307   -855.3366          10.2306     31.8307   -848.6804
          (    -634.5827    359.4073     -0.8183 ) (    -628.1503    359.2308     -0.8164 )
   26     1    -533.5773     -6.2870     -3.8751        -527.4270     -6.2870     -4.1432
          2     -13.8875   -514.8341     73.0900         -13.8875   -508.3436     73.0900
          3      10.4495     31.8307   -855.3366          10.2306     31.8307   -848.6804
          (    -634.5827    359.4073     -0.8183 ) (    -628.1503    359.2308     -0.8164 )
   27     1    -473.1328     15.0198   -136.8184        -466.9824     15.0198   -137.0865
          2       4.8782   -848.1699      4.4168           4.8782   -841.6794      4.4168
          3    -192.3388    -35.0637   -691.4970        -192.5577    -35.0637   -684.8408
          (    -670.9332    465.5663      0.6945 ) (    -664.5009    465.5425      0.6951 )
   28     1    -473.1328     15.0198   -136.8184        -466.9824     15.0198   -137.0865
          2       4.8782   -848.1699      4.4168           4.8782   -841.6794      4.4168
          3    -192.3388    -35.0637   -691.4970        -192.5577    -35.0637   -684.8408
          (    -670.9332    465.5663      0.6945 ) (    -664.5009    465.5425      0.6951 )
   29     1    -533.5773      6.2870     -3.8751        -527.4270      6.2870     -4.1432
          2      13.8875   -514.8341    -73.0900          13.8875   -508.3436    -73.0900
          3      10.4495    -31.8307   -855.3366          10.2306    -31.8307   -848.6804
          (    -634.5827    359.4073     -0.8183 ) (    -628.1503    359.2308     -0.8164 )
   30     1    -533.5773      6.2870     -3.8751        -527.4270      6.2870     -4.1432
          2      13.8875   -514.8341    -73.0900          13.8875   -508.3436    -73.0900
          3      10.4495    -31.8307   -855.3366          10.2306    -31.8307   -848.6804
          (    -634.5827    359.4073     -0.8183 ) (    -628.1503    359.2308     -0.8164 )
   31     1    -473.1328    -15.0198   -136.8184        -466.9824    -15.0198   -137.0865
          2      -4.8782   -848.1699     -4.4168          -4.8782   -841.6794     -4.4168
          3    -192.3388     35.0637   -691.4970        -192.5577     35.0637   -684.8408
          (    -670.9332    465.5663      0.6945 ) (    -664.5009    465.5425      0.6951 )
   32     1    -473.1328    -15.0198   -136.8184        -466.9824    -15.0198   -137.0865
          2      -4.8782   -848.1699     -4.4168          -4.8782   -841.6794     -4.4168
          3    -192.3388     35.0637   -691.4970        -192.5577     35.0637   -684.8408
          (    -670.9332    465.5663      0.6945 ) (    -664.5009    465.5425      0.6951 )
   33     1    5419.4543     11.5217    -10.2495        5425.6047     11.5217    -10.5176
          2      14.0822   5473.8662     -7.5141          14.0822   5480.3568     -7.5141
          3      -6.4774     -6.6887   5535.8989          -6.6963     -6.6887   5542.5551
          (    5476.4065    121.2979      0.0230 ) (    5482.8389    121.8486      0.0221 )
   34     1    5419.4543     11.5217    -10.2495        5425.6047     11.5217    -10.5176
          2      14.0822   5473.8662     -7.5141          14.0822   5480.3568     -7.5141
          3      -6.4774     -6.6887   5535.8989          -6.6963     -6.6887   5542.5551
          (    5476.4065    121.2979      0.0230 ) (    5482.8389    121.8486      0.0221 )
   35     1    5488.3933      7.0392    -45.6960        5494.5437      7.0392    -45.9641
          2      13.2937   5443.4865     11.5811          13.2937   5449.9770     11.5811
          3     -36.1934    -10.4688   5660.2388         -36.4123    -10.4688   5666.8950
          (    5530.7062    228.6664      0.6420 ) (    5537.1385    228.9393      0.6457 )
   36     1    5488.3933      7.0392    -45.6960        5494.5437      7.0392    -45.9641
          2      13.2937   5443.4865     11.5811          13.2937   5449.9770     11.5811
          3     -36.1934    -10.4688   5660.2388         -36.4123    -10.4688   5666.8950
          (    5530.7062    228.6664      0.6420 ) (    5537.1385    228.9393      0.6457 )
   37     1    5419.4543    -11.5217    -10.2495        5425.6047    -11.5217    -10.5176
          2     -14.0822   5473.8662      7.5141         -14.0822   5480.3568      7.5141
          3      -6.4774      6.6887   5535.8989          -6.6963      6.6887   5542.5551
          (    5476.4065    121.2979      0.0230 ) (    5482.8389    121.8486      0.0221 )
   38     1    5419.4543    -11.5217    -10.2495        5425.6047    -11.5217    -10.5176
          2     -14.0822   5473.8662      7.5141         -14.0822   5480.3568      7.5141
          3      -6.4774      6.6887   5535.8989          -6.6963      6.6887   5542.5551
          (    5476.4065    121.2979      0.0230 ) (    5482.8389    121.8486      0.0221 )
   39     1    5488.3933     -7.0392    -45.6960        5494.5437     -7.0392    -45.9641
          2     -13.2937   5443.4865    -11.5811         -13.2937   5449.9770    -11.5811
          3     -36.1934     10.4688   5660.2388         -36.4123     10.4688   5666.8950
          (    5530.7062    228.6664      0.6420 ) (    5537.1385    228.9393      0.6457 )
   40     1    5488.3933     -7.0392    -45.6960        5494.5437     -7.0392    -45.9641
          2     -13.2937   5443.4865    -11.5811         -13.2937   5449.9770    -11.5811
          3     -36.1934     10.4688   5660.2388         -36.4123     10.4688   5666.8950
          (    5530.7062    228.6664      0.6420 ) (    5537.1385    228.9393      0.6457 )
```

The susceptibility's mean is -278.2. For a cell of 881.8 Å³ that is -0.524×10⁻⁶ by volume, so the sample's own field adds −(8π/3) × (-0.524) = 4.39 ppm. Atom 1's tensor without that term has the diagonal -372.69, -159.14, -261.89, whose mean is -264.57. With the term, and averaged over like atoms, O1 has -260.18 ppm. Like atoms differ by at most 0.00 ppm before they are averaged.

| Site | σ₁₁ | σ₂₂ | σ₃₃ | Isotropic |
| --- | --- | --- | --- | --- |
| O1 | -427.0 | -229.4 | -124.1 | -260.2 |
| O2 | -432.5 | -250.0 | -112.6 | -265.0 |
| O3 | -1220.9 | -838.2 | -82.6 | -713.9 |
| O4 | -796.4 | -526.0 | -131.6 | -484.7 |
| O5 | -934.8 | -329.3 | -163.8 | -476.0 |
| O6 | -601.9 | -501.4 | -108.6 | -404.0 |
| Mo1 | -858.7 | -532.5 | -499.4 | -630.2 |
| Mo2 | -845.3 | -774.4 | -380.0 | -666.5 |
| Xe1 | 5420.3 | 5479.9 | 5542.2 | 5480.8 |
| Xe2 | 5445.3 | 5485.8 | 5674.2 | 5535.1 |

The coarser mesh makes the crystal repeat after at least 13.7 Å, with 4 k-points. On it r²SCAN-L's least direct gap is 2.08 eV. VASP's susceptibility, in 10⁻⁶ cm³ per mole of cells, and its tensors, in ppm, are:

```
Approximate magnetic susceptibility, vGv (10^-6 cm^3/mole)
     1       -246.011793          0.000000          9.961049
     2          0.000000       -279.088134          0.000000
     3         10.821955          0.000000       -299.068673

CSA tensor (J. Mason, Solid State Nucl. Magn. Reson. 2, 285 (1993))
  for chemical shielding  (including the isotropic core contribution)
  BDIR labels direction of applied magnetic field (i.e. B0)
  For BDIR==1, B0 along x-axis, etc.
  Induced field listed along cartesian directions for each BDIR
 ------------------------------------------------------------------------------------------
                 EXCLUDING G=0 CONTRIBUTION              INCLUDING G=0 CONTRIBUTION
 ------------------------------------------------------------------------------------------
  ion  BDIR            X           Y           Z                X           Y           Z
          (   iso_shield        span        skew ) (   iso_shield        span        skew )
 ------------------------------------------------------------------------------------------
    1     1    -375.7163    -61.9199     91.9591        -369.6692    -61.9199     91.7519
          2     -90.6014   -161.1728    -32.0339         -90.6014   -154.8101    -32.0339
          3      64.1655     21.1946   -256.4262          64.0134     21.1946   -249.7312
          (    -264.4385    301.7930     -0.3089 ) (    -258.0702    301.8159     -0.3103 )
    2     1    -386.9173     60.7877     66.4379        -380.8703     60.7877     66.2308
          2     101.7362   -143.4049      8.5840         101.7362   -137.0422      8.5840
          3      42.8138    -82.6863   -283.0425          42.6617    -82.6863   -276.3475
          (    -271.1216    321.2000     -0.1073 ) (    -264.7533    321.2718     -0.1082 )
    3     1     -82.6971     10.9383     31.9086         -76.6501     10.9383     31.7015
          2      10.7592   -835.5937     28.1524          10.7592   -829.2309     28.1524
          3     -50.7523     32.3524  -1224.4825         -50.9043     32.3524  -1217.7875
          (    -714.2578   1144.4433      0.3123 ) (    -707.8895   1143.8035      0.3125 )
    4     1     -82.6971     10.9383     31.9086         -76.6501     10.9383     31.7015
          2      10.7592   -835.5937     28.1524          10.7592   -829.2309     28.1524
          3     -50.7523     32.3524  -1224.4825         -50.9043     32.3524  -1217.7875
          (    -714.2578   1144.4433      0.3123 ) (    -707.8895   1143.8035      0.3125 )
    5     1    -803.3134      5.1633    -91.3393        -797.2663      5.1633    -91.5464
          2      20.8493   -514.4131    -96.6420          20.8493   -508.0504    -96.6420
          3     -87.3132    -73.9883   -170.3683         -87.4653    -73.9883   -163.6733
          (    -496.0316    677.4734      0.1690 ) (    -489.6633    678.1762      0.1688 )
    6     1    -803.3134      5.1633    -91.3393        -797.2663      5.1633    -91.5464
          2      20.8493   -514.4131    -96.6420          20.8493   -508.0504    -96.6420
          3     -87.3132    -73.9883   -170.3683         -87.4653    -73.9883   -163.6733
          (    -496.0316    677.4734      0.1690 ) (    -489.6633    678.1762      0.1688 )
    7     1    -375.7163    -61.9199     91.9591        -369.6692    -61.9199     91.7519
          2     -90.6014   -161.1728    -32.0339         -90.6014   -154.8101    -32.0339
          3      64.1655     21.1946   -256.4262          64.0134     21.1946   -249.7312
          (    -264.4385    301.7930     -0.3089 ) (    -258.0702    301.8159     -0.3103 )
    8     1    -386.9173     60.7877     66.4379        -380.8703     60.7877     66.2308
          2     101.7362   -143.4049      8.5840         101.7362   -137.0422      8.5840
          3      42.8138    -82.6863   -283.0425          42.6617    -82.6863   -276.3475
          (    -271.1216    321.2000     -0.1073 ) (    -264.7533    321.2718     -0.1082 )
    9     1    -912.5672     11.8509   -232.2822        -906.5201     11.8509   -232.4894
          2       6.7803   -320.0836    -44.8810           6.7803   -313.7209    -44.8810
          3    -155.3983    -34.8254   -231.6274        -155.5504    -34.8254   -224.9323
          (    -488.0927    794.6618     -0.5924 ) (    -481.7244    795.3767     -0.5919 )
   10     1    -912.5672     11.8509   -232.2822        -906.5201     11.8509   -232.4894
          2       6.7803   -320.0836    -44.8810           6.7803   -313.7209    -44.8810
          3    -155.3983    -34.8254   -231.6274        -155.5504    -34.8254   -224.9323
          (    -488.0927    794.6618     -0.5924 ) (    -481.7244    795.3767     -0.5919 )
   11     1    -109.2704     15.3593    -60.7322        -103.2233     15.3593    -60.9393
          2       1.5399   -501.9342     13.3752           1.5399   -495.5714     13.3752
          3     -49.8073     11.8283   -618.2532         -49.9594     11.8283   -611.5582
          (    -409.8193    522.4322      0.5213 ) (    -403.4510    521.8794      0.5219 )
   12     1    -109.2704     15.3593    -60.7322        -103.2233     15.3593    -60.9393
          2       1.5399   -501.9342     13.3752           1.5399   -495.5714     13.3752
          3     -49.8073     11.8283   -618.2532         -49.9594     11.8283   -611.5582
          (    -409.8193    522.4322      0.5213 ) (    -403.4510    521.8794      0.5219 )
   13     1    -386.9173    -60.7877     66.4379        -380.8703    -60.7877     66.2308
          2    -101.7362   -143.4049     -8.5840        -101.7362   -137.0422     -8.5840
          3      42.8138     82.6863   -283.0425          42.6617     82.6863   -276.3475
          (    -271.1216    321.2000     -0.1073 ) (    -264.7533    321.2718     -0.1082 )
   14     1    -375.7163     61.9199     91.9591        -369.6692     61.9199     91.7519
          2      90.6014   -161.1728     32.0339          90.6014   -154.8101     32.0339
          3      64.1655    -21.1946   -256.4262          64.0134    -21.1946   -249.7312
          (    -264.4385    301.7930     -0.3089 ) (    -258.0702    301.8159     -0.3103 )
   15     1     -82.6971    -10.9383     31.9086         -76.6501    -10.9383     31.7015
          2     -10.7592   -835.5937    -28.1524         -10.7592   -829.2309    -28.1524
          3     -50.7523    -32.3524  -1224.4825         -50.9043    -32.3524  -1217.7875
          (    -714.2578   1144.4433      0.3123 ) (    -707.8895   1143.8035      0.3125 )
   16     1     -82.6971    -10.9383     31.9086         -76.6501    -10.9383     31.7015
          2     -10.7592   -835.5937    -28.1524         -10.7592   -829.2309    -28.1524
          3     -50.7523    -32.3524  -1224.4825         -50.9043    -32.3524  -1217.7875
          (    -714.2578   1144.4433      0.3123 ) (    -707.8895   1143.8035      0.3125 )
   17     1    -803.3134     -5.1633    -91.3393        -797.2663     -5.1633    -91.5464
          2     -20.8493   -514.4131     96.6420         -20.8493   -508.0504     96.6420
          3     -87.3132     73.9883   -170.3683         -87.4653     73.9883   -163.6733
          (    -496.0316    677.4734      0.1690 ) (    -489.6633    678.1762      0.1688 )
   18     1    -803.3134     -5.1633    -91.3393        -797.2663     -5.1633    -91.5464
          2     -20.8493   -514.4131     96.6420         -20.8493   -508.0504     96.6420
          3     -87.3132     73.9883   -170.3683         -87.4653     73.9883   -163.6733
          (    -496.0316    677.4734      0.1690 ) (    -489.6633    678.1762      0.1688 )
   19     1    -386.9173    -60.7877     66.4379        -380.8703    -60.7877     66.2308
          2    -101.7362   -143.4049     -8.5840        -101.7362   -137.0422     -8.5840
          3      42.8138     82.6863   -283.0425          42.6617     82.6863   -276.3475
          (    -271.1216    321.2000     -0.1073 ) (    -264.7533    321.2718     -0.1082 )
   20     1    -375.7163     61.9199     91.9591        -369.6692     61.9199     91.7519
          2      90.6014   -161.1728     32.0339          90.6014   -154.8101     32.0339
          3      64.1655    -21.1946   -256.4262          64.0134    -21.1946   -249.7312
          (    -264.4385    301.7930     -0.3089 ) (    -258.0702    301.8159     -0.3103 )
   21     1    -912.5672    -11.8509   -232.2822        -906.5201    -11.8509   -232.4894
          2      -6.7803   -320.0836     44.8810          -6.7803   -313.7209     44.8810
          3    -155.3983     34.8254   -231.6274        -155.5504     34.8254   -224.9323
          (    -488.0927    794.6618     -0.5924 ) (    -481.7244    795.3767     -0.5919 )
   22     1    -912.5672    -11.8509   -232.2822        -906.5201    -11.8509   -232.4894
          2      -6.7803   -320.0836     44.8810          -6.7803   -313.7209     44.8810
          3    -155.3983     34.8254   -231.6274        -155.5504     34.8254   -224.9323
          (    -488.0927    794.6618     -0.5924 ) (    -481.7244    795.3767     -0.5919 )
   23     1    -109.2704    -15.3593    -60.7322        -103.2233    -15.3593    -60.9393
          2      -1.5399   -501.9342    -13.3752          -1.5399   -495.5714    -13.3752
          3     -49.8073    -11.8283   -618.2532         -49.9594    -11.8283   -611.5582
          (    -409.8193    522.4322      0.5213 ) (    -403.4510    521.8794      0.5219 )
   24     1    -109.2704    -15.3593    -60.7322        -103.2233    -15.3593    -60.9393
          2      -1.5399   -501.9342    -13.3752          -1.5399   -495.5714    -13.3752
          3     -49.8073    -11.8283   -618.2532         -49.9594    -11.8283   -611.5582
          (    -409.8193    522.4322      0.5213 ) (    -403.4510    521.8794      0.5219 )
   25     1    -539.5828      3.4130    -36.6361        -533.5357      3.4130    -36.8432
          2     -13.0719   -521.1793     72.4085         -13.0719   -514.8165     72.4085
          3       0.9314     27.9114   -842.0444           0.7793     27.9114   -835.3494
          (    -634.2688    339.1492     -0.8276 ) (    -627.9005    338.8471     -0.8257 )
   26     1    -539.5828      3.4130    -36.6361        -533.5357      3.4130    -36.8432
          2     -13.0719   -521.1793     72.4085         -13.0719   -514.8165     72.4085
          3       0.9314     27.9114   -842.0444           0.7793     27.9114   -835.3494
          (    -634.2688    339.1492     -0.8276 ) (    -627.9005    338.8471     -0.8257 )
   27     1    -483.6773     22.6152   -155.2248        -477.6303     22.6152   -155.4319
          2       4.7369   -837.5306      9.8964           4.7369   -831.1679      9.8964
          3    -202.4265    -40.7107   -679.0547        -202.5785    -40.7107   -672.3597
          (    -666.7542    462.3329      0.7634 ) (    -660.3859    462.3407      0.7634 )
   28     1    -483.6773     22.6152   -155.2248        -477.6303     22.6152   -155.4319
          2       4.7369   -837.5306      9.8964           4.7369   -831.1679      9.8964
          3    -202.4265    -40.7107   -679.0547        -202.5785    -40.7107   -672.3597
          (    -666.7542    462.3329      0.7634 ) (    -660.3859    462.3407      0.7634 )
   29     1    -539.5828     -3.4130    -36.6361        -533.5357     -3.4130    -36.8432
          2      13.0719   -521.1793    -72.4085          13.0719   -514.8165    -72.4085
          3       0.9314    -27.9114   -842.0444           0.7793    -27.9114   -835.3494
          (    -634.2688    339.1492     -0.8276 ) (    -627.9005    338.8471     -0.8257 )
   30     1    -539.5828     -3.4130    -36.6361        -533.5357     -3.4130    -36.8432
          2      13.0719   -521.1793    -72.4085          13.0719   -514.8165    -72.4085
          3       0.9314    -27.9114   -842.0444           0.7793    -27.9114   -835.3494
          (    -634.2688    339.1492     -0.8276 ) (    -627.9005    338.8471     -0.8257 )
   31     1    -483.6773    -22.6152   -155.2248        -477.6303    -22.6152   -155.4319
          2      -4.7369   -837.5306     -9.8964          -4.7369   -831.1679     -9.8964
          3    -202.4265     40.7107   -679.0547        -202.5785     40.7107   -672.3597
          (    -666.7542    462.3329      0.7634 ) (    -660.3859    462.3407      0.7634 )
   32     1    -483.6773    -22.6152   -155.2248        -477.6303    -22.6152   -155.4319
          2      -4.7369   -837.5306     -9.8964          -4.7369   -831.1679     -9.8964
          3    -202.4265     40.7107   -679.0547        -202.5785     40.7107   -672.3597
          (    -666.7542    462.3329      0.7634 ) (    -660.3859    462.3407      0.7634 )
   33     1    5440.1136     11.8757    -11.5324        5446.1607     11.8757    -11.7395
          2      13.8478   5494.6126     -7.3768          13.8478   5500.9753     -7.3768
          3      -2.0957     -5.1090   5516.5431          -2.2478     -5.1090   5523.2381
          (    5483.7565     82.6194     -0.4046 ) (    5490.1247     83.2772     -0.4013 )
   34     1    5440.1136     11.8757    -11.5324        5446.1607     11.8757    -11.7395
          2      13.8478   5494.6126     -7.3768          13.8478   5500.9753     -7.3768
          3      -2.0957     -5.1090   5516.5431          -2.2478     -5.1090   5523.2381
          (    5483.7565     82.6194     -0.4046 ) (    5490.1247     83.2772     -0.4013 )
   35     1    5529.8838      4.6502    -52.1722        5535.9309      4.6502    -52.3793
          2      12.6222   5445.0941     10.9543          12.6222   5451.4568     10.9543
          3     -58.0498    -17.3219   5710.2566         -58.2018    -17.3219   5716.9516
          (    5561.7448    281.6670      0.4961 ) (    5568.1131    282.0492      0.4993 )
   36     1    5529.8838      4.6502    -52.1722        5535.9309      4.6502    -52.3793
          2      12.6222   5445.0941     10.9543          12.6222   5451.4568     10.9543
          3     -58.0498    -17.3219   5710.2566         -58.2018    -17.3219   5716.9516
          (    5561.7448    281.6670      0.4961 ) (    5568.1131    282.0492      0.4993 )
   37     1    5440.1136    -11.8757    -11.5324        5446.1607    -11.8757    -11.7395
          2     -13.8478   5494.6126      7.3768         -13.8478   5500.9753      7.3768
          3      -2.0957      5.1090   5516.5431          -2.2478      5.1090   5523.2381
          (    5483.7565     82.6194     -0.4046 ) (    5490.1247     83.2772     -0.4013 )
   38     1    5440.1136    -11.8757    -11.5324        5446.1607    -11.8757    -11.7395
          2     -13.8478   5494.6126      7.3768         -13.8478   5500.9753      7.3768
          3      -2.0957      5.1090   5516.5431          -2.2478      5.1090   5523.2381
          (    5483.7565     82.6194     -0.4046 ) (    5490.1247     83.2772     -0.4013 )
   39     1    5529.8838     -4.6502    -52.1722        5535.9309     -4.6502    -52.3793
          2     -12.6222   5445.0941    -10.9543         -12.6222   5451.4568    -10.9543
          3     -58.0498     17.3219   5710.2566         -58.2018     17.3219   5716.9516
          (    5561.7448    281.6670      0.4961 ) (    5568.1131    282.0492      0.4993 )
   40     1    5529.8838     -4.6502    -52.1722        5535.9309     -4.6502    -52.3793
          2     -12.6222   5445.0941    -10.9543         -12.6222   5451.4568    -10.9543
          3     -58.0498     17.3219   5710.2566         -58.2018     17.3219   5716.9516
          (    5561.7448    281.6670      0.4961 ) (    5568.1131    282.0492      0.4993 )
```

The susceptibility's mean is -274.7. For a cell of 881.8 Å³ that is -0.517×10⁻⁶ by volume, so the sample's own field adds −(8π/3) × (-0.517) = 4.33 ppm. Atom 1's tensor without that term has the diagonal -375.72, -161.17, -256.43, whose mean is -264.44. With the term, and averaged over like atoms, O1 has -260.10 ppm. Like atoms differ by at most 0.00 ppm before they are averaged.

| Site | σ₁₁ | σ₂₂ | σ₃₃ | Isotropic |
| --- | --- | --- | --- | --- |
| O1 | -426.7 | -228.8 | -124.8 | -260.1 |
| O2 | -433.3 | -255.2 | -111.9 | -266.8 |
| O3 | -1222.2 | -829.0 | -78.6 | -709.9 |
| O4 | -811.8 | -529.8 | -133.5 | -491.7 |
| O5 | -960.0 | -326.7 | -164.5 | -483.8 |
| O6 | -621.0 | -496.2 | -99.3 | -405.5 |
| Mo1 | -845.9 | -536.8 | -507.1 | -629.9 |
| Mo2 | -834.7 | -780.1 | -372.5 | -662.4 |
| Xe1 | 5440.8 | 5499.3 | 5524.2 | 5488.1 |
| Xe2 | 5448.6 | 5519.0 | 5730.6 | 5566.1 |

| Site | Atoms | Isotropic shielding (ppm) | Span (ppm) | Skew |
| --- | --- | --- | --- | --- |
| O1 | 4 | -260.2 ± 0.1 | 303.0 ± 1.0 | -0.30 |
| O2 | 4 | -265.0 ± 1.8 | 319.9 ± 1.5 | -0.14 |
| O3 | 4 | -713.9 ± 4.0 | 1138.2 ± 5.4 | +0.33 |
| O4 | 4 | -484.7 ± 7.0 | 664.8 ± 13.6 | +0.19 |
| O5 | 4 | -476.0 ± 7.8 | 771.0 ± 24.5 | -0.57 |
| O6 | 4 | -404.0 ± 1.5 | 493.4 ± 28.3 | +0.59 |
| Mo1 | 4 | -630.2 ± 0.3 | 359.3 ± 20.4 | -0.82 |
| Mo2 | 4 | -666.5 ± 4.1 | 465.4 ± 3.2 | +0.69 |
| Xe1 | 4 | 5480.8 ± 7.3 | 121.9 ± 38.4 | +0.02 |
| Xe2 | 4 | 5535.1 ± 31.0 | 228.9 ± 53.1 | +0.65 |

### MoO3, a competing phase

Within 0.02 Å its space group is P21/c, and its cell of 16 atoms has these vectors in Å, which fix x, y and z: a₁ = (0.0000, -5.0075, 0.0000); a₂ = (-5.2423, 0.0000, 0.0000); a₃ = (0.3815, 0.0000, -7.6890). Each atom's number in VASP's tables for this cell (a supercell has its own), its site and its fractional coordinates are:

```
  1 O1    0.55182 0.05516 0.30043
  2 O2    0.64722 0.75380 0.00662
  3 O1    0.44818 0.94484 0.69957
  4 O3    0.54180 0.45619 0.70052
  5 O2    0.85278 0.75380 0.50662
  6 O3    0.45820 0.54381 0.29948
  7 O1    0.94818 0.05516 0.80043
  8 O3    0.04180 0.54381 0.79948
  9 O3    0.95820 0.45619 0.20052
 10 O1    0.05182 0.94484 0.19957
 11 O2    0.35278 0.24620 0.99338
 12 O2    0.14722 0.24620 0.49338
 13 Mo1   0.26775 0.24080 0.70258
 14 Mo1   0.76775 0.75920 0.79742
 15 Mo1   0.73225 0.75920 0.29742
 16 Mo1   0.23225 0.24080 0.20258
```

| Site | Atoms in the cell | Neighbours (within 1.2 times either atom's nearest, as they are or scaled by covalent radii, with no atom but hydrogen between; a cation among anions lists only those) |
| --- | --- | --- |
| O1 | 4 | 2 Mo at 1.79–2.04 Å |
| O2 | 4 | 1 Mo at 1.72 Å |
| O3 | 4 | 2 Mo at 1.78–2.06 Å |
| Mo1 | 4 | 5 O at 1.72–2.06 Å |

The main mesh makes the crystal repeat after at least 31.5 Å, with 210 k-points. On it r²SCAN-L's least direct gap is 2.09 eV. VASP's susceptibility, in 10⁻⁶ cm³ per mole of cells, and its tensors, in ppm, are:

```
Approximate magnetic susceptibility, vGv (10^-6 cm^3/mole)
     1         -6.218748          0.000000          3.402507
     2          0.000000        -10.545333          0.000000
     3          3.341355          0.000000          1.021425

CSA tensor (J. Mason, Solid State Nucl. Magn. Reson. 2, 285 (1993))
  for chemical shielding  (including the isotropic core contribution)
  BDIR labels direction of applied magnetic field (i.e. B0)
  For BDIR==1, B0 along x-axis, etc.
  Induced field listed along cartesian directions for each BDIR
 ------------------------------------------------------------------------------------------
                 EXCLUDING G=0 CONTRIBUTION              INCLUDING G=0 CONTRIBUTION
 ------------------------------------------------------------------------------------------
  ion  BDIR            X           Y           Z                X           Y           Z
          (   iso_shield        span        skew ) (   iso_shield        span        skew )
 ------------------------------------------------------------------------------------------
    1     1    -184.4695   -152.7061    -43.0472        -183.0394   -152.7061    -43.3581
          2    -100.4316   -372.6693    -61.1002        -100.4316   -371.0336    -61.1002
          3      18.2023   -146.1890   -539.0962          17.9889   -146.1890   -538.0039
          (    -365.4117    482.8001      0.0792 ) (    -364.0257    483.0791      0.0780 )
    2     1    -721.7972     67.0797    -35.6925        -720.3672     67.0797    -36.0034
          2      47.6273   -535.2605   -198.3603          47.6273   -533.6249   -198.3603
          3     -28.5850   -183.5699   -195.7612         -28.7983   -183.5699   -194.6689
          (    -484.2730    633.7432      0.5864 ) (    -482.8870    633.4947      0.5864 )
    3     1    -184.4695   -152.7061    -43.0472        -183.0394   -152.7061    -43.3581
          2    -100.4316   -372.6693    -61.1002        -100.4316   -371.0336    -61.1002
          3      18.2023   -146.1890   -539.0962          17.9889   -146.1890   -538.0039
          (    -365.4117    482.8001      0.0792 ) (    -364.0257    483.0791      0.0780 )
    4     1    -295.7448    160.3249     73.8357        -294.3148    160.3249     73.5248
          2     166.3394   -232.4285    -32.7197         166.3394   -230.7929    -32.7197
          3     -19.5497   -119.5093   -582.2465         -19.7631   -119.5093   -581.1542
          (    -370.1399    517.9928      0.1975 ) (    -368.7540    518.3098      0.1978 )
    5     1    -721.7972    -67.0797    -35.6925        -720.3672    -67.0797    -36.0034
          2     -47.6273   -535.2605    198.3603         -47.6273   -533.6249    198.3603
          3     -28.5850    183.5699   -195.7612         -28.7983    183.5699   -194.6689
          (    -484.2730    633.7432      0.5864 ) (    -482.8870    633.4947      0.5864 )
    6     1    -295.7448    160.3249     73.8357        -294.3148    160.3249     73.5248
          2     166.3394   -232.4285    -32.7197         166.3394   -230.7929    -32.7197
          3     -19.5497   -119.5093   -582.2465         -19.7631   -119.5093   -581.1542
          (    -370.1399    517.9928      0.1975 ) (    -368.7540    518.3098      0.1978 )
    7     1    -184.4695    152.7061    -43.0472        -183.0394    152.7061    -43.3581
          2     100.4316   -372.6693     61.1002         100.4316   -371.0336     61.1002
          3      18.2023    146.1890   -539.0962          17.9889    146.1890   -538.0039
          (    -365.4117    482.8001      0.0792 ) (    -364.0257    483.0791      0.0780 )
    8     1    -295.7448   -160.3249     73.8357        -294.3148   -160.3249     73.5248
          2    -166.3394   -232.4285     32.7197        -166.3394   -230.7929     32.7197
          3     -19.5497    119.5093   -582.2465         -19.7631    119.5093   -581.1542
          (    -370.1399    517.9928      0.1975 ) (    -368.7540    518.3098      0.1978 )
    9     1    -295.7448   -160.3249     73.8357        -294.3148   -160.3249     73.5248
          2    -166.3394   -232.4285     32.7197        -166.3394   -230.7929     32.7197
          3     -19.5497    119.5093   -582.2465         -19.7631    119.5093   -581.1542
          (    -370.1399    517.9928      0.1975 ) (    -368.7540    518.3098      0.1978 )
   10     1    -184.4695    152.7061    -43.0472        -183.0394    152.7061    -43.3581
          2     100.4316   -372.6693     61.1002         100.4316   -371.0336     61.1002
          3      18.2023    146.1890   -539.0962          17.9889    146.1890   -538.0039
          (    -365.4117    482.8001      0.0792 ) (    -364.0257    483.0791      0.0780 )
   11     1    -721.7972     67.0797    -35.6925        -720.3672     67.0797    -36.0034
          2      47.6273   -535.2605   -198.3603          47.6273   -533.6249   -198.3603
          3     -28.5850   -183.5699   -195.7612         -28.7983   -183.5699   -194.6689
          (    -484.2730    633.7432      0.5864 ) (    -482.8870    633.4947      0.5864 )
   12     1    -721.7972    -67.0797    -35.6925        -720.3672    -67.0797    -36.0034
          2     -47.6273   -535.2605    198.3603         -47.6273   -533.6249    198.3603
          3     -28.5850    183.5699   -195.7612         -28.7983    183.5699   -194.6689
          (    -484.2730    633.7432      0.5864 ) (    -482.8870    633.4947      0.5864 )
   13     1    -717.1627     78.3146    -38.8319        -715.7327     78.3146    -39.1428
          2       1.6554   -743.2841     96.0982           1.6554   -741.6485     96.0982
          3     -52.9446    124.5251   -665.2356         -53.1579    124.5251   -664.1434
          (    -708.5608    262.6599     -0.1884 ) (    -707.1748    262.6525     -0.1899 )
   14     1    -717.1627    -78.3146    -38.8319        -715.7327    -78.3146    -39.1428
          2      -1.6554   -743.2841    -96.0982          -1.6554   -741.6485    -96.0982
          3     -52.9446   -124.5251   -665.2356         -53.1579   -124.5251   -664.1434
          (    -708.5608    262.6599     -0.1884 ) (    -707.1748    262.6525     -0.1899 )
   15     1    -717.1627     78.3146    -38.8319        -715.7327     78.3146    -39.1428
          2       1.6554   -743.2841     96.0982           1.6554   -741.6485     96.0982
          3     -52.9446    124.5251   -665.2356         -53.1579    124.5251   -664.1434
          (    -708.5608    262.6599     -0.1884 ) (    -707.1748    262.6525     -0.1899 )
   16     1    -717.1627    -78.3146    -38.8319        -715.7327    -78.3146    -39.1428
          2      -1.6554   -743.2841    -96.0982          -1.6554   -741.6485    -96.0982
          3     -52.9446   -124.5251   -665.2356         -53.1579   -124.5251   -664.1434
          (    -708.5608    262.6599     -0.1884 ) (    -707.1748    262.6525     -0.1899 )
```

The susceptibility's mean is -5.2. For a cell of 201.8 Å³ that is -0.043×10⁻⁶ by volume, so the sample's own field adds −(8π/3) × (-0.043) = 0.36 ppm. Atom 1's tensor without that term has the diagonal -184.47, -372.67, -539.10, whose mean is -365.41. With the term, and averaged over like atoms, O1 has -365.05 ppm. Like atoms differ by at most 0.00 ppm before they are averaged.

| Site | σ₁₁ | σ₂₂ | σ₃₃ | Isotropic |
| --- | --- | --- | --- | --- |
| O1 | -600.4 | -377.6 | -117.2 | -365.0 |
| O2 | -738.7 | -607.7 | -105.4 | -483.9 |
| O3 | -612.0 | -403.9 | -93.5 | -369.8 |
| Mo1 | -847.8 | -691.5 | -585.3 | -708.2 |

The coarser mesh makes the crystal repeat after at least 23.1 Å, with 75 k-points. On it r²SCAN-L's least direct gap is 2.16 eV. VASP's susceptibility, in 10⁻⁶ cm³ per mole of cells, and its tensors, in ppm, are:

```
Approximate magnetic susceptibility, vGv (10^-6 cm^3/mole)
     1         -4.437730          0.000000          3.142627
     2          0.000000         -9.314392          0.000000
     3          3.217375          0.000000          2.026714

CSA tensor (J. Mason, Solid State Nucl. Magn. Reson. 2, 285 (1993))
  for chemical shielding  (including the isotropic core contribution)
  BDIR labels direction of applied magnetic field (i.e. B0)
  For BDIR==1, B0 along x-axis, etc.
  Induced field listed along cartesian directions for each BDIR
 ------------------------------------------------------------------------------------------
                 EXCLUDING G=0 CONTRIBUTION              INCLUDING G=0 CONTRIBUTION
 ------------------------------------------------------------------------------------------
  ion  BDIR            X           Y           Z                X           Y           Z
          (   iso_shield        span        skew ) (   iso_shield        span        skew )
 ------------------------------------------------------------------------------------------
    1     1    -184.4542   -152.9106    -43.0793        -183.0679   -152.9106    -43.3591
          2    -100.4577   -372.7687    -60.9957        -100.4577   -371.1355    -60.9957
          3      18.0037   -146.2318   -539.8624          17.8090   -146.2318   -538.7901
          (    -365.6951    483.4716      0.0791 ) (    -364.3312    483.7301      0.0779 )
    2     1    -722.1218     67.2662    -35.8222        -720.7355     67.2662    -36.1021
          2      47.6844   -535.9367   -198.2059          47.6844   -534.3034   -198.2059
          3     -28.6468   -183.8434   -195.7689         -28.8414   -183.8434   -194.6966
          (    -484.6091    634.1117      0.5870 ) (    -483.2452    633.8839      0.5868 )
    3     1    -184.4542   -152.9106    -43.0793        -183.0679   -152.9106    -43.3591
          2    -100.4577   -372.7687    -60.9957        -100.4577   -371.1355    -60.9957
          3      18.0037   -146.2318   -539.8624          17.8090   -146.2318   -538.7901
          (    -365.6951    483.4716      0.0791 ) (    -364.3312    483.7301      0.0779 )
    4     1    -295.8283    160.4894     73.8950        -294.4420    160.4894     73.6151
          2     166.3511   -232.6417    -32.4597         166.3511   -231.0085    -32.4597
          3     -18.7224   -119.0720   -583.4283         -18.9170   -119.0720   -582.3560
          (    -370.6328    518.8747      0.1957 ) (    -369.2688    519.2009      0.1960 )
    5     1    -722.1218    -67.2662    -35.8222        -720.7355    -67.2662    -36.1021
          2     -47.6844   -535.9367    198.2059         -47.6844   -534.3034    198.2059
          3     -28.6468    183.8434   -195.7689         -28.8414    183.8434   -194.6966
          (    -484.6091    634.1117      0.5870 ) (    -483.2452    633.8839      0.5868 )
    6     1    -295.8283    160.4894     73.8950        -294.4420    160.4894     73.6151
          2     166.3511   -232.6417    -32.4597         166.3511   -231.0085    -32.4597
          3     -18.7224   -119.0720   -583.4283         -18.9170   -119.0720   -582.3560
          (    -370.6328    518.8747      0.1957 ) (    -369.2688    519.2009      0.1960 )
    7     1    -184.4542    152.9106    -43.0793        -183.0679    152.9106    -43.3591
          2     100.4577   -372.7687     60.9957         100.4577   -371.1355     60.9957
          3      18.0037    146.2318   -539.8624          17.8090    146.2318   -538.7901
          (    -365.6951    483.4716      0.0791 ) (    -364.3312    483.7301      0.0779 )
    8     1    -295.8283   -160.4894     73.8950        -294.4420   -160.4894     73.6151
          2    -166.3511   -232.6417     32.4597        -166.3511   -231.0085     32.4597
          3     -18.7224    119.0720   -583.4283         -18.9170    119.0720   -582.3560
          (    -370.6328    518.8747      0.1957 ) (    -369.2688    519.2009      0.1960 )
    9     1    -295.8283   -160.4894     73.8950        -294.4420   -160.4894     73.6151
          2    -166.3511   -232.6417     32.4597        -166.3511   -231.0085     32.4597
          3     -18.7224    119.0720   -583.4283         -18.9170    119.0720   -582.3560
          (    -370.6328    518.8747      0.1957 ) (    -369.2688    519.2009      0.1960 )
   10     1    -184.4542    152.9106    -43.0793        -183.0679    152.9106    -43.3591
          2     100.4577   -372.7687     60.9957         100.4577   -371.1355     60.9957
          3      18.0037    146.2318   -539.8624          17.8090    146.2318   -538.7901
          (    -365.6951    483.4716      0.0791 ) (    -364.3312    483.7301      0.0779 )
   11     1    -722.1218     67.2662    -35.8222        -720.7355     67.2662    -36.1021
          2      47.6844   -535.9367   -198.2059          47.6844   -534.3034   -198.2059
          3     -28.6468   -183.8434   -195.7689         -28.8414   -183.8434   -194.6966
          (    -484.6091    634.1117      0.5870 ) (    -483.2452    633.8839      0.5868 )
   12     1    -722.1218    -67.2662    -35.8222        -720.7355    -67.2662    -36.1021
          2     -47.6844   -535.9367    198.2059         -47.6844   -534.3034    198.2059
          3     -28.6468    183.8434   -195.7689         -28.8414    183.8434   -194.6966
          (    -484.6091    634.1117      0.5870 ) (    -483.2452    633.8839      0.5868 )
   13     1    -718.1135     78.3720    -39.0227        -716.7272     78.3720    -39.3026
          2       1.8093   -744.0760     96.8414           1.8093   -742.4428     96.8414
          3     -53.5310    123.2772   -667.6492         -53.7257    123.2772   -666.5769
          (    -709.9462    261.9319     -0.1962 ) (    -708.5823    261.9118     -0.1975 )
   14     1    -718.1135    -78.3720    -39.0227        -716.7272    -78.3720    -39.3026
          2      -1.8093   -744.0760    -96.8414          -1.8093   -742.4428    -96.8414
          3     -53.5310   -123.2772   -667.6492         -53.7257   -123.2772   -666.5769
          (    -709.9462    261.9319     -0.1962 ) (    -708.5823    261.9118     -0.1975 )
   15     1    -718.1135     78.3720    -39.0227        -716.7272     78.3720    -39.3026
          2       1.8093   -744.0760     96.8414           1.8093   -742.4428     96.8414
          3     -53.5310    123.2772   -667.6492         -53.7257    123.2772   -666.5769
          (    -709.9462    261.9319     -0.1962 ) (    -708.5823    261.9118     -0.1975 )
   16     1    -718.1135    -78.3720    -39.0227        -716.7272    -78.3720    -39.3026
          2      -1.8093   -744.0760    -96.8414          -1.8093   -742.4428    -96.8414
          3     -53.5310   -123.2772   -667.6492         -53.7257   -123.2772   -666.5769
          (    -709.9462    261.9319     -0.1962 ) (    -708.5823    261.9118     -0.1975 )
```

The susceptibility's mean is -3.9. For a cell of 201.8 Å³ that is -0.032×10⁻⁶ by volume, so the sample's own field adds −(8π/3) × (-0.032) = 0.27 ppm. Atom 1's tensor without that term has the diagonal -184.45, -372.77, -539.86, whose mean is -365.70. With the term, and averaged over like atoms, O1 has -365.43 ppm. Like atoms differ by at most 0.00 ppm before they are averaged.

| Site | σ₁₁ | σ₂₂ | σ₃₃ | Isotropic |
| --- | --- | --- | --- | --- |
| O1 | -601.1 | -378.0 | -117.2 | -365.4 |
| O2 | -739.3 | -608.3 | -105.5 | -484.3 |
| O3 | -613.1 | -404.2 | -93.7 | -370.4 |
| Mo1 | -849.2 | -692.4 | -587.4 | -709.7 |

| Site | Atoms | Isotropic shielding (ppm) | Span (ppm) | Skew |
| --- | --- | --- | --- | --- |
| O1 | 4 | -365.0 ± 0.4 | 483.2 ± 0.6 | +0.08 |
| O2 | 4 | -483.9 ± 0.4 | 633.4 ± 0.4 | +0.59 |
| O3 | 4 | -369.8 ± 0.6 | 518.5 ± 0.9 | +0.20 |
| Mo1 | 4 | -708.2 ± 1.5 | 262.5 ± 0.7 | -0.19 |

### Xe, a competing phase

Within 0.02 Å its space group is Fm-3m, and its cell of 1 atom has these vectors in Å, which fix x, y and z: a₁ = (0.0000, 3.0654, 3.0654); a₂ = (3.0654, 0.0000, 3.0654); a₃ = (3.0654, 3.0654, 0.0000). Each atom's number in VASP's tables for this cell (a supercell has its own), its site and its fractional coordinates are:

```
  1 Xe1   0.00000 0.00000 0.00000
```

| Site | Atoms in the cell | Neighbours (within 1.2 times either atom's nearest, as they are or scaled by covalent radii, with no atom but hydrogen between; a cation among anions lists only those) |
| --- | --- | --- |
| Xe1 | 1 | 12 Xe at 4.34 Å |

The main mesh makes the crystal repeat after at least 24.5 Å, with 256 k-points. On it r²SCAN-L's least direct gap is 7.17 eV. VASP's susceptibility, in 10⁻⁶ cm³ per mole of cells, and its tensors, in ppm, are:

```
Approximate magnetic susceptibility, vGv (10^-6 cm^3/mole)
     1        -32.714913         -0.000000          0.000000
     2         -0.000000        -32.714913          0.000000
     3         -0.000000          0.000000        -32.714913

CSA tensor (J. Mason, Solid State Nucl. Magn. Reson. 2, 285 (1993))
  for chemical shielding  (including the isotropic core contribution)
  BDIR labels direction of applied magnetic field (i.e. B0)
  For BDIR==1, B0 along x-axis, etc.
  Induced field listed along cartesian directions for each BDIR
 ------------------------------------------------------------------------------------------
                 EXCLUDING G=0 CONTRIBUTION              INCLUDING G=0 CONTRIBUTION
 ------------------------------------------------------------------------------------------
  ion  BDIR            X           Y           Z                X           Y           Z
          (   iso_shield        span        skew ) (   iso_shield        span        skew )
 ------------------------------------------------------------------------------------------
    1     1    5579.1306      0.0000     -0.0000        5590.0805     -0.0000     -0.0000
          2      -0.0000   5579.1306     -0.0000          -0.0000   5590.0805     -0.0000
          3       0.0000      0.0000   5579.1306           0.0000      0.0000   5590.0805
          (    5579.1306      0.0000      0.0000 ) (    5590.0805      0.0000      0.0000 )
```

The susceptibility's mean is -32.7. For a cell of 57.6 Å³ that is -0.943×10⁻⁶ by volume, so the sample's own field adds −(8π/3) × (-0.943) = 7.90 ppm. Atom 1's tensor without that term has the diagonal 5579.13, 5579.13, 5579.13, whose mean is 5579.13. With the term, and averaged over like atoms, Xe1 has 5587.03 ppm. Like atoms differ by at most 0.00 ppm before they are averaged.

| Site | σ₁₁ | σ₂₂ | σ₃₃ | Isotropic |
| --- | --- | --- | --- | --- |
| Xe1 | 5587.0 | 5587.0 | 5587.0 | 5587.0 |

The coarser mesh makes the crystal repeat after at least 18.4 Å, with 108 k-points. On it r²SCAN-L's least direct gap is 7.45 eV. VASP's susceptibility, in 10⁻⁶ cm³ per mole of cells, and its tensors, in ppm, are:

```
Approximate magnetic susceptibility, vGv (10^-6 cm^3/mole)
     1        -32.802538          0.000000         -0.000000
     2          0.000000        -32.802538          0.000000
     3          0.000000          0.000000        -32.802538

CSA tensor (J. Mason, Solid State Nucl. Magn. Reson. 2, 285 (1993))
  for chemical shielding  (including the isotropic core contribution)
  BDIR labels direction of applied magnetic field (i.e. B0)
  For BDIR==1, B0 along x-axis, etc.
  Induced field listed along cartesian directions for each BDIR
 ------------------------------------------------------------------------------------------
                 EXCLUDING G=0 CONTRIBUTION              INCLUDING G=0 CONTRIBUTION
 ------------------------------------------------------------------------------------------
  ion  BDIR            X           Y           Z                X           Y           Z
          (   iso_shield        span        skew ) (   iso_shield        span        skew )
 ------------------------------------------------------------------------------------------
    1     1    5580.5972      0.0000     -0.0000        5591.5688      0.0000     -0.0000
          2       0.0000   5580.5972     -0.0000           0.0000   5591.5688     -0.0000
          3       0.0000      0.0000   5580.5972           0.0000      0.0000   5591.5688
          (    5580.5972      0.0000      0.0000 ) (    5591.5688      0.0000      0.0000 )
```

The susceptibility's mean is -32.8. For a cell of 57.6 Å³ that is -0.946×10⁻⁶ by volume, so the sample's own field adds −(8π/3) × (-0.946) = 7.92 ppm. Atom 1's tensor without that term has the diagonal 5580.60, 5580.60, 5580.60, whose mean is 5580.60. With the term, and averaged over like atoms, Xe1 has 5588.52 ppm. Like atoms differ by at most 0.00 ppm before they are averaged.

| Site | σ₁₁ | σ₂₂ | σ₃₃ | Isotropic |
| --- | --- | --- | --- | --- |
| Xe1 | 5588.5 | 5588.5 | 5588.5 | 5588.5 |

| Site | Atoms | Isotropic shielding (ppm) | Span (ppm) | Skew |
| --- | --- | --- | --- | --- |
| Xe1 | 1 | 5587.0 ± 1.5 | 0.0 ± <0.1 | none |

### Shifts

O's mean shielding in MoO3 is -406.2 ppm, so O1 has a shift of -406.2 − (-260.2) = -146.1 ppm. The others follow in the same way.

| Element | Reference | Its mean shielding (ppm) |
| --- | --- | --- |
| O | MoO3 | -406.2 |
| Mo | MoO3 | -708.2 |
| Xe | Xe | 5587.0 |

| Phase | Site | Reference | Shift (ppm) |
| --- | --- | --- | --- |
| S227 | O1 | MoO3 | -146.1 ± 0.5 |
| S227 | O2 | MoO3 | -141.2 ± 1.3 |
| S227 | O3 | MoO3 | +307.7 ± 4.4 |
| S227 | O4 | MoO3 | +78.4 ± 6.6 |
| S227 | O5 | MoO3 | +69.7 ± 7.3 |
| S227 | O6 | MoO3 | -2.3 ± 1.0 |
| MoO3 | O1 | MoO3 | -41.2 ± 0.1 |
| MoO3 | O2 | MoO3 | +77.7 ± <0.1 |
| MoO3 | O3 | MoO3 | -36.5 ± 0.1 |
| S227 | Mo1 | MoO3 | -78.0 ± 1.7 |
| S227 | Mo2 | MoO3 | -41.7 ± 5.6 |
| S227 | Xe1 | Xe | +106.2 ± 5.8 |
| S227 | Xe2 | Xe | +51.9 ± 29.5 |

### Pictures

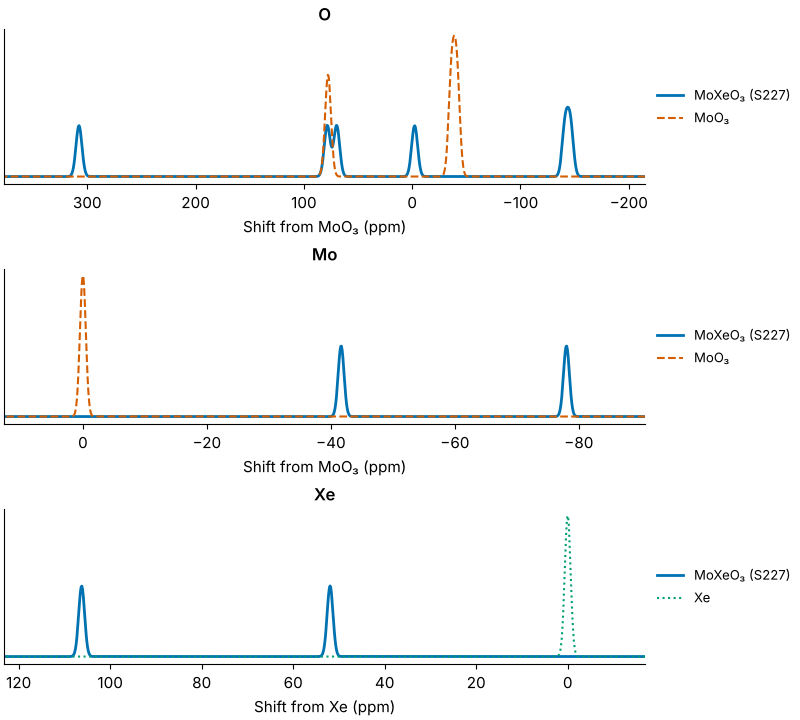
The isotropic NMR lines of MoXeO3 (S227) and of its competing phases, as fast spinning would leave them, in r²SCAN-L. Areas follow the numbers of atoms. The widths are only for drawing, and quadrupolar shifts and broadening are left out.

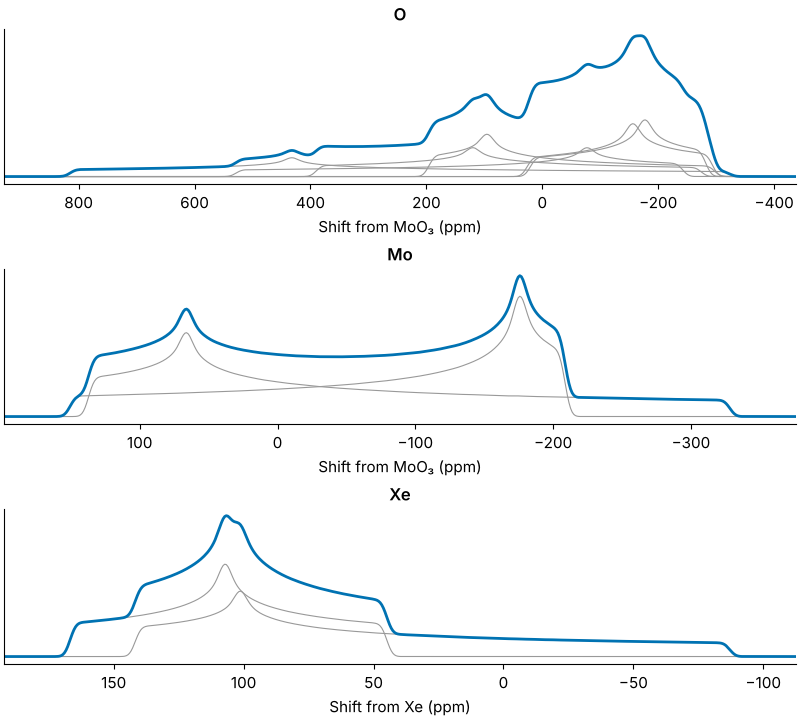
The lines of a powder of MoXeO3 (S227) at rest, from the shieldings' anisotropy alone. Thick lines are the sums, and thin ones single sites. Quadrupolar and dipolar broadening are left out.


Each is the whole time from the start to the converged result. Like runs can differ several times over from one machine to another.

```
```

## Core-level photoemission of MoXeO3, polymorph S227

A core electron's binding energy is the cost of taking it out, and has two parts. The first is the depth of its level in the ground state, which follows the electrostatic potential at the atom. The second is the energy that the other electrons gain as they screen the hole. The second's change between crystals can outweigh the first's, so both are calculated. What the hole adds to the depth is E(hole) − E(ground) + the level in that supercell + the images' correction, or in a metal less the Fermi level in place of that correction. Softer PAW files move the zero of all levels, so a supercell's level differs from that in the crystal's own cell.

The depths come from the crystal's own cell, in r²SCAN at a cutoff of 500 eV, on the structure that r²SCAN+rVV10 relaxed. They are repeated in LAK, a meta-GGA of another design, for an error bar. A level includes exchange and correlation, and feels the potential over its own shell, so its shifts differ from shell to shell, and from those of the electrostatic potential at the core. The holes are made one at a time in supercells, in the same functional at 450 eV with the atoms held, and with softer PAW files for the atoms that only screen. They are made on sites that are picked to differ in depth and in neighbours, and each other site takes the screening of the one that is most like it in both.

Every energy with a hole holds a constant of that atom's PAW file, so the sums below aren't binding energies, and only their differences between crystals or sites have meaning. Each crystal's energies are counted from its own valence top, or from its Fermi level if it has no gap. A spectrometer counts from the Fermi level, whose place in a gap depends on the sample, so a measurement would shift all of one insulator's lines together, and their spacings are the safer test. Spin–orbit partners, multiplets and satellites aren't calculated.

Polymorph S227 has the space group P21/c and 40 atoms in its cell.

For reference, MoO3 and Xe are relaxed in the same way and put through the same calculation. They made up the lowest mixture of competing phases at 0 K in the learned potential of the structure search. DFT may favour another mixture, so a sample that split could hold other phases, with other spectra.

### MoXeO3, polymorph S227

Within 0.02 Å its space group is P21/c, and its cell of 40 atoms has these vectors in Å, which fix x, y and z: a₁ = (0.0000, 6.8255, 0.0000); a₂ = (-0.8295, 0.0000, 7.8647); a₃ = (16.4251, 0.0000, 0.0250). Each atom's number in VASP's tables for this cell (a supercell has its own), its site and its fractional coordinates are:

(This output is printed above, under “NMR shieldings of MoXeO3, polymorph S227”.)

(This table is printed above, under “NMR shieldings of MoXeO3, polymorph S227”.)

The ground state in r²SCAN, on a 4×3×2 mesh, where the highest filled level is at -0.4078 and the lowest empty one at 1.0913 eV. Its core levels, by atom, are:

```
       N       E                     dE             d eps       ncg     rms          rms(c)
DAV:   9    -0.615280802842E+03    0.78514E-05   -0.23871E-05  4168   0.250E-02
   1 F= -.61528080E+03 E0= -.61528080E+03  d E =-.122226E-19

the core state eigenenergies are
   1-  1s   -518.7210
   2-  1s   -518.7279
   3-  1s   -518.8075
   4-  1s   -518.8075
   5-  1s   -518.7106
   6-  1s   -518.7106
   7-  1s   -518.7210
   8-  1s   -518.7279
   9-  1s   -518.6118
  10-  1s   -518.6118
  11-  1s   -518.6710
  12-  1s   -518.6710
  13-  1s   -518.7279
  14-  1s   -518.7210
  15-  1s   -518.8075
  16-  1s   -518.8075
  17-  1s   -518.7106
  18-  1s   -518.7106
  19-  1s   -518.7279
  20-  1s   -518.7210
  21-  1s   -518.6118
  22-  1s   -518.6118
  23-  1s   -518.6710
  24-  1s   -518.6710
  25-  1s -19914.5165  2s  -2832.7434  2p  -2537.7641  3s   -490.8827  3p   -392.9328
       3d   -233.3540
  26-  1s -19914.5165  2s  -2832.7434  2p  -2537.7641  3s   -490.8827  3p   -392.9328
       3d   -233.3540
  27-  1s -19914.5648  2s  -2832.7761  2p  -2537.7985  3s   -490.8940  3p   -392.9439
       3d   -233.3660
  28-  1s -19914.5648  2s  -2832.7761  2p  -2537.7985  3s   -490.8940  3p   -392.9439
       3d   -233.3660
  29-  1s -19914.5165  2s  -2832.7434  2p  -2537.7641  3s   -490.8827  3p   -392.9328
       3d   -233.3540
  30-  1s -19914.5165  2s  -2832.7434  2p  -2537.7641  3s   -490.8827  3p   -392.9328
       3d   -233.3540
  31-  1s -19914.5648  2s  -2832.7761  2p  -2537.7985  3s   -490.8940  3p   -392.9439
       3d   -233.3660
  32-  1s -19914.5648  2s  -2832.7761  2p  -2537.7985  3s   -490.8940  3p   -392.9439
       3d   -233.3660
  33-  1s -34487.8442  2s  -5389.8136  2p  -4842.1584  3s  -1109.0786  3p   -931.0268
       3d   -667.2746  4s   -200.0301  4p   -143.0667  4d    -59.4258
  34-  1s -34487.8442  2s  -5389.8136  2p  -4842.1584  3s  -1109.0786  3p   -931.0268
       3d   -667.2746  4s   -200.0301  4p   -143.0667  4d    -59.4258
  35-  1s -34488.2123  2s  -5390.1808  2p  -4842.5257  3s  -1109.4445  3p   -931.3927
       3d   -667.6406  4s   -200.3938  4p   -143.4302  4d    -59.7887
  36-  1s -34488.2123  2s  -5390.1808  2p  -4842.5257  3s  -1109.4445  3p   -931.3927
       3d   -667.6406  4s   -200.3938  4p   -143.4302  4d    -59.7887
  37-  1s -34487.8442  2s  -5389.8136  2p  -4842.1584  3s  -1109.0786  3p   -931.0268
       3d   -667.2746  4s   -200.0301  4p   -143.0667  4d    -59.4258
  38-  1s -34487.8442  2s  -5389.8136  2p  -4842.1584  3s  -1109.0786  3p   -931.0268
       3d   -667.2746  4s   -200.0301  4p   -143.0667  4d    -59.4258
  39-  1s -34488.2123  2s  -5390.1808  2p  -4842.5257  3s  -1109.4445  3p   -931.3927
       3d   -667.6406  4s   -200.3938  4p   -143.4302  4d    -59.7887
  40-  1s -34488.2123  2s  -5390.1808  2p  -4842.5257  3s  -1109.4445  3p   -931.3927
       3d   -667.6406  4s   -200.3938  4p   -143.4302  4d    -59.7887
```

The ground state in LAK, on a 4×3×2 mesh, where the highest filled level is at -0.3402 and the lowest empty one at 1.2608 eV. Its core levels, by atom, are:

```
       N       E                     dE             d eps       ncg     rms          rms(c)
DAV:   9     0.225357582027E+03   -0.31374E-06   -0.40868E-05  5040   0.294E-02
   1 F= 0.22535758E+03 E0= 0.22535758E+03  d E =-.102730E-16

the core state eigenenergies are
   1-  1s   -519.3077
   2-  1s   -519.3158
   3-  1s   -519.5122
   4-  1s   -519.5122
   5-  1s   -519.3242
   6-  1s   -519.3242
   7-  1s   -519.3077
   8-  1s   -519.3158
   9-  1s   -519.2487
  10-  1s   -519.2487
  11-  1s   -519.2956
  12-  1s   -519.2956
  13-  1s   -519.3158
  14-  1s   -519.3077
  15-  1s   -519.5122
  16-  1s   -519.5122
  17-  1s   -519.3242
  18-  1s   -519.3242
  19-  1s   -519.3158
  20-  1s   -519.3077
  21-  1s   -519.2487
  22-  1s   -519.2487
  23-  1s   -519.2956
  24-  1s   -519.2956
  25-  1s -19933.4204  2s  -2842.9615  2p  -2548.9754  3s   -495.3969  3p   -397.3189
       3d   -237.5449
  26-  1s -19933.4204  2s  -2842.9615  2p  -2548.9754  3s   -495.3969  3p   -397.3189
       3d   -237.5449
  27-  1s -19933.5124  2s  -2843.0365  2p  -2549.0522  3s   -495.4502  3p   -397.3720
       3d   -237.5991
  28-  1s -19933.5124  2s  -2843.0365  2p  -2549.0522  3s   -495.4502  3p   -397.3720
       3d   -237.5991
  29-  1s -19933.4204  2s  -2842.9615  2p  -2548.9754  3s   -495.3969  3p   -397.3189
       3d   -237.5449
  30-  1s -19933.4204  2s  -2842.9615  2p  -2548.9754  3s   -495.3969  3p   -397.3189
       3d   -237.5449
  31-  1s -19933.5124  2s  -2843.0365  2p  -2549.0522  3s   -495.4502  3p   -397.3720
       3d   -237.5991
  32-  1s -19933.5124  2s  -2843.0365  2p  -2549.0522  3s   -495.4502  3p   -397.3720
       3d   -237.5991
  33-  1s -34512.9524  2s  -5404.2462  2p  -4857.7268  3s  -1114.9276  3p   -937.0579
       3d   -674.0950  4s   -203.0734  4p   -145.9977  4d    -61.8643
  34-  1s -34512.9524  2s  -5404.2462  2p  -4857.7268  3s  -1114.9276  3p   -937.0579
       3d   -674.0950  4s   -203.0734  4p   -145.9977  4d    -61.8643
  35-  1s -34513.3157  2s  -5404.6090  2p  -4858.0897  3s  -1115.2896  3p   -937.4199
       3d   -674.4571  4s   -203.4341  4p   -146.3583  4d    -62.2245
  36-  1s -34513.3157  2s  -5404.6090  2p  -4858.0897  3s  -1115.2896  3p   -937.4199
       3d   -674.4571  4s   -203.4341  4p   -146.3583  4d    -62.2245
  37-  1s -34512.9524  2s  -5404.2462  2p  -4857.7268  3s  -1114.9276  3p   -937.0579
       3d   -674.0950  4s   -203.0734  4p   -145.9977  4d    -61.8643
  38-  1s -34512.9524  2s  -5404.2462  2p  -4857.7268  3s  -1114.9276  3p   -937.0579
       3d   -674.0950  4s   -203.0734  4p   -145.9977  4d    -61.8643
  39-  1s -34513.3157  2s  -5404.6090  2p  -4858.0897  3s  -1115.2896  3p   -937.4199
       3d   -674.4571  4s   -203.4341  4p   -146.3583  4d    -62.2245
  40-  1s -34513.3157  2s  -5404.6090  2p  -4858.0897  3s  -1115.2896  3p   -937.4199
       3d   -674.4571  4s   -203.4341  4p   -146.3583  4d    -62.2245
```

A level's depth is the highest filled level less its own energy:

| Site | Shell | Depth in r²SCAN (eV) | Depth in LAK (eV) |
| --- | --- | --- | --- |
| O1 | 1s | 518.313 | 518.967 |
| O2 | 1s | 518.320 | 518.976 |
| O3 | 1s | 518.400 | 519.172 |
| O4 | 1s | 518.303 | 518.984 |
| O5 | 1s | 518.204 | 518.909 |
| O6 | 1s | 518.263 | 518.955 |
| Mo1 | 3d | 232.946 | 237.205 |
| Mo2 | 3d | 232.958 | 237.259 |
| Xe1 | 3d | 666.867 | 673.755 |
| Xe2 | 3d | 667.233 | 674.117 |

Its holes are made in a supercell of 80 atoms, in which a hole's images lie at least 10.4 Å away. The electron leaves the cell, whose charge a uniform background cancels.

The charge's images are screened by the electrons' permittivity, which r²SCAN gives, for independent particles and at zero frequency, as:

```
  frequency dependent      REAL DIELECTRIC FUNCTION (independent particle, no local field effects) density-density
     E(ev)        X           Y           Z          XY          YZ          ZX
  --------------------------------------------------------------------------------------------------------------
    0.000000    4.145111    3.989734    4.122542    0.000000    0.000000   -0.213683
```

With it, Ewald's sum for a point charge in this supercell gives 0.384 eV, which the images have taken off the hole's energy and is added back.

A hole in O1's 1s shell, on a 2×2×2 mesh. The settings with the hole are below, and then the last cycles without it and with it.

```
ENCUT = 450
LREAL = Auto
NBANDS = 316
ISMEAR = 0
SIGMA = 0.03
METAGGA = R2SCAN
ICORELEVEL = 2
CLNT = 1
CLN = 1
CLL = 0
CLZ = 1
NELECT = 608.0

       N       E                     dE             d eps       ncg     rms          rms(c)
DAV:   7    -0.121712665932E+04   -0.35503E-04   -0.28367E-03  6570   0.124E-01    0.836E-02
DAV:   8    -0.121712661395E+04    0.45363E-04   -0.23894E-04  4560   0.472E-02
   1 F= -.12171266E+04 E0= -.12171266E+04  d E =-.244323E-18
the core state eigenenergies are
   1-  1s   -519.2173

       N       E                     dE             d eps       ncg     rms          rms(c)
DAV:  19    -0.134363988552E+04    0.21560E-03   -0.90128E-04  6420   0.104E-01    0.491E-02
DAV:  20    -0.134363992112E+04   -0.35602E-04   -0.62305E-04  5295   0.499E-02
   1 F= -.13436399E+04 E0= -.13436399E+04  d E =-.300350E-25
```

VASP's list of core levels for the supercell without the hole has it at -519.2173 eV. So the hole adds (-1343.640) − (-1217.127) + (-519.217) + 0.384 = -645.347 eV to the level's depth.

A hole in O3's 1s shell, on a 2×2×2 mesh. The settings with the hole are below, and then the last cycles without it and with it.

```
ENCUT = 450
LREAL = Auto
NBANDS = 316
ISMEAR = 0
SIGMA = 0.03
METAGGA = R2SCAN
ICORELEVEL = 2
CLNT = 1
CLN = 1
CLL = 0
CLZ = 1
NELECT = 608.0

       N       E                     dE             d eps       ncg     rms          rms(c)
DAV:   7    -0.121716465573E+04   -0.20362E-06   -0.29982E-03  6480   0.129E-01    0.849E-02
DAV:   8    -0.121716460757E+04    0.48160E-04   -0.27287E-04  4890   0.497E-02
   1 F= -.12171646E+04 E0= -.12171646E+04  d E =-.239274E-21
the core state eigenenergies are
   1-  1s   -519.2465

       N       E                     dE             d eps       ncg     rms          rms(c)
DAV:  20    -0.134385385479E+04    0.82925E-05   -0.16504E-03  6645   0.927E-02    0.145E-01
DAV:  21    -0.134385388000E+04   -0.25217E-04   -0.34595E-04  5055   0.403E-02
   1 F= -.13438539E+04 E0= -.13438539E+04  d E =-.775402E-11
```

VASP's list of core levels for the supercell without the hole has it at -519.2465 eV. So the hole adds (-1343.854) − (-1217.165) + (-519.246) + 0.384 = -645.552 eV to the level's depth.

A hole in O5's 1s shell, on a 2×2×2 mesh. The hole pulls an empty level down to the valence top or below it, and the gap, which is negative if an empty level of one spin lies under a filled one of the other, goes from 1.48 to 0.08 eV. Electrons flow into that level, and the charge may spread. The settings with the hole are below, and then the last cycles without it and with it.

```
ENCUT = 450
LREAL = Auto
NBANDS = 316
ISMEAR = 0
SIGMA = 0.03
METAGGA = R2SCAN
ICORELEVEL = 2
CLNT = 1
CLN = 1
CLL = 0
CLZ = 1
NELECT = 608.0

       N       E                     dE             d eps       ncg     rms          rms(c)
DAV:   7    -0.121713332701E+04   -0.36205E-04   -0.25739E-03  6510   0.120E-01    0.830E-02
DAV:   8    -0.121713328305E+04    0.43965E-04   -0.23950E-04  4515   0.472E-02
   1 F= -.12171333E+04 E0= -.12171333E+04  d E =-.812546E-19
the core state eigenenergies are
   1-  1s   -519.0902

       N       E                     dE             d eps       ncg     rms          rms(c)
DAV:  23    -0.134394307822E+04    0.14680E-03   -0.11374E-03  5655   0.753E-02    0.846E-02
DAV:  24    -0.134394306196E+04    0.16264E-04   -0.24589E-04  4485   0.328E-02
   1 F= -.13439431E+04 E0= -.13439422E+04  d E =-.164706E-02
```

VASP's list of core levels for the supercell without the hole has it at -519.0902 eV. So the hole adds (-1343.942) − (-1217.133) + (-519.090) + 0.384 = -645.516 eV to the level's depth.

A hole in Mo1's 3d shell, on a 2×2×2 mesh. The hole pulls an empty level down to the valence top or below it, and the gap, which is negative if an empty level of one spin lies under a filled one of the other, goes from 1.47 to 0.01 eV. Electrons flow into that level, and the charge may spread. The settings with the hole are below, and then the last cycles without it and with it.

```
ENCUT = 450
LREAL = Auto
NBANDS = 317
ISMEAR = 0
SIGMA = 0.03
NELECT = 610.0
METAGGA = R2SCAN
ICORELEVEL = 2
CLNT = 2
CLN = 3
CLL = 2
CLZ = 1

       N       E                     dE             d eps       ncg     rms          rms(c)
DAV:   9    -0.121792019301E+04   -0.51545E-05   -0.99292E-04  5640   0.665E-02    0.437E-02
DAV:  10    -0.121792015791E+04    0.35097E-04   -0.10972E-04  2944   0.360E-02
   1 F= -.12179202E+04 E0= -.12179202E+04  d E =-.104886E-10
the core state eigenenergies are
  49-  1s -19914.8468  2s  -2833.0795  2p  -2538.0991  3s   -491.2326  3p   -393.2827
       3d   -233.7032

       N       E                     dE             d eps       ncg     rms          rms(c)
DAV:  19    -0.144845200330E+04    0.17113E-03   -0.43971E-04  4440   0.526E-02    0.704E-02
DAV:  20    -0.144845200019E+04    0.31054E-05   -0.25925E-04  3984   0.363E-02
   1 F= -.14484520E+04 E0= -.14484480E+04  d E =-.802492E-02
```

VASP's list of core levels for the supercell without the hole has it at -233.7032 eV. So the hole adds (-1448.448) − (-1217.920) + (-233.703) + 0.384 = -463.847 eV to the level's depth.

A hole in Mo2's 3d shell, on a 2×2×2 mesh. The hole pulls an empty level down to the valence top or below it, and the gap, which is negative if an empty level of one spin lies under a filled one of the other, goes from 1.47 to 0.00 eV. Electrons flow into that level, and the charge may spread. The settings with the hole are below, and then the last cycles without it and with it.

```
ENCUT = 450
LREAL = Auto
NBANDS = 317
ISMEAR = 0
SIGMA = 0.03
NELECT = 610.0
METAGGA = R2SCAN
ICORELEVEL = 2
CLNT = 2
CLN = 3
CLL = 2
CLZ = 1

       N       E                     dE             d eps       ncg     rms          rms(c)
DAV:   8    -0.121791512834E+04   -0.37904E-04   -0.84817E-04  6448   0.907E-02    0.663E-02
DAV:   9    -0.121791511840E+04    0.99407E-05   -0.23523E-04  3736   0.428E-02
   1 F= -.12179151E+04 E0= -.12179151E+04  d E =-.129424E-54
the core state eigenenergies are
  49-  1s -19914.8902  2s  -2833.1075  2p  -2538.1289  3s   -491.2393  3p   -393.2893
       3d   -233.7106

       N       E                     dE             d eps       ncg     rms          rms(c)
DAV:  24    -0.144845477093E+04    0.17214E-03   -0.26636E-04  3784   0.506E-02    0.958E-02
DAV:  25    -0.144845483322E+04   -0.62288E-04   -0.29519E-04  4184   0.439E-02
   1 F= -.14484548E+04 E0= -.14484506E+04  d E =-.841957E-02
```

VASP's list of core levels for the supercell without the hole has it at -233.7106 eV. So the hole adds (-1448.451) − (-1217.915) + (-233.711) + 0.384 = -463.863 eV to the level's depth.

A hole in Xe1's 3d shell, on a 2×2×2 mesh. The settings with the hole are below, and then the last cycles without it and with it.

```
ENCUT = 450
LREAL = Auto
NBANDS = 316
ISMEAR = 0
SIGMA = 0.03
METAGGA = R2SCAN
ICORELEVEL = 2
CLNT = 3
CLN = 3
CLL = 2
CLZ = 1
NELECT = 608.0

       N       E                     dE             d eps       ncg     rms          rms(c)
DAV:   8    -0.121713502751E+04    0.18895E-04   -0.16826E-03  5872   0.907E-02    0.772E-02
DAV:   9    -0.121713495378E+04    0.73728E-04   -0.57150E-04  4824   0.538E-02
   1 F= -.12171350E+04 E0= -.12171350E+04  d E =-.380095E-25
the core state eigenenergies are
  65-  1s -34488.1706  2s  -5390.1398  2p  -4842.4846  3s  -1109.4045  3p   -931.3527
       3d   -667.6005  4s   -200.3554  4p   -143.3920  4d    -59.7510

       N       E                     dE             d eps       ncg     rms          rms(c)
DAV:  17    -0.121513900673E+04    0.16623E-03   -0.11468E-03  6016   0.833E-02    0.473E-02
DAV:  18    -0.121513902919E+04   -0.22459E-04   -0.26367E-04  3656   0.328E-02
   1 F= -.12151390E+04 E0= -.12151390E+04  d E =-.533028E-12
```

VASP's list of core levels for the supercell without the hole has it at -667.6005 eV. So the hole adds (-1215.139) − (-1217.135) + (-667.601) + 0.384 = -665.221 eV to the level's depth.

A hole in Xe2's 3d shell, on a 2×2×2 mesh. The settings with the hole are below, and then the last cycles without it and with it.

```
ENCUT = 450
LREAL = Auto
NBANDS = 316
ISMEAR = 0
SIGMA = 0.03
METAGGA = R2SCAN
ICORELEVEL = 2
CLNT = 3
CLN = 3
CLL = 2
CLZ = 1
NELECT = 608.0

       N       E                     dE             d eps       ncg     rms          rms(c)
DAV:   8    -0.121713502751E+04    0.18896E-04   -0.16826E-03  5872   0.907E-02    0.772E-02
DAV:   9    -0.121713495378E+04    0.73727E-04   -0.57150E-04  4824   0.538E-02
   1 F= -.12171350E+04 E0= -.12171350E+04  d E =-.380095E-25
the core state eigenenergies are
  65-  1s -34488.5474  2s  -5390.5159  2p  -4842.8608  3s  -1109.7797  3p   -931.7280
       3d   -667.9758  4s   -200.7292  4p   -143.7656  4d    -60.1243

       N       E                     dE             d eps       ncg     rms          rms(c)
DAV:  17    -0.121479748947E+04    0.10839E-03   -0.33870E-04  3984   0.428E-02    0.354E-02
DAV:  18    -0.121479741250E+04    0.76967E-04   -0.23597E-04  3504   0.525E-02
   1 F= -.12147974E+04 E0= -.12147974E+04  d E =-.189502E-13
```

VASP's list of core levels for the supercell without the hole has it at -667.9758 eV. So the hole adds (-1214.797) − (-1217.135) + (-667.976) + 0.384 = -665.255 eV to the level's depth.

| Site | Depth (eV) | Hole taken from | What it adds (eV) | Sum (eV) |
| --- | --- | --- | --- | --- |
| O1 | 518.313 | O1 | -645.347 | -127.034 |
| O2 | 518.320 | O1 | -645.347 | -127.027 |
| O3 | 518.400 | O3 | -645.552 | -127.152 |
| O4 | 518.303 | O3 | -645.552 | -127.249 |
| O5 | 518.204 | O5 | -645.516 | -127.312 |
| O6 | 518.263 | O5 | -645.516 | -127.252 |
| Mo1 | 232.946 | Mo1 | -463.847 | -230.901 |
| Mo2 | 232.958 | Mo2 | -463.863 | -230.904 |
| Xe1 | 666.867 | Xe1 | -665.221 | 1.646 |
| Xe2 | 667.233 | Xe2 | -665.255 | 1.978 |

### MoO3, a competing phase

Within 0.02 Å its space group is P21/c, and its cell of 16 atoms has these vectors in Å, which fix x, y and z: a₁ = (0.0000, -5.0075, 0.0000); a₂ = (-5.2422, 0.0000, 0.0271); a₃ = (0.3419, 0.0000, -7.6908). Each atom's number in VASP's tables for this cell (a supercell has its own), its site and its fractional coordinates are:

(This output is printed above, under “NMR shieldings of MoXeO3, polymorph S227”.)

(This table is printed above, under “NMR shieldings of MoXeO3, polymorph S227”.)

The ground state in r²SCAN, on a 5×5×3 mesh, where the highest filled level is at 2.5656 and the lowest empty one at 4.8472 eV. Its core levels, by atom, are:

```
       N       E                     dE             d eps       ncg     rms          rms(c)
DAV:  10    -0.212913835252E+03   -0.23170E-06   -0.11536E-06  2424   0.730E-03
   1 F= -.21291384E+03 E0= -.21291384E+03  d E =-.236620E-57

the core state eigenenergies are
   1-  1s   -514.6864
   2-  1s   -514.9461
   3-  1s   -514.6864
   4-  1s   -514.7661
   5-  1s   -514.9461
   6-  1s   -514.7661
   7-  1s   -514.6864
   8-  1s   -514.7661
   9-  1s   -514.7661
  10-  1s   -514.6864
  11-  1s   -514.9461
  12-  1s   -514.9461
  13-  1s -19910.9169  2s  -2829.1593  2p  -2534.1806  3s   -487.2623  3p   -389.3125
       3d   -229.7375
  14-  1s -19910.9169  2s  -2829.1593  2p  -2534.1806  3s   -487.2623  3p   -389.3125
       3d   -229.7375
  15-  1s -19910.9169  2s  -2829.1593  2p  -2534.1806  3s   -487.2623  3p   -389.3125
       3d   -229.7375
  16-  1s -19910.9169  2s  -2829.1593  2p  -2534.1806  3s   -487.2623  3p   -389.3125
       3d   -229.7375
```

The ground state in LAK, on a 5×5×3 mesh, where the highest filled level is at 2.6792 and the lowest empty one at 5.0446 eV. Its core levels, by atom, are:

```
       N       E                     dE             d eps       ncg     rms          rms(c)
DAV:   8    -0.321574468874E+02    0.18676E-05   -0.78786E-06  3152   0.289E-02
   1 F= -.32157447E+02 E0= -.32157447E+02  d E =-.223112E-18

the core state eigenenergies are
   1-  1s   -515.2382
   2-  1s   -515.5455
   3-  1s   -515.2382
   4-  1s   -515.3256
   5-  1s   -515.5455
   6-  1s   -515.3256
   7-  1s   -515.2382
   8-  1s   -515.3256
   9-  1s   -515.3256
  10-  1s   -515.2382
  11-  1s   -515.5455
  12-  1s   -515.5455
  13-  1s -19929.8116  2s  -2839.3674  2p  -2545.3825  3s   -491.7738  3p   -393.6961
       3d   -233.9253
  14-  1s -19929.8116  2s  -2839.3674  2p  -2545.3825  3s   -491.7738  3p   -393.6961
       3d   -233.9253
  15-  1s -19929.8116  2s  -2839.3674  2p  -2545.3825  3s   -491.7738  3p   -393.6961
       3d   -233.9253
  16-  1s -19929.8116  2s  -2839.3674  2p  -2545.3825  3s   -491.7738  3p   -393.6961
       3d   -233.9253
```

A level's depth is the highest filled level less its own energy:

| Site | Shell | Depth in r²SCAN (eV) | Depth in LAK (eV) |
| --- | --- | --- | --- |
| O1 | 1s | 517.252 | 517.917 |
| O2 | 1s | 517.512 | 518.225 |
| O3 | 1s | 517.332 | 518.005 |
| Mo1 | 3d | 232.303 | 236.605 |

Its holes are made in a supercell of 64 atoms, in which a hole's images lie at least 10.0 Å away. The electron leaves the cell, whose charge a uniform background cancels.

The charge's images are screened by the electrons' permittivity, which r²SCAN gives, for independent particles and at zero frequency, as:

```
  frequency dependent      REAL DIELECTRIC FUNCTION (independent particle, no local field effects) density-density
     E(ev)        X           Y           Z          XY          YZ          ZX
  --------------------------------------------------------------------------------------------------------------
    0.000000    7.392189    6.628437    5.921074    0.000000    0.000000   -0.233109
```

With it, Ewald's sum for a point charge in this supercell gives 0.337 eV, which the images have taken off the hole's energy and is added back.

A hole in O1's 1s shell, on a 2×2×2 mesh. The settings with the hole are below, and then the last cycles without it and with it.

```
ENCUT = 450
LREAL = Auto
NBANDS = 250
ISMEAR = 0
SIGMA = 0.03
METAGGA = R2SCAN
ICORELEVEL = 2
CLNT = 1
CLN = 1
CLL = 0
CLZ = 1
NELECT = 480.0

       N       E                     dE             d eps       ncg     rms          rms(c)
DAV:   8    -0.838079408613E+03    0.73354E-06   -0.72338E-04  4518   0.700E-02    0.375E-02
DAV:   9    -0.838079427207E+03   -0.18594E-04   -0.12636E-04  2264   0.340E-02
   1 F= -.83807943E+03 E0= -.83807943E+03  d E =-.751975E-19
the core state eigenenergies are
   1-  1s   -515.5576

       N       E                     dE             d eps       ncg     rms          rms(c)
DAV:  12    -0.968608086334E+03   -0.13787E-03   -0.10329E-03  4616   0.906E-02    0.621E-02
DAV:  13    -0.968608127877E+03   -0.41543E-04   -0.14389E-04  2448   0.469E-02
   1 F= -.96860813E+03 E0= -.96860813E+03  d E =-.928167E-25
```

VASP's list of core levels for the supercell without the hole has it at -515.5576 eV. So the hole adds (-968.608) − (-838.079) + (-515.558) + 0.337 = -645.749 eV to the level's depth.

A hole in O2's 1s shell, on a 2×2×2 mesh. The settings with the hole are below, and then the last cycles without it and with it.

```
ENCUT = 450
LREAL = Auto
NBANDS = 250
ISMEAR = 0
SIGMA = 0.03
METAGGA = R2SCAN
ICORELEVEL = 2
CLNT = 1
CLN = 1
CLL = 0
CLZ = 1
NELECT = 480.0

       N       E                     dE             d eps       ncg     rms          rms(c)
DAV:   8    -0.838089714096E+03   -0.14188E-04   -0.84242E-04  4176   0.709E-02    0.388E-02
DAV:   9    -0.838089728422E+03   -0.14326E-04   -0.11891E-04  2240   0.358E-02
   1 F= -.83808973E+03 E0= -.83808973E+03  d E =-.126952E-17
the core state eigenenergies are
   1-  1s   -515.8008

       N       E                     dE             d eps       ncg     rms          rms(c)
DAV:  14    -0.968406678316E+03    0.57330E-04   -0.86304E-04  4784   0.879E-02    0.615E-02
DAV:  15    -0.968406684965E+03   -0.66494E-05   -0.23775E-04  3104   0.506E-02
   1 F= -.96840668E+03 E0= -.96840668E+03  d E =-.249676E-26
```

VASP's list of core levels for the supercell without the hole has it at -515.8008 eV. So the hole adds (-968.407) − (-838.090) + (-515.801) + 0.337 = -645.780 eV to the level's depth.

A hole in Mo1's 3d shell, on a 2×2×2 mesh. The settings with the hole are below, and then the last cycles without it and with it.

```
ENCUT = 450
LREAL = Auto
NBANDS = 251
ISMEAR = 0
SIGMA = 0.03
NELECT = 482.0
METAGGA = R2SCAN
ICORELEVEL = 2
CLNT = 2
CLN = 3
CLL = 2
CLZ = 1

       N       E                     dE             d eps       ncg     rms          rms(c)
DAV:   7    -0.838885981111E+03    0.23409E-05   -0.13718E-03  5232   0.114E-01    0.693E-02
DAV:   8    -0.838885989712E+03   -0.86012E-05   -0.26665E-04  3344   0.673E-02
   1 F= -.83888599E+03 E0= -.83888599E+03  d E =-.159097E-18
the core state eigenenergies are
  49-  1s -19911.6286  2s  -2829.8776  2p  -2534.8978  3s   -487.9945  3p   -390.0447
       3d   -230.4691

       N       E                     dE             d eps       ncg     rms          rms(c)
DAV:  14    -0.107294000363E+04    0.17685E-04   -0.11734E-03  4584   0.972E-02    0.527E-02
DAV:  15    -0.107294001738E+04   -0.13745E-04   -0.26203E-04  3288   0.482E-02
   1 F= -.10729400E+04 E0= -.10729400E+04  d E =-.491649E-14
```

VASP's list of core levels for the supercell without the hole has it at -230.4691 eV. So the hole adds (-1072.940) − (-838.886) + (-230.469) + 0.337 = -464.186 eV to the level's depth.

| Site | Depth (eV) | Hole taken from | What it adds (eV) | Sum (eV) |
| --- | --- | --- | --- | --- |
| O1 | 517.252 | O1 | -645.749 | -128.497 |
| O2 | 517.512 | O2 | -645.780 | -128.269 |
| O3 | 517.332 | O1 | -645.749 | -128.417 |
| Mo1 | 232.303 | Mo1 | -464.186 | -231.883 |

### Xe, a competing phase

Within 0.02 Å its space group is Fm-3m, and its cell of 1 atom has these vectors in Å, which fix x, y and z: a₁ = (0.0000, 3.0654, 3.0654); a₂ = (3.0654, 0.0000, 3.0654); a₃ = (3.0654, 3.0654, 0.0000). Each atom's number in VASP's tables for this cell (a supercell has its own), its site and its fractional coordinates are:

```
  1 Xe1   0.00000 0.00000 0.00000
```

| Site | Atoms in the cell | Neighbours (within 1.2 times either atom's nearest, as they are or scaled by covalent radii, with no atom but hydrogen between; a cation among anions lists only those) |
| --- | --- | --- |
| Xe1 | 1 | 12 Xe at 4.34 Å |

The ground state in r²SCAN, on a 7×7×7 mesh, where the highest filled level is at -4.0806 and the lowest empty one at 2.8734 eV. Its core levels, by atom, are:

```
       N       E                     dE             d eps       ncg     rms          rms(c)
DAV:   6    -0.238501550653E+02    0.10970E-06   -0.21262E-08  1168   0.837E-04
   1 F= -.23850155E+02 E0= -.23850155E+02  d E =-.881582E-11

the core state eigenenergies are
   1-  1s -34491.2546  2s  -5393.2214  2p  -4845.5665  3s  -1112.4823  3p   -934.4305
       3d   -670.6787  4s   -203.4266  4p   -146.4625  4d    -62.8196
```

The ground state in LAK, on a 7×7×7 mesh, where the highest filled level is at -4.0243 and the lowest empty one at 2.6195 eV. Its core levels, by atom, are:

```
       N       E                     dE             d eps       ncg     rms          rms(c)
DAV:   8     0.361157079205E+02   -0.12706E-07   -0.16792E-08   848   0.630E-04
   1 F= 0.36115708E+02 E0= 0.36115708E+02  d E =-.786724E-19

the core state eigenenergies are
   1-  1s -34516.3936  2s  -5407.6841  2p  -4861.1651  3s  -1118.3602  3p   -940.4906
       3d   -677.5283  4s   -206.4971  4p   -149.4206  4d    -65.2849
```

A level's depth is the highest filled level less its own energy:

| Site | Shell | Depth in r²SCAN (eV) | Depth in LAK (eV) |
| --- | --- | --- | --- |
| Xe1 | 3d | 666.598 | 673.504 |

Its holes are made in a supercell of 27 atoms, in which a hole's images lie at least 13.0 Å away. The electron leaves the cell, whose charge a uniform background cancels.

The charge's images are screened by the electrons' permittivity, which r²SCAN gives, for independent particles and at zero frequency, as:

```
  frequency dependent      REAL DIELECTRIC FUNCTION (independent particle, no local field effects) density-density
     E(ev)        X           Y           Z          XY          YZ          ZX
  --------------------------------------------------------------------------------------------------------------
    0.000000    2.459172    2.459172    2.459172    0.000000   -0.000000   -0.000000
```

With it, Ewald's sum for a point charge in this supercell gives 0.730 eV, which the images have taken off the hole's energy and is added back.

A hole in Xe1's 3d shell, on a 2×2×2 mesh. The settings with the hole are below, and then the last cycles without it and with it.

```
ENCUT = 450
LREAL = Auto
NBANDS = 116
ISMEAR = 0
SIGMA = 0.03
METAGGA = R2SCAN
ICORELEVEL = 2
CLNT = 1
CLN = 3
CLL = 2
CLZ = 1
NELECT = 216.0

       N       E                     dE             d eps       ncg     rms          rms(c)
DAV:   5    -0.643950542877E+03   -0.11664E-03   -0.54745E-05   616   0.286E-02    0.189E-02
DAV:   6    -0.643950547297E+03   -0.44199E-05   -0.10585E-05   604   0.908E-03
   1 F= -.64395055E+03 E0= -.64395055E+03  d E =-.201462E-13
the core state eigenenergies are
   1-  1s -34491.2525  2s  -5393.2195  2p  -4845.5646  3s  -1112.4806  3p   -934.4288
       3d   -670.6770  4s   -203.4253  4p   -146.4612  4d    -62.8185

       N       E                     dE             d eps       ncg     rms          rms(c)
DAV:  12    -0.638895010279E+03   -0.29674E-03   -0.16911E-03   984   0.902E-02    0.283E-02
DAV:  13    -0.638895010464E+03   -0.18475E-06   -0.17288E-04   936   0.314E-02
   1 F= -.63889501E+03 E0= -.63889501E+03  d E =-.142240E-18
```

VASP's list of core levels for the supercell without the hole has it at -670.6770 eV. So the hole adds (-638.895) − (-643.951) + (-670.677) + 0.730 = -664.892 eV to the level's depth.

| Site | Depth (eV) | Hole taken from | What it adds (eV) | Sum (eV) |
| --- | --- | --- | --- | --- |
| Xe1 | 666.598 | Xe1 | -664.892 | 1.706 |

### Shifts

The mean of O's sums in MoO3, weighted by atoms, is -128.394 eV. So O1's line lies at -127.034 − (-128.394) = +1.36 eV from it. The column without the hole is the same difference of the depths alone, and the error bar is how much that changes in LAK.

| Element | Reference | Mean of its sums (eV) |
| --- | --- | --- |
| O | MoO3 | -128.394 |
| Mo | MoO3 | -231.883 |
| Xe | Xe | 1.706 |

| Line | Phase | Site | Atoms | Reference | Shift (eV) | That shell's level, without the hole (eV) | Own hole |
| --- | --- | --- | --- | --- | --- | --- | --- |
| O 1s | S227 | O1 | 4 | MoO3 | +1.36 ± 0.41 | +0.95 | yes |
| O 1s | S227 | O2 | 4 | MoO3 | +1.37 ± 0.41 | +0.95 | no |
| O 1s | S227 | O3 | 4 | MoO3 | +1.24 ± 0.47 | +1.03 | yes |
| O 1s | S227 | O4 | 4 | MoO3 | +1.15 ± 0.39 | +0.94 | no |
| O 1s | S227 | O5 | 4 | MoO3 | +1.08 ± 0.40 | +0.84 | yes |
| O 1s | S227 | O6 | 4 | MoO3 | +1.14 ± 0.39 | +0.90 | no |
| O 1s | MoO3 | O1 | 4 | MoO3 | -0.10 ± 0.02 | -0.11 | yes |
| O 1s | MoO3 | O2 | 4 | MoO3 | +0.13 ± 0.03 | +0.15 | yes |
| O 1s | MoO3 | O3 | 4 | MoO3 | -0.02 ± 0.01 | -0.03 | no |
| Mo 3d | S227 | Mo1 | 4 | MoO3 | +0.98 ± 0.43 | +0.64 | yes |
| Mo 3d | S227 | Mo2 | 4 | MoO3 | +0.98 ± 0.38 | +0.66 | yes |
| Xe 3d | S227 | Xe1 | 4 | Xe | -0.06 ± 0.02 | +0.27 | yes |
| Xe 3d | S227 | Xe2 | 4 | Xe | +0.27 ± 0.02 | +0.63 | yes |

Where a hole closes the gap in one of two crystals that are compared, that crystal's correction for images is added to the ± of that line's shifts and spacings, and where it does in both, the difference between their corrections is.

The spacing of two elements' lines needs no valence top, and no correction for images while both holes stay compact, so its change from a competing phase is the surer mark. Its error bar is how much the same change, taken from the depths alone, differs in LAK.

| Lines | Phase | Competing phase | Difference of the mean sums (eV) | The same in the competing phase (eV) | Change (eV) |
| --- | --- | --- | --- | --- | --- |
| Mo 3d − O 1s | S227 | MoO3 | -103.732 | -103.488 | -0.24 ± 0.41 |

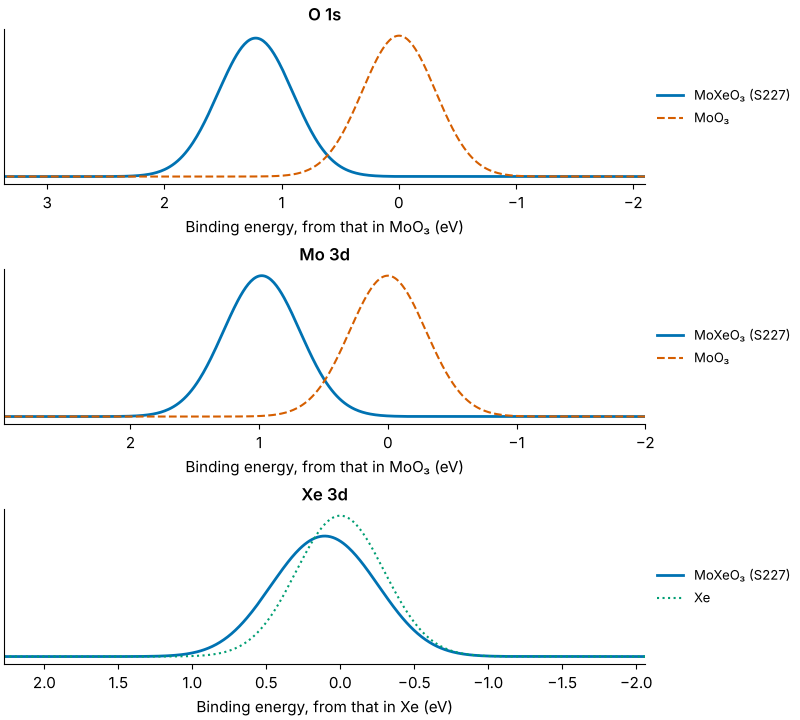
The core-level photoemission lines of MoXeO3 (S227) and of its competing phases, with a core hole, in r²SCAN. Each crystal's energies are counted from its own valence top, or Fermi level if it has no gap, so unless both are metals, an offset between two crystals' lines includes the difference between those zeros. Each panel's zero is the mean line of the phase that its axis names. Lines are drawn 0.7 eV wide, without spin–orbit partners or satellites.


Each is the whole time from the start to the converged result. Like runs can differ several times over from one machine to another.

```
```

## Band edges against the vacuum of MoXeO₃, polymorph S227

### Set-up

The slabs are cut from polymorph S227, as DFT relaxed it. The slabs are those of the surface energies, with the same indices.

A crystal's levels have no zero of their own, so a slab ties them to the vacuum. A thin slab's own levels are moved by its faces and by confinement, so the crystal's edges are carried into it instead, by the potential at the cores of the atoms in its middle. The ionisation energy runs from the valence top to the vacuum, and the electron affinity from the conduction bottom. Both depend on the face, through its dipole.

### The crystal

In r²SCAN+rVV10 on a 4×3×2 mesh, VASP printed the potential at each atom's core, and the levels at the k-points of the two edges:

```
 average (electrostatic) potential at core
       1-124.1716       2-124.1820       3-124.1086       4-124.1086       5-124.1326
       6-124.1326       7-124.1716       8-124.1820       9-123.9736      10-123.9736
      11-124.0632      12-124.0632      13-124.1820      14-124.1716      15-124.1086
      16-124.1086      17-124.1326      18-124.1326      19-124.1820      20-124.1716
      21-123.9736      22-123.9736      23-124.0632      24-124.0632      25-114.9591
      26-114.9591      27-114.9436      28-114.9436      29-114.9591      30-114.9591
      31-114.9436      32-114.9436      33 -59.3903      34 -59.3903      35 -59.7589
      36 -59.7589      37 -59.3903      38 -59.3903      39 -59.7589      40 -59.7589

 k-point     1 :       0.0000    0.0000    0.0000
  band No.  band energies     occupation 
    158      -0.7835      2.00000
    159      -0.6680      2.00000
    160      -0.4104      2.00000
    161       1.0805      0.00000
    162       1.0856      0.00000
    163       2.1398      0.00000
```

The highest filled level is −0.410 eV and the lowest empty one 1.081, on the crystal's own zero. The band structure of this state, which has more k-points and is given with its DFT results, found its top 0.000 eV above the mesh's, so at −0.410 eV, and a gap of 1.499.

### The (100) face

The slab has 40 atoms in 1 repeat of the crystal, and as cut is 14.8 Å thick. No thicker one was run in DFT.

This is VASP's electrostatic energy of an electron, averaged over planes, on the slab's own zero. Each pair is a height above the slab's middle in Å and the energy in eV.

```
−14.20 3.958; −13.70 3.958; −13.20 3.958; −12.70 3.958; −12.20 3.958; −11.70 3.958; −11.20 3.958; −10.70 3.957; −10.20 3.951; −9.70 3.921; −9.20 3.766; −8.70 2.997; −8.20 0.666; −7.70 −1.095; −7.20 −0.453; −6.70 1.785; −6.20 2.421; −5.70 0.377; −5.20 −1.210; −4.70 −1.499; −4.20 −1.680; −3.70 1.324; −3.20 −1.687; −2.70 −9.510; −2.20 −15.536; −1.70 −9.788; −1.20 −7.816; −0.70 −2.536; −0.20 −1.985; 0.30 −2.171; 0.80 −2.978; 1.30 −9.007; 1.80 −10.055; 2.30 −16.051; 2.80 −7.211; 3.30 −0.628; 3.80 1.084; 4.30 −2.105; 4.80 −1.328; 5.30 −1.034; 5.80 0.862; 6.30 2.555; 6.80 1.324; 7.30 −0.782; 7.80 −0.901; 8.30 1.201; 8.80 3.264; 9.30 3.821; 9.80 3.932; 10.30 3.953; 10.80 3.957; 11.30 3.958; 11.80 3.958; 12.30 3.958; 12.80 3.958; 13.30 3.958; 13.80 3.958; 14.30 3.958
```

The vacuum level, read 1.5 Å from the cell's edge, is 3.958 eV. It changes by 0.000 eV over the next 0.7 Å inward.

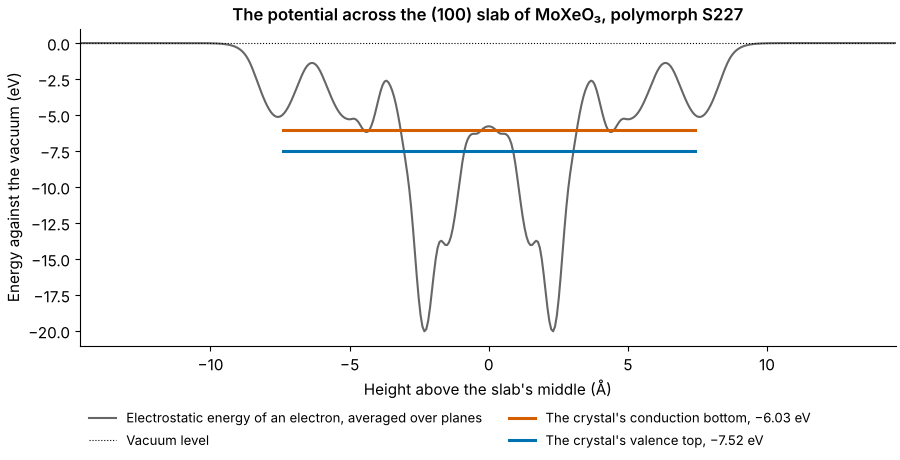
The potential across the (100) slab in r²SCAN+rVV10, with the crystal's band edges placed on it.

VASP printed the potential at each atom's core, and the levels at the k-points of the slab's highest filled one and its lowest empty one:

```
 average (electrostatic) potential at core
       1-127.2666       2-127.2666       3-127.1288       4-127.1288       5-127.3397
       6-127.3397       7-127.3262       8-127.3262       9-127.2901      10-127.2901
      11-127.2192      12-127.2192      13-127.2192      14-127.2192      15-127.2901
      16-127.2901      17-127.3263      18-127.3263      19-127.3397      20-127.3397
      21-127.1288      22-127.1288      23-127.2666      24-127.2666      25-118.0964
      26-118.0964      27-118.1164      28-118.1164      29-118.1163      30-118.1163
      31-118.0964      32-118.0964      33 -62.5494      34 -62.5494      35 -62.8898
      36 -62.8898      37 -62.8898      38 -62.8898      39 -62.5494      40 -62.5494

 k-point     3 :       0.5000    0.0000    0.0000
  band No.  band energies     occupation 
    158      -4.2546      2.00000
    159      -4.0254      2.00000
    160      -4.0254      2.00000
    161      -1.6153      0.00000
    162      -1.6153      0.00000
    163      -0.9780      0.00000

 k-point     1 :       0.0000    0.0000    0.0000
  band No.  band energies     occupation 
    158      -4.2406      2.00000
    159      -4.0291      2.00000
    160      -4.0289      2.00000
    161      -2.0753      0.00000
    162      -2.0706      0.00000
    163      -1.0138      0.00000
```

The potential at each atom's core, in eV, is compared with that at the same site of the crystal. The atoms marked as inner give the shift between the two zeros, and the others show how far the face's influence reaches.

| Atom | Height (Å) | In the slab | In the crystal | Shift | Inner |
| --- | --- | --- | --- | --- | --- |
| Xe 33 | −7.58 | −62.549 | −59.390 | −3.159 |  |
| Xe 34 | −7.58 | −62.549 | −59.390 | −3.159 |  |
| Xe 35 | −5.12 | −62.890 | −59.759 | −3.131 |  |
| Xe 36 | −5.12 | −62.890 | −59.759 | −3.131 |  |
| O 1 | −4.26 | −127.267 | −124.109 | −3.158 |  |
| O 2 | −4.26 | −127.267 | −124.109 | −3.158 |  |
| Mo 25 | −2.59 | −118.096 | −114.944 | −3.153 | yes |
| Mo 26 | −2.59 | −118.096 | −114.944 | −3.153 | yes |
| O 3 | −2.35 | −127.129 | −123.974 | −3.155 | yes |
| O 4 | −2.35 | −127.129 | −123.974 | −3.155 | yes |
| O 5 | −2.26 | −127.340 | −124.182 | −3.158 | yes |
| O 6 | −2.26 | −127.340 | −124.182 | −3.158 | yes |
| O 7 | −2.25 | −127.326 | −124.172 | −3.155 | yes |
| O 8 | −2.25 | −127.326 | −124.172 | −3.155 | yes |
| O 9 | −1.45 | −127.290 | −124.133 | −3.157 | yes |
| O 10 | −1.45 | −127.290 | −124.133 | −3.157 | yes |
| Mo 27 | −1.39 | −118.116 | −114.959 | −3.157 | yes |
| Mo 28 | −1.39 | −118.116 | −114.959 | −3.157 | yes |
| O 11 | −0.32 | −127.219 | −124.063 | −3.156 | yes |
| O 12 | −0.32 | −127.219 | −124.063 | −3.156 | yes |
| O 13 | 0.32 | −127.219 | −124.063 | −3.156 | yes |
| O 14 | 0.32 | −127.219 | −124.063 | −3.156 | yes |
| Mo 29 | 1.39 | −118.116 | −114.959 | −3.157 | yes |
| Mo 30 | 1.39 | −118.116 | −114.959 | −3.157 | yes |
| O 15 | 1.45 | −127.290 | −124.133 | −3.157 | yes |
| O 16 | 1.45 | −127.290 | −124.133 | −3.157 | yes |
| O 17 | 2.25 | −127.326 | −124.172 | −3.155 | yes |
| O 18 | 2.25 | −127.326 | −124.172 | −3.155 | yes |
| O 19 | 2.26 | −127.340 | −124.182 | −3.158 | yes |
| O 20 | 2.26 | −127.340 | −124.182 | −3.158 | yes |
| O 21 | 2.35 | −127.129 | −123.974 | −3.155 | yes |
| O 22 | 2.35 | −127.129 | −123.974 | −3.155 | yes |
| Mo 31 | 2.59 | −118.096 | −114.944 | −3.153 | yes |
| Mo 32 | 2.59 | −118.096 | −114.944 | −3.153 | yes |
| O 23 | 4.26 | −127.267 | −124.109 | −3.158 |  |
| O 24 | 4.26 | −127.267 | −124.109 | −3.158 |  |
| Xe 37 | 5.12 | −62.890 | −59.759 | −3.131 |  |
| Xe 38 | 5.12 | −62.890 | −59.759 | −3.131 |  |
| Xe 39 | 7.58 | −62.549 | −59.390 | −3.159 |  |
| Xe 40 | 7.58 | −62.549 | −59.390 | −3.159 |  |

The 28 inner atoms' mean shift is −3.156 eV, with a scatter of 0.002.

So the crystal's valence top lies at −0.410 + (−3.156) = −3.566 eV on the slab's zero. The ionisation energy is 3.958 − (−3.566) = 7.524 eV. The electron affinity is that less the gap, 7.524 − 1.499 = 6.025 eV.

To test the mesh, the slab's starting geometry is run on 4×3×1 and on 5×4×1. The cores' potentials and the planar averages, on each in turn:

```
 average (electrostatic) potential at core
       1-127.2749       2-127.2749       3-127.1303       4-127.1303       5-127.3450
       6-127.3450       7-127.3322       8-127.3322       9-127.2976      10-127.2976
      11-127.2250      12-127.2250      13-127.2250      14-127.2250      15-127.2976
      16-127.2976      17-127.3322      18-127.3322      19-127.3450      20-127.3450
      21-127.1303      22-127.1303      23-127.2749      24-127.2749      25-118.0984
      26-118.0984      27-118.1224      28-118.1224      29-118.1223      30-118.1223
      31-118.0983      32-118.0983      33 -62.5438      34 -62.5438      35 -62.8529
      36 -62.8529      37 -62.8529      38 -62.8529      39 -62.5438      40 -62.5438

−13.20 3.959; −11.70 3.959; −10.20 3.951; −8.70 2.967; −7.20 −0.455; −5.70 −0.387; −4.20 −0.984; −2.70 −9.509; −1.20 −7.822; 0.30 −2.178; 1.80 −10.060; 3.30 −0.590; 4.80 −0.617; 6.30 1.998; 7.80 −0.929; 9.30 3.816; 10.80 3.958; 12.30 3.959; 13.80 3.959

 average (electrostatic) potential at core
       1-127.2752       2-127.2752       3-127.1305       4-127.1305       5-127.3451
       6-127.3451       7-127.3324       8-127.3324       9-127.2980      10-127.2980
      11-127.2250      12-127.2250      13-127.2250      14-127.2250      15-127.2980
      16-127.2980      17-127.3324      18-127.3324      19-127.3451      20-127.3451
      21-127.1305      22-127.1305      23-127.2751      24-127.2751      25-118.0985
      26-118.0985      27-118.1225      28-118.1225      29-118.1224      30-118.1224
      31-118.0985      32-118.0985      33 -62.5437      34 -62.5437      35 -62.8529
      36 -62.8529      37 -62.8529      38 -62.8529      39 -62.5437      40 -62.5437

−13.20 3.959; −11.70 3.959; −10.20 3.951; −8.70 2.967; −7.20 −0.455; −5.70 −0.387; −4.20 −0.984; −2.70 −9.509; −1.20 −7.822; 0.30 −2.178; 1.80 −10.060; 3.30 −0.590; 4.80 −0.617; 6.30 1.998; 7.80 −0.929; 9.30 3.816; 10.80 3.958; 12.30 3.959; 13.80 3.959
```

The vacuum level less the inner cores' mean is 3.959 − (−124.650) = 128.609 eV on the first, and 3.959 − (−124.650) = 128.609 on the second.

At each point of the relaxation the driver returned the mean vacuum level and the held cores' mean potential, in eV.

| Point | Vacuum | Cores | Difference |
| --- | --- | --- | --- |
| 1 | 3.959 | −124.650 | 128.609 |
| 2 | 3.958 | −124.645 | 128.603 |

For both energies the error in eV is 0.002 for the inner cores' scatter, 0.006 for the last step of the relaxation and 0.000 for the mesh, which combine as √(0.002² + 0.006² + 0.000²) = 0.006. The slab's highest filled level lies 0.46 eV below the crystal's valence top. Within the atoms' spheres it is 100% Xe p, with 100% on the 20% of the atoms that lie within 2.5 Å of the outermost. The slab's lowest empty level lies 0.01 eV below the crystal's conduction bottom. Within the atoms' spheres it is 75% Mo d, 21% O p and 2% O d, with none on the 20% of the atoms that lie within 2.5 Å of the outermost.

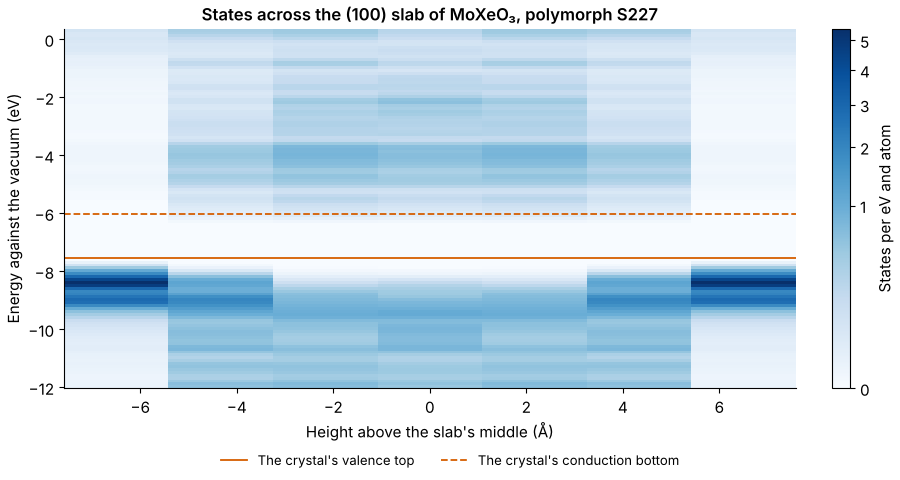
The density of states in slices across the (100) slab in r²SCAN+rVV10, counting only what lies within the atoms' spheres, with each atom shared between its two nearest slices. It comes from a 4×3×1 mesh with each level broadened by a Gaussian of 0.1 eV, so edges are blurred and a wide band can show false dips. The colour scale is stretched at its low end, so that faint states show.

These are the states per eV and atom near the edges, by slices of height in Å, for the upper half of the slab. Energies are in eV from the crystal's valence top.

| Energy | −1.1 to 1.1 | 1.1 to 3.2 | 3.2 to 5.4 | 5.4 to 7.6 |
| --- | --- | --- | --- | --- |
| −2.46 | 0.809 | 0.581 | 0.608 | 0.059 |
| −2.26 | 0.696 | 0.605 | 0.494 | 0.099 |
| −2.06 | 0.912 | 0.914 | 0.739 | 0.261 |
| −1.86 | 1.024 | 0.955 | 1.158 | 0.604 |
| −1.66 | 0.828 | 0.857 | 1.664 | 1.890 |
| −1.46 | 0.659 | 0.736 | 1.985 | 2.874 |
| −1.26 | 0.461 | 0.633 | 1.244 | 2.052 |
| −1.06 | 0.379 | 0.370 | 0.952 | 2.897 |
| −0.86 | 0.182 | 0.117 | 1.171 | 5.431 |
| −0.66 | 0.019 | 0.018 | 0.639 | 2.934 |
| −0.46 | 0.001 | 0.001 | 0.048 | 1.061 |
| −0.26 | 0.000 | 0.000 | 0.001 | 0.095 |
| −0.06 | 0.000 | 0.000 | 0.000 | 0.000 |
| 0.14 | 0.000 | 0.000 | 0.000 | 0.000 |
| 0.34 | 0.000 | 0.000 | 0.000 | 0.000 |
| 0.54 | 0.000 | 0.000 | 0.000 | 0.000 |
| 0.74 | 0.000 | 0.000 | 0.000 | 0.000 |
| 0.94 | 0.000 | 0.000 | 0.000 | 0.000 |
| 1.14 | 0.000 | 0.000 | 0.000 | 0.000 |
| 1.34 | 0.008 | 0.012 | 0.005 | 0.000 |
| 1.54 | 0.037 | 0.053 | 0.020 | 0.000 |
| 1.74 | 0.068 | 0.096 | 0.035 | 0.000 |
| 1.94 | 0.150 | 0.208 | 0.077 | 0.000 |
| 2.14 | 0.147 | 0.191 | 0.075 | 0.000 |
| 2.34 | 0.114 | 0.111 | 0.073 | 0.001 |
| 2.54 | 0.403 | 0.415 | 0.276 | 0.002 |
| 2.74 | 0.446 | 0.547 | 0.388 | 0.002 |
| 2.94 | 0.347 | 0.449 | 0.297 | 0.002 |
| 3.14 | 0.508 | 0.616 | 0.354 | 0.001 |
| 3.34 | 0.617 | 0.706 | 0.451 | 0.002 |
| 3.54 | 0.667 | 0.825 | 0.526 | 0.003 |
| 3.74 | 0.666 | 0.811 | 0.475 | 0.003 |
| 3.94 | 0.385 | 0.474 | 0.261 | 0.001 |

### The (1 0 −1) face

The slab has 80 atoms in 2 repeats of the crystal, and as cut is 15.9 Å thick. No thicker one was run in DFT.

This is VASP's electrostatic energy of an electron, averaged over planes, on the slab's own zero. Each pair is a height above the slab's middle in Å and the energy in eV.

```
−14.76 3.434; −14.26 3.434; −13.76 3.434; −13.26 3.434; −12.76 3.434; −12.26 3.434; −11.76 3.435; −11.26 3.435; −10.76 3.435; −10.26 3.435; −9.76 3.433; −9.26 3.422; −8.76 3.342; −8.26 2.746; −7.76 2.240; −7.26 0.949; −6.76 −3.350; −6.26 −5.670; −5.76 −5.461; −5.26 −4.908; −4.76 −4.187; −4.26 −2.292; −3.76 0.653; −3.26 −1.770; −2.76 −4.760; −2.26 −5.321; −1.76 −5.583; −1.26 −5.145; −0.76 −4.186; −0.26 −0.208; 0.24 −0.062; 0.74 −4.086; 1.24 −5.134; 1.74 −5.579; 2.24 −5.349; 2.74 −4.807; 3.24 −1.960; 3.74 0.697; 4.24 −2.155; 4.74 −4.141; 5.24 −4.889; 5.74 −5.432; 6.24 −5.693; 6.74 −3.524; 7.24 0.812; 7.74 2.237; 8.24 2.704; 8.74 3.334; 9.24 3.421; 9.74 3.433; 10.24 3.435; 10.74 3.435; 11.24 3.435; 11.74 3.435; 12.24 3.434; 12.74 3.434; 13.24 3.434; 13.74 3.434; 14.24 3.434; 14.74 3.434
```

The vacuum level, read 1.5 Å from the cell's edge, is 3.434 eV. It changes by 0.000 eV over the next 0.7 Å inward.

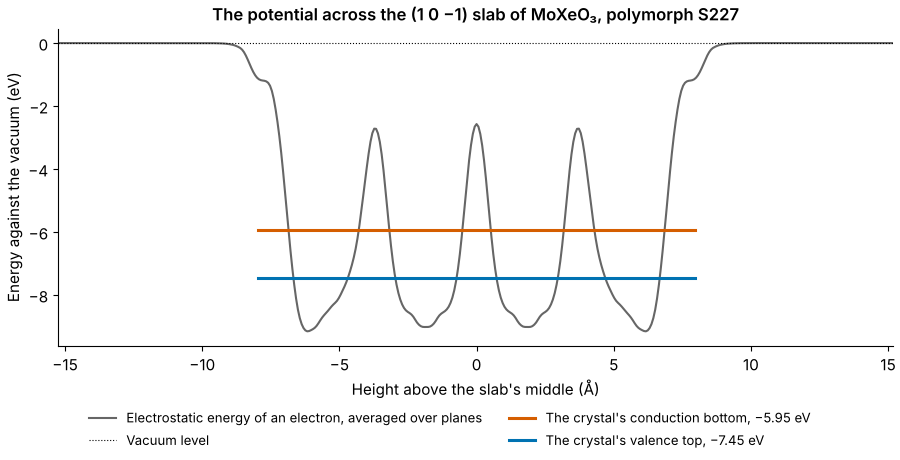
The potential across the (1 0 −1) slab in r²SCAN+rVV10, with the crystal's band edges placed on it.

VASP printed the potential at each atom's core, and the levels at the k-points of the slab's highest filled one and its lowest empty one:

```
 average (electrostatic) potential at core
       1-127.7430       2-127.8739       3-127.3838       4-127.9058       5-127.9224
       6-127.8291       7-127.7599       8-127.9273       9-127.9719      10-128.0896
      11-127.6319      12-127.3246      13-127.7481      14-127.9813      15-127.4361
      16-127.7799      17-127.7851      18-127.6905      19-127.6401      20-127.7696
      21-127.7885      22-127.5948      23-127.7516      24-127.6408      25-127.6409
      26-127.7515      27-127.5947      28-127.7886      29-127.7697      30-127.6402
      31-127.6905      32-127.7850      33-127.7799      34-127.4362      35-127.9814
      36-127.7480      37-127.3247      38-127.6320      39-128.0895      40-127.9720
      41-127.9274      42-127.7600      43-127.8292      44-127.9224      45-127.9058
      46-127.3839      47-127.8739      48-127.7430      49-118.4844      50-118.7234
      51-118.1107      52-118.5632      53-118.5203      54-118.5760      55-118.4748
      56-118.5760      57-118.5760      58-118.4750      59-118.5758      60-118.5204
      61-118.5633      62-118.1108      63-118.7234      64-118.4846      65 -63.0429
      66 -63.1456      67 -63.4750      68 -63.0240      69 -62.9808      70 -63.3882
      71 -63.3813      72 -62.9524      73 -62.9524      74 -63.3812      75 -63.3883
      76 -62.9808      77 -63.0239      78 -63.4749      79 -63.1457      80 -63.0428

 k-point     4 :       0.0000    0.5000    0.0000
  band No.  band energies     occupation 
    318      -4.4757      2.00000
    319      -4.3835      2.00000
    320      -4.3175      2.00000
    321      -2.2441      0.00000
    322      -2.2378      0.00000
    323      -1.7234      0.00000

 k-point     1 :       0.0000    0.0000    0.0000
  band No.  band energies     occupation 
    318      -4.4753      2.00000
    319      -4.3835      2.00000
    320      -4.3179      2.00000
    321      -2.2442      0.00000
    322      -2.2378      0.00000
    323      -1.7234      0.00000
```

The potential at each atom's core, in eV, is compared with that at the same site of the crystal. The atoms marked as inner give the shift between the two zeros, and the others show how far the face's influence reaches.

| Atom | Height (Å) | In the slab | In the crystal | Shift | Inner |
| --- | --- | --- | --- | --- | --- |
| O 1 | −7.98 | −127.743 | −124.133 | −3.610 |  |
| O 2 | −6.92 | −127.874 | −124.109 | −3.765 |  |
| O 4 | −6.62 | −127.906 | −124.182 | −3.724 |  |
| O 3 | −6.55 | −127.384 | −123.974 | −3.410 |  |
| Xe 65 | −6.54 | −63.043 | −59.390 | −3.653 |  |
| Mo 49 | −6.44 | −118.484 | −114.959 | −3.525 |  |
| O 5 | −6.21 | −127.922 | −124.172 | −3.751 |  |
| Xe 66 | −6.03 | −63.146 | −59.759 | −3.387 |  |
| Mo 50 | −6.03 | −118.723 | −114.944 | −3.780 |  |
| O 6 | −5.79 | −127.829 | −124.063 | −3.766 |  |
| Xe 67 | −5.68 | −63.475 | −59.759 | −3.716 |  |
| O 7 | −5.44 | −127.760 | −124.063 | −3.697 |  |
| Xe 68 | −5.11 | −63.024 | −59.390 | −3.634 |  |
| O 8 | −5.06 | −127.927 | −124.172 | −3.756 |  |
| Mo 51 | −4.96 | −118.111 | −114.944 | −3.167 |  |
| O 9 | −4.70 | −127.972 | −124.182 | −3.790 |  |
| Mo 52 | −4.69 | −118.563 | −114.959 | −3.604 |  |
| O 10 | −4.38 | −128.090 | −123.974 | −4.116 |  |
| O 11 | −4.28 | −127.632 | −124.133 | −3.499 |  |
| O 12 | −4.08 | −127.325 | −124.109 | −3.216 |  |
| O 13 | −3.25 | −127.748 | −124.109 | −3.639 |  |
| O 14 | −3.12 | −127.981 | −124.133 | −3.849 | yes |
| O 15 | −2.92 | −127.436 | −123.974 | −3.462 | yes |
| O 16 | −2.88 | −127.780 | −124.182 | −3.598 | yes |
| Mo 53 | −2.67 | −118.520 | −114.959 | −3.561 | yes |
| Xe 69 | −2.48 | −62.981 | −59.390 | −3.590 | yes |
| Mo 54 | −2.47 | −118.576 | −114.944 | −3.632 | yes |
| O 17 | −2.41 | −127.785 | −124.172 | −3.614 | yes |
| Xe 70 | −1.96 | −63.388 | −59.759 | −3.629 | yes |
| O 18 | −1.92 | −127.691 | −124.063 | −3.627 | yes |
| O 19 | −1.77 | −127.640 | −124.063 | −3.577 | yes |
| Xe 71 | −1.74 | −63.381 | −59.759 | −3.622 | yes |
| O 20 | −1.28 | −127.770 | −124.172 | −3.598 | yes |
| Mo 55 | −1.23 | −118.475 | −114.944 | −3.531 | yes |
| Xe 72 | −1.22 | −62.952 | −59.390 | −3.562 | yes |
| Mo 56 | −1.03 | −118.576 | −114.959 | −3.617 | yes |
| O 21 | −0.82 | −127.788 | −124.182 | −3.606 | yes |
| O 22 | −0.78 | −127.595 | −123.974 | −3.621 | yes |
| O 23 | −0.58 | −127.752 | −124.133 | −3.619 | yes |
| O 24 | −0.48 | −127.641 | −124.109 | −3.532 | yes |
| O 25 | 0.48 | −127.641 | −124.109 | −3.532 | yes |
| O 26 | 0.58 | −127.751 | −124.133 | −3.619 | yes |
| O 27 | 0.78 | −127.595 | −123.974 | −3.621 | yes |
| O 28 | 0.82 | −127.789 | −124.182 | −3.607 | yes |
| Mo 57 | 1.03 | −118.576 | −114.959 | −3.617 | yes |
| Xe 73 | 1.22 | −62.952 | −59.390 | −3.562 | yes |
| Mo 58 | 1.23 | −118.475 | −114.944 | −3.531 | yes |
| O 29 | 1.28 | −127.770 | −124.172 | −3.598 | yes |
| Xe 74 | 1.74 | −63.381 | −59.759 | −3.622 | yes |
| O 30 | 1.77 | −127.640 | −124.063 | −3.577 | yes |
| O 31 | 1.92 | −127.691 | −124.063 | −3.627 | yes |
| Xe 75 | 1.96 | −63.388 | −59.759 | −3.629 | yes |
| O 32 | 2.41 | −127.785 | −124.172 | −3.613 | yes |
| Mo 59 | 2.47 | −118.576 | −114.944 | −3.632 | yes |
| Xe 76 | 2.48 | −62.981 | −59.390 | −3.590 | yes |
| Mo 60 | 2.67 | −118.520 | −114.959 | −3.561 | yes |
| O 33 | 2.88 | −127.780 | −124.182 | −3.598 | yes |
| O 34 | 2.92 | −127.436 | −123.974 | −3.463 | yes |
| O 35 | 3.12 | −127.981 | −124.133 | −3.849 | yes |
| O 36 | 3.25 | −127.748 | −124.109 | −3.639 |  |
| O 37 | 4.08 | −127.325 | −124.109 | −3.216 |  |
| O 38 | 4.28 | −127.632 | −124.133 | −3.499 |  |
| O 39 | 4.38 | −128.089 | −123.974 | −4.116 |  |
| Mo 61 | 4.69 | −118.563 | −114.959 | −3.604 |  |
| O 40 | 4.70 | −127.972 | −124.182 | −3.790 |  |
| Mo 62 | 4.96 | −118.111 | −114.944 | −3.167 |  |
| O 41 | 5.06 | −127.927 | −124.172 | −3.756 |  |
| Xe 77 | 5.11 | −63.024 | −59.390 | −3.634 |  |
| O 42 | 5.44 | −127.760 | −124.063 | −3.697 |  |
| Xe 78 | 5.68 | −63.475 | −59.759 | −3.716 |  |
| O 43 | 5.79 | −127.829 | −124.063 | −3.766 |  |
| Mo 63 | 6.03 | −118.723 | −114.944 | −3.780 |  |
| Xe 79 | 6.03 | −63.146 | −59.759 | −3.387 |  |
| O 44 | 6.21 | −127.922 | −124.172 | −3.751 |  |
| Mo 64 | 6.44 | −118.485 | −114.959 | −3.525 |  |
| Xe 80 | 6.54 | −63.043 | −59.390 | −3.652 |  |
| O 46 | 6.55 | −127.384 | −123.974 | −3.410 |  |
| O 45 | 6.62 | −127.906 | −124.182 | −3.724 |  |
| O 47 | 6.92 | −127.874 | −124.109 | −3.765 |  |
| O 48 | 7.98 | −127.743 | −124.133 | −3.610 |  |

The 38 inner atoms' mean shift is −3.603 eV, with a scatter of 0.072.

So the crystal's valence top lies at −0.410 + (−3.603) = −4.013 eV on the slab's zero. The ionisation energy is 3.434 − (−4.013) = 7.447 eV. The electron affinity is that less the gap, 7.447 − 1.499 = 5.948 eV.

At each point of the relaxation the driver returned the mean vacuum level and the held cores' mean potential, in eV.

| Point | Vacuum | Cores | Difference |
| --- | --- | --- | --- |
| 1 | 3.433 | −112.199 | 115.632 |
| 2 | 3.434 | −112.195 | 115.629 |

For both energies the error in eV is 0.072 for the inner cores' scatter, 0.003 for the last step of the relaxation and 0.000 for the mesh, which combine as √(0.072² + 0.003² + 0.000²) = 0.072, with the mesh's taken from (100). The slab's highest filled level lies 0.30 eV below the crystal's valence top. Within the atoms' spheres it is 99% Xe p, with 5% on the 28% of the atoms that lie within 2.5 Å of the outermost. The slab's lowest empty level lies 0.27 eV above the crystal's conduction bottom. Within the atoms' spheres it is 72% Mo d, 24% O p and 2% O d, with 13% on the 28% of the atoms that lie within 2.5 Å of the outermost.

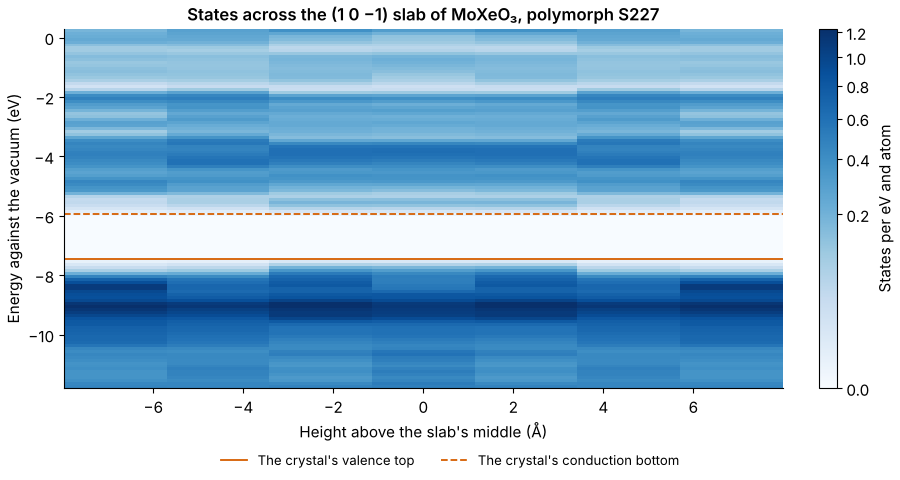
The density of states in slices across the (1 0 −1) slab in r²SCAN+rVV10, counting only what lies within the atoms' spheres, with each atom shared between its two nearest slices. It comes from a 4×2×1 mesh with each level broadened by a Gaussian of 0.1 eV, so edges are blurred and a wide band can show false dips. The colour scale is stretched at its low end, so that faint states show.

These are the states per eV and atom near the edges, by slices of height in Å, for the upper half of the slab. Energies are in eV from the crystal's valence top.

| Energy | −1.1 to 1.1 | 1.1 to 3.4 | 3.4 to 5.7 | 5.7 to 8.0 |
| --- | --- | --- | --- | --- |
| −2.30 | 0.600 | 0.592 | 0.680 | 0.730 |
| −2.10 | 0.769 | 0.795 | 0.744 | 0.798 |
| −1.90 | 1.051 | 1.109 | 0.925 | 0.977 |
| −1.70 | 1.098 | 1.153 | 1.054 | 1.156 |
| −1.50 | 1.108 | 1.224 | 1.100 | 1.152 |
| −1.30 | 0.834 | 0.851 | 0.773 | 0.885 |
| −1.10 | 0.661 | 0.715 | 0.648 | 0.955 |
| −0.90 | 0.540 | 0.796 | 0.685 | 1.096 |
| −0.70 | 0.498 | 0.707 | 0.564 | 0.708 |
| −0.50 | 0.434 | 0.526 | 0.227 | 0.213 |
| −0.30 | 0.180 | 0.200 | 0.054 | 0.036 |
| −0.10 | 0.011 | 0.012 | 0.003 | 0.002 |
| 0.10 | 0.000 | 0.000 | 0.000 | 0.000 |
| 0.30 | 0.000 | 0.000 | 0.000 | 0.000 |
| 0.50 | 0.000 | 0.000 | 0.000 | 0.000 |
| 0.70 | 0.000 | 0.000 | 0.000 | 0.000 |
| 0.90 | 0.000 | 0.000 | 0.000 | 0.000 |
| 1.10 | 0.000 | 0.000 | 0.000 | 0.000 |
| 1.30 | 0.000 | 0.000 | 0.000 | 0.000 |
| 1.50 | 0.001 | 0.001 | 0.001 | 0.000 |
| 1.70 | 0.059 | 0.062 | 0.024 | 0.016 |
| 1.90 | 0.180 | 0.182 | 0.083 | 0.045 |
| 2.10 | 0.075 | 0.077 | 0.077 | 0.065 |
| 2.30 | 0.152 | 0.173 | 0.277 | 0.342 |
| 2.50 | 0.262 | 0.257 | 0.315 | 0.423 |
| 2.70 | 0.368 | 0.364 | 0.364 | 0.366 |
| 2.90 | 0.340 | 0.345 | 0.310 | 0.275 |
| 3.10 | 0.407 | 0.399 | 0.498 | 0.366 |
| 3.30 | 0.521 | 0.545 | 0.595 | 0.433 |
| 3.50 | 0.601 | 0.609 | 0.527 | 0.493 |
| 3.70 | 0.623 | 0.610 | 0.468 | 0.456 |
| 3.90 | 0.445 | 0.434 | 0.553 | 0.460 |

### The (010) face

The slab has 80 atoms in 2 repeats of the crystal, and as cut is 13.4 Å thick. No thicker one was run in DFT.

This is VASP's electrostatic energy of an electron, averaged over planes, on the slab's own zero. Each pair is a height above the slab's middle in Å and the energy in eV.

```
−13.47 3.541; −12.97 3.541; −12.47 3.541; −11.97 3.541; −11.47 3.541; −10.97 3.541; −10.47 3.541; −9.97 3.541; −9.47 3.541; −8.97 3.540; −8.47 3.537; −7.97 3.515; −7.47 3.383; −6.97 2.552; −6.47 −1.544; −5.97 −5.347; −5.47 −8.782; −4.97 −8.303; −4.47 −1.851; −3.97 1.135; −3.47 −0.112; −2.97 0.790; −2.47 −2.345; −1.97 −10.576; −1.47 −10.968; −0.97 −2.728; −0.47 0.562; 0.03 −0.142; 0.53 0.514; 1.03 −3.593; 1.53 −11.701; 2.03 −9.645; 2.53 −1.600; 3.03 0.731; 3.53 −0.030; 4.03 1.099; 4.53 −2.637; 5.03 −8.798; 5.53 −8.463; 6.03 −4.989; 6.53 −0.951; 7.03 2.752; 7.53 3.414; 8.03 3.520; 8.53 3.538; 9.03 3.541; 9.53 3.541; 10.03 3.541; 10.53 3.541; 11.03 3.541; 11.53 3.541; 12.03 3.541; 12.53 3.541; 13.03 3.541; 13.53 3.541
```

The vacuum level, read 1.5 Å from the cell's edge, is 3.541 eV. It changes by 0.000 eV over the next 0.7 Å inward.

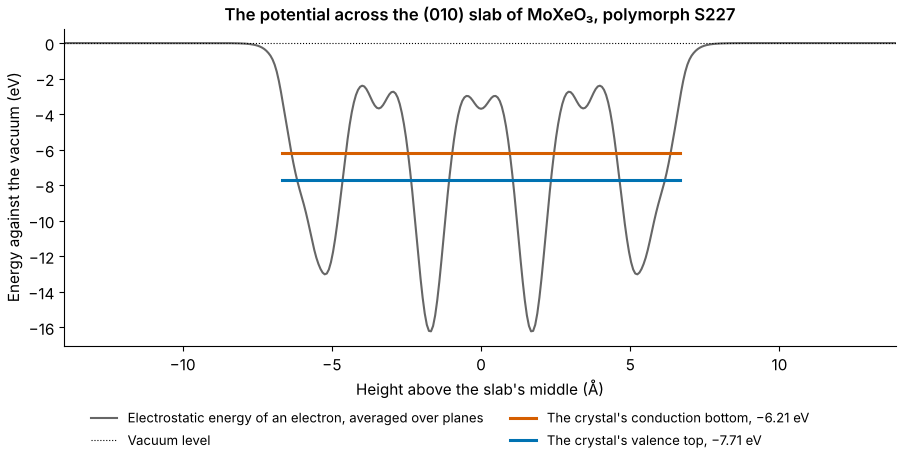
The potential across the (010) slab in r²SCAN+rVV10, with the crystal's band edges placed on it.

VASP printed the potential at each atom's core, and the levels at the k-points of the slab's highest filled one and its lowest empty one:

```
 average (electrostatic) potential at core
       1-127.6037       2-127.5679       3-127.4874       4-127.7032       5-127.8893
       6-127.7577       7-127.7872       8-127.9137       9-127.6996      10-127.5518
      11-127.6577      12-127.6546      13-128.1318      14-128.0918      15-127.9792
      16-127.5904      17-127.9969      18-127.7236      19-127.7256      20-127.9783
      21-127.6143      22-128.0339      23-127.9586      24-127.9528      25-127.9528
      26-127.9586      27-128.0339      28-127.6143      29-127.9783      30-127.7256
      31-127.7236      32-127.9969      33-127.5904      34-127.9792      35-128.0918
      36-128.1318      37-127.6545      38-127.6577      39-127.5518      40-127.6996
      41-127.9137      42-127.7872      43-127.7577      44-127.8893      45-127.7032
      46-127.4874      47-127.5678      48-127.6036      49-118.3301      50-118.5266
      51-118.5457      52-118.3460      53-118.8313      54-118.5623      55-118.5738
      56-118.8637      57-118.8637      58-118.5738      59-118.5623      60-118.8313
      61-118.3460      62-118.5457      63-118.5266      64-118.3301      65 -63.0242
      66 -63.0949      67 -63.1603      68 -63.0177      69 -63.5674      70 -63.0647
      71 -63.0540      72 -63.5572      73 -63.5572      74 -63.0540      75 -63.0647
      76 -63.5674      77 -63.0177      78 -63.1603      79 -63.0949      80 -63.0242

 k-point     1 :       0.0000    0.0000    0.0000
  band No.  band energies     occupation 
    318      -4.1950      2.00000
    319      -4.1900      2.00000
    320      -4.1515      2.00000
    321      -2.6093      0.00000
    322      -2.4074      0.00000
    323      -2.3391      0.00000

 k-point     3 :       0.0000    0.5000    0.0000
  band No.  band energies     occupation 
    318      -4.1951      2.00000
    319      -4.1900      2.00000
    320      -4.1516      2.00000
    321      -2.6094      0.00000
    322      -2.4074      0.00000
    323      -2.3393      0.00000
```

The potential at each atom's core, in eV, is compared with that at the same site of the crystal. The atoms marked as inner give the shift between the two zeros, and the others show how far the face's influence reaches.

| Atom | Height (Å) | In the slab | In the crystal | Shift | Inner |
| --- | --- | --- | --- | --- | --- |
| O 2 | −6.43 | −127.568 | −124.172 | −3.396 |  |
| O 1 | −6.40 | −127.604 | −124.182 | −3.422 |  |
| O 6 | −6.29 | −127.758 | −124.109 | −3.649 |  |
| O 7 | −6.24 | −127.787 | −124.109 | −3.679 |  |
| O 8 | −5.89 | −127.914 | −124.063 | −3.851 |  |
| O 5 | −5.87 | −127.889 | −124.063 | −3.826 |  |
| Xe 66 | −5.80 | −63.095 | −59.390 | −3.705 |  |
| Xe 65 | −5.63 | −63.024 | −59.759 | −3.265 |  |
| O 3 | −5.40 | −127.487 | −124.133 | −3.355 |  |
| Xe 67 | −5.31 | −63.160 | −59.390 | −3.770 |  |
| Mo 49 | −5.29 | −118.330 | −114.959 | −3.371 |  |
| Xe 68 | −5.29 | −63.018 | −59.759 | −3.259 |  |
| Mo 52 | −5.21 | −118.346 | −114.959 | −3.387 |  |
| Mo 50 | −5.20 | −118.527 | −114.944 | −3.583 |  |
| O 4 | −5.17 | −127.703 | −123.974 | −3.730 |  |
| Mo 51 | −5.13 | −118.546 | −114.944 | −3.602 |  |
| O 10 | −4.86 | −127.552 | −124.133 | −3.419 |  |
| O 9 | −4.83 | −127.700 | −123.974 | −3.726 |  |
| O 11 | −3.56 | −127.658 | −124.172 | −3.486 |  |
| O 12 | −3.55 | −127.655 | −124.182 | −3.473 |  |
| O 13 | −3.33 | −128.132 | −124.182 | −3.950 |  |
| O 14 | −3.32 | −128.092 | −124.172 | −3.920 |  |
| O 15 | −2.02 | −127.979 | −124.133 | −3.847 | yes |
| O 16 | −1.94 | −127.590 | −123.974 | −3.617 | yes |
| Xe 69 | −1.82 | −63.567 | −59.759 | −3.809 | yes |
| Xe 70 | −1.77 | −63.065 | −59.390 | −3.674 | yes |
| Mo 53 | −1.75 | −118.831 | −114.959 | −3.872 | yes |
| Mo 54 | −1.74 | −118.562 | −114.944 | −3.619 | yes |
| O 17 | −1.71 | −127.997 | −124.063 | −3.934 | yes |
| O 18 | −1.71 | −127.724 | −124.109 | −3.615 | yes |
| O 19 | −1.70 | −127.726 | −124.109 | −3.617 | yes |
| O 20 | −1.70 | −127.978 | −124.063 | −3.915 | yes |
| Mo 55 | −1.67 | −118.574 | −114.944 | −3.630 | yes |
| Mo 56 | −1.66 | −118.864 | −114.959 | −3.905 | yes |
| Xe 71 | −1.64 | −63.054 | −59.390 | −3.664 | yes |
| Xe 72 | −1.59 | −63.557 | −59.759 | −3.798 | yes |
| O 21 | −1.48 | −127.614 | −123.974 | −3.641 | yes |
| O 22 | −1.39 | −128.034 | −124.133 | −3.901 | yes |
| O 23 | −0.16 | −127.959 | −124.172 | −3.787 | yes |
| O 24 | −0.15 | −127.953 | −124.182 | −3.771 | yes |
| O 25 | 0.15 | −127.953 | −124.182 | −3.771 | yes |
| O 26 | 0.16 | −127.959 | −124.172 | −3.787 | yes |
| O 27 | 1.39 | −128.034 | −124.133 | −3.901 | yes |
| O 28 | 1.48 | −127.614 | −123.974 | −3.641 | yes |
| Xe 73 | 1.59 | −63.557 | −59.759 | −3.798 | yes |
| Xe 74 | 1.64 | −63.054 | −59.390 | −3.664 | yes |
| Mo 57 | 1.66 | −118.864 | −114.959 | −3.905 | yes |
| Mo 58 | 1.67 | −118.574 | −114.944 | −3.630 | yes |
| O 29 | 1.70 | −127.978 | −124.063 | −3.915 | yes |
| O 30 | 1.70 | −127.726 | −124.109 | −3.617 | yes |
| O 31 | 1.71 | −127.724 | −124.109 | −3.615 | yes |
| O 32 | 1.71 | −127.997 | −124.063 | −3.934 | yes |
| Mo 59 | 1.74 | −118.562 | −114.944 | −3.619 | yes |
| Mo 60 | 1.75 | −118.831 | −114.959 | −3.872 | yes |
| Xe 75 | 1.77 | −63.065 | −59.390 | −3.674 | yes |
| Xe 76 | 1.82 | −63.567 | −59.759 | −3.809 | yes |
| O 33 | 1.94 | −127.590 | −123.974 | −3.617 | yes |
| O 34 | 2.02 | −127.979 | −124.133 | −3.847 | yes |
| O 35 | 3.32 | −128.092 | −124.172 | −3.920 |  |
| O 36 | 3.33 | −128.132 | −124.182 | −3.950 |  |
| O 37 | 3.55 | −127.654 | −124.182 | −3.472 |  |
| O 38 | 3.56 | −127.658 | −124.172 | −3.486 |  |
| O 40 | 4.83 | −127.700 | −123.974 | −3.726 |  |
| O 39 | 4.86 | −127.552 | −124.133 | −3.419 |  |
| Mo 62 | 5.13 | −118.546 | −114.944 | −3.602 |  |
| O 45 | 5.17 | −127.703 | −123.974 | −3.730 |  |
| Mo 63 | 5.20 | −118.527 | −114.944 | −3.583 |  |
| Mo 61 | 5.21 | −118.346 | −114.959 | −3.387 |  |
| Xe 77 | 5.29 | −63.018 | −59.759 | −3.259 |  |
| Mo 64 | 5.29 | −118.330 | −114.959 | −3.371 |  |
| Xe 78 | 5.31 | −63.160 | −59.390 | −3.770 |  |
| O 46 | 5.40 | −127.487 | −124.133 | −3.355 |  |
| Xe 80 | 5.63 | −63.024 | −59.759 | −3.265 |  |
| Xe 79 | 5.80 | −63.095 | −59.390 | −3.705 |  |
| O 44 | 5.87 | −127.889 | −124.063 | −3.826 |  |
| O 41 | 5.88 | −127.914 | −124.063 | −3.851 |  |
| O 42 | 6.24 | −127.787 | −124.109 | −3.679 |  |
| O 43 | 6.29 | −127.758 | −124.109 | −3.649 |  |
| O 48 | 6.40 | −127.604 | −124.182 | −3.422 |  |
| O 47 | 6.43 | −127.568 | −124.172 | −3.396 |  |

The 36 inner atoms' mean shift is −3.756 eV, with a scatter of 0.118.

So the crystal's valence top lies at −0.410 + (−3.756) = −4.166 eV on the slab's zero. The ionisation energy is 3.541 − (−4.166) = 7.707 eV. The electron affinity is that less the gap, 7.707 − 1.499 = 6.208 eV.

At each point of the relaxation the driver returned the mean vacuum level and the held cores' mean potential, in eV.

| Point | Vacuum | Cores | Difference |
| --- | --- | --- | --- |
| 1 | 3.550 | −111.513 | 115.063 |
| 2 | 3.541 | −111.479 | 115.020 |

For both energies the error in eV is 0.118 for the inner cores' scatter, 0.043 for the last step of the relaxation and 0.000 for the mesh, which combine as √(0.118² + 0.043² + 0.000²) = 0.126, with the mesh's taken from (100). The slab's highest filled level lies 0.01 eV above the crystal's valence top. Within the atoms' spheres it is 100% Xe p, with 1% on the 45% of the atoms that lie within 2.5 Å of the outermost. The slab's lowest empty level lies 0.06 eV above the crystal's conduction bottom. Within the atoms' spheres it is 75% Mo d, 21% O p and 2% O d, with 44% on the 45% of the atoms that lie within 2.5 Å of the outermost.

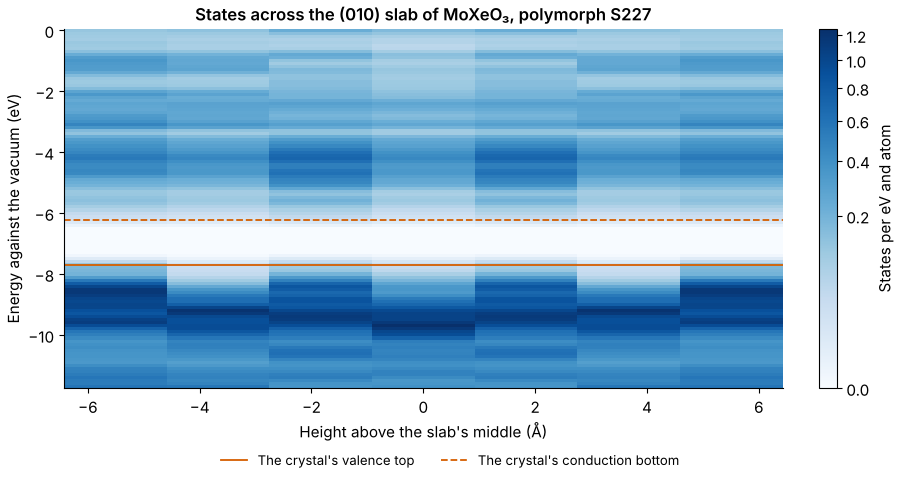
The density of states in slices across the (010) slab in r²SCAN+rVV10, counting only what lies within the atoms' spheres, with each atom shared between its two nearest slices. It comes from a 3×2×1 mesh with each level broadened by a Gaussian of 0.1 eV, so edges are blurred and a wide band can show false dips. The colour scale is stretched at its low end, so that faint states show.

These are the states per eV and atom near the edges, by slices of height in Å, for the upper half of the slab. Energies are in eV from the crystal's valence top.

| Energy | −0.9 to 0.9 | 0.9 to 2.8 | 2.8 to 4.6 | 4.6 to 6.4 |
| --- | --- | --- | --- | --- |
| −2.39 | 0.739 | 0.514 | 0.567 | 0.436 |
| −2.19 | 0.999 | 0.620 | 0.835 | 0.573 |
| −1.99 | 1.258 | 0.922 | 0.950 | 0.944 |
| −1.79 | 1.043 | 1.110 | 0.917 | 1.069 |
| −1.59 | 1.039 | 1.097 | 1.140 | 0.849 |
| −1.39 | 0.818 | 0.846 | 1.021 | 1.016 |
| −1.19 | 0.619 | 0.879 | 0.633 | 0.993 |
| −0.99 | 0.407 | 0.727 | 0.555 | 1.103 |
| −0.79 | 0.355 | 0.787 | 0.360 | 1.161 |
| −0.59 | 0.271 | 0.713 | 0.154 | 0.787 |
| −0.39 | 0.137 | 0.341 | 0.066 | 0.320 |
| −0.19 | 0.049 | 0.118 | 0.035 | 0.184 |
| 0.01 | 0.033 | 0.086 | 0.022 | 0.122 |
| 0.21 | 0.003 | 0.009 | 0.001 | 0.006 |
| 0.41 | 0.000 | 0.000 | 0.000 | 0.000 |
| 0.61 | 0.000 | 0.000 | 0.000 | 0.000 |
| 0.81 | 0.000 | 0.000 | 0.000 | 0.000 |
| 1.01 | 0.000 | 0.000 | 0.000 | 0.000 |
| 1.21 | 0.000 | 0.000 | 0.000 | 0.000 |
| 1.41 | 0.006 | 0.012 | 0.006 | 0.009 |
| 1.61 | 0.023 | 0.046 | 0.022 | 0.030 |
| 1.81 | 0.047 | 0.086 | 0.051 | 0.067 |
| 2.01 | 0.096 | 0.176 | 0.098 | 0.129 |
| 2.21 | 0.101 | 0.175 | 0.107 | 0.135 |
| 2.41 | 0.093 | 0.155 | 0.097 | 0.117 |
| 2.61 | 0.216 | 0.387 | 0.183 | 0.198 |
| 2.81 | 0.258 | 0.474 | 0.227 | 0.247 |
| 3.01 | 0.344 | 0.608 | 0.350 | 0.441 |
| 3.21 | 0.330 | 0.513 | 0.339 | 0.432 |
| 3.41 | 0.396 | 0.623 | 0.403 | 0.485 |
| 3.61 | 0.425 | 0.680 | 0.436 | 0.529 |
| 3.81 | 0.341 | 0.545 | 0.329 | 0.422 |

### The hybrid's correction

A semilocal functional usually puts a crystal's filled levels too high and its gap too narrow. The effect of the hybrid HSE06 is found on a thin slab of 40 atoms cut on (100) and relaxed in PET-MAD, and on the crystal. Each is run in both functionals at one geometry, cutoff (500 eV) and mesh, so that those errors cancel. The slab gives the move of the valence top against the vacuum, and the crystal the change of the gap.

The thin slab in r²SCAN+rVV10, with its cycles, its levels at the two edges and its planar average:

```
       N       E                     dE             d eps       ncg     rms          rms(c)
DAV:   1    -0.604720271810E+03   -0.60472E+03   -0.72696E+00  2205   0.147E+01    0.631E+00
DAV:   2    -0.603897541817E+03    0.82273E+00   -0.94818E-01  2355   0.788E+00    0.235E+00
DAV:   3    -0.603855232918E+03    0.42309E-01   -0.28867E-01  2640   0.214E+00    0.173E+00
DAV:   4    -0.603845480941E+03    0.97520E-02   -0.51364E-02  2520   0.106E+00    0.974E-01
DAV:   5    -0.603837720500E+03    0.77604E-02   -0.39719E-02  2700   0.988E-01    0.383E-01
DAV:   6    -0.603838219813E+03   -0.49931E-03   -0.69811E-03  2595   0.551E-01    0.260E-01
DAV:   7    -0.603837915926E+03    0.30389E-03   -0.11449E-03  2775   0.206E-01    0.130E-01
DAV:   8    -0.603837900382E+03    0.15543E-04   -0.70623E-04  2580   0.159E-01    0.759E-02
DAV:   9    -0.603837899315E+03    0.10672E-05   -0.82926E-05  2370   0.489E-02
   1 F= -.60383790E+03 E0= -.60383790E+03  d E =-.463557E-67

 k-point     2 :       0.5000    0.0000    0.0000
  band No.  band energies     occupation 
    158      -4.2543      2.00000
    159      -3.9725      2.00000
    160      -3.9725      2.00000
    161      -1.6244      0.00000
    162      -1.6244      0.00000
    163      -0.9893      0.00000

 k-point     1 :       0.0000    0.0000    0.0000
  band No.  band energies     occupation 
    158      -4.2491      2.00000
    159      -3.9763      2.00000
    160      -3.9761      2.00000
    161      -2.0806      0.00000
    162      -2.0765      0.00000
    163      -1.0191      0.00000

−14.20 3.986; −13.70 3.985; −13.20 3.984; −12.70 3.983; −12.20 3.981; −11.70 3.978; −11.20 3.975; −10.70 3.969; −10.20 3.959; −9.70 3.922; −9.20 3.757; −8.70 2.959; −8.20 0.605; −7.70 −1.129; −7.20 −0.470; −6.70 1.643; −6.20 1.685; −5.70 −0.403; −5.20 −1.183; −4.70 −0.684; −4.20 −0.997; −3.70 1.460; −3.20 −1.672; −2.70 −9.518; −2.20 −15.548; −1.70 −9.801; −1.20 −7.827; −0.70 −2.547; −0.20 −1.995; 0.30 −2.182; 0.80 −2.989; 1.30 −9.018; 1.80 −10.067; 2.30 −16.062; 2.80 −7.218; 3.30 −0.600; 3.80 1.278; 4.30 −1.280; 4.80 −0.631; 5.30 −1.204; 5.80 −0.004; 6.30 1.982; 6.80 1.233; 7.30 −0.797; 7.80 −0.942; 8.30 1.139; 8.80 3.235; 9.30 3.814; 9.80 3.935; 10.30 3.962; 10.80 3.971; 11.30 3.975; 11.80 3.979; 12.30 3.981; 12.80 3.983; 13.30 3.985; 13.80 3.986; 14.30 3.986
```

The crystal in r²SCAN+rVV10:

```
       N       E                     dE             d eps       ncg     rms          rms(c)
DAV:   1    -0.604800525846E+03   -0.60480E+03   -0.65928E+00  1905   0.132E+01    0.460E+00
DAV:   2    -0.604465282056E+03    0.33524E+00   -0.11287E+00  2550   0.910E+00    0.329E+00
DAV:   3    -0.604359605678E+03    0.10568E+00   -0.15423E-01  2625   0.299E+00    0.108E+00
DAV:   4    -0.604357347047E+03    0.22586E-02   -0.61124E-02  2535   0.111E+00    0.533E-01
DAV:   5    -0.604356267403E+03    0.10796E-02   -0.63877E-03  2700   0.567E-01    0.225E-01
DAV:   6    -0.604356280577E+03   -0.13174E-04   -0.11112E-03  2580   0.157E-01    0.120E-01
DAV:   7    -0.604356365276E+03   -0.84699E-04   -0.56060E-04  2595   0.122E-01    0.317E-02
DAV:   8    -0.604356386136E+03   -0.20860E-04   -0.46322E-05  1995   0.485E-02    0.213E-02
DAV:   9    -0.604356394355E+03   -0.82195E-05   -0.11483E-05  1200   0.166E-02
   1 F= -.60435639E+03 E0= -.60435639E+03  d E =-.921464E-54

 k-point     1 :       0.0000    0.0000    0.0000
  band No.  band energies     occupation 
    158      -0.7818      2.00000
    159      -0.6664      2.00000
    160      -0.4089      2.00000
    161       1.0818      0.00000
    162       1.0868      0.00000
    163       2.1411      0.00000
```

The thin slab in HSE06, with its cycles, its levels at the two edges and its planar average:

```
       N       E                     dE             d eps       ncg     rms          rms(c)
DAV:   1    -0.336071438564E+03   -0.33607E+03   -0.10726E+01  2170   0.175E+01    0.863E+00
DAV:   2    -0.335621334869E+03    0.45010E+00   -0.11410E+00  2360   0.748E+00    0.606E+00
DAV:   3    -0.335482249585E+03    0.13909E+00   -0.76868E-01  2510   0.422E+00    0.406E+00
DAV:   4    -0.335474632418E+03    0.76172E-02   -0.12924E-01  2460   0.207E+00    0.271E+00
DAV:   5    -0.335471439399E+03    0.31930E-02   -0.24611E-01  2400   0.219E+00    0.793E-01
DAV:   6    -0.335462902017E+03    0.85374E-02   -0.22661E-02  2310   0.948E-01    0.379E-01
DAV:   7    -0.335465696179E+03   -0.27942E-02   -0.20380E-02  2400   0.555E-01    0.373E-01
DAV:   8    -0.335462735534E+03    0.29606E-02   -0.70816E-03  2440   0.540E-01    0.181E-01
DAV:   9    -0.335464105555E+03   -0.13700E-02   -0.39573E-03  2480   0.238E-01    0.218E-01
DAV:  10    -0.335462991015E+03    0.11145E-02   -0.20562E-03  2440   0.288E-01    0.514E-02
DAV:  11    -0.335463245972E+03   -0.25496E-03   -0.74195E-04  2350   0.887E-02    0.513E-02
DAV:  12    -0.335463270725E+03   -0.24752E-04   -0.51499E-05  2190   0.338E-02    0.490E-02
DAV:  13    -0.335463243673E+03    0.27051E-04   -0.12261E-04  2260   0.714E-02    0.136E-02
DAV:  14    -0.335463286819E+03   -0.43146E-04   -0.45404E-05  2100   0.264E-02    0.215E-02
DAV:  15    -0.335463301730E+03   -0.14911E-04   -0.59611E-06  1120   0.155E-02    0.263E-02
DAV:  16    -0.335463296466E+03    0.52638E-05   -0.91056E-06  1470   0.291E-02    0.130E-02
DAV:  17    -0.335463323930E+03   -0.27464E-04   -0.38381E-05  1870   0.265E-02    0.149E-02
DAV:  18    -0.335463332123E+03   -0.81930E-05   -0.35614E-06   950   0.116E-02    0.136E-02
DAV:  19    -0.335463342098E+03   -0.99747E-05   -0.22672E-06   980   0.895E-03    0.101E-02
DAV:  20    -0.335463362569E+03   -0.20471E-04   -0.79194E-06  1150   0.136E-02    0.485E-03
DAV:  21    -0.335463374964E+03   -0.12395E-04   -0.52125E-06  1110   0.100E-02    0.560E-03
DAV:  22    -0.335463378026E+03   -0.30621E-05   -0.26001E-06   950   0.932E-03
   1 F= -.33546338E+03 E0= -.33546338E+03  d E =-.738923E-13

 k-point     2 :       0.5000    0.0000    0.0000
  band No.  band energies     occupation 
    158      -4.7118      2.00000
    159      -4.4424      2.00000
    160      -4.4423      2.00000
    161      -1.3978      0.00000
    162      -1.3977      0.00000
    163      -0.7130      0.00000

 k-point     1 :       0.0000    0.0000    0.0000
  band No.  band energies     occupation 
    158      -4.7066      2.00000
    159      -4.4460      2.00000
    160      -4.4459      2.00000
    161      -1.8622      0.00000
    162      -1.8582      0.00000
    163      -0.7702      0.00000

−14.20 3.998; −13.70 3.998; −13.20 3.998; −12.70 3.998; −12.20 3.997; −11.70 3.997; −11.20 3.996; −10.70 3.994; −10.20 3.988; −9.70 3.955; −9.20 3.795; −8.70 3.006; −8.20 0.663; −7.70 −1.076; −7.20 −0.418; −6.70 1.687; −6.20 1.722; −5.70 −0.372; −5.20 −1.165; −4.70 −0.677; −4.20 −1.020; −3.70 1.429; −3.20 −1.728; −2.70 −9.587; −2.20 −15.624; −1.70 −9.881; −1.20 −7.925; −0.70 −2.637; −0.20 −2.064; 0.30 −2.252; 0.80 −3.085; 1.30 −9.112; 1.80 −10.144; 2.30 −16.138; 2.80 −7.287; 3.30 −0.650; 3.80 1.248; 4.30 −1.298; 4.80 −0.620; 5.30 −1.184; 5.80 0.030; 6.30 2.019; 6.80 1.279; 7.30 −0.746; 7.80 −0.888; 8.30 1.196; 8.80 3.280; 9.30 3.851; 9.80 3.967; 10.30 3.990; 10.80 3.995; 11.30 3.996; 11.80 3.997; 12.30 3.997; 12.80 3.998; 13.30 3.998; 13.80 3.998; 14.30 3.998
```

The crystal in HSE06:

```
       N       E                     dE             d eps       ncg     rms          rms(c)
DAV:   1    -0.335700880840E+03   -0.33570E+03   -0.10344E+01  2080   0.175E+01    0.858E+00
DAV:   2    -0.335243108607E+03    0.45777E+00   -0.11574E+00  2400   0.752E+00    0.605E+00
DAV:   3    -0.335116714147E+03    0.12639E+00   -0.74758E-01  2480   0.439E+00    0.401E+00
DAV:   4    -0.335101901394E+03    0.14813E-01   -0.12687E-01  2480   0.218E+00    0.282E+00
DAV:   5    -0.335102407334E+03   -0.50594E-03   -0.29632E-01  2380   0.242E+00    0.946E-01
DAV:   6    -0.335089878140E+03    0.12529E-01   -0.24541E-02  2380   0.103E+00    0.409E-01
DAV:   7    -0.335096101867E+03   -0.62237E-02   -0.46594E-02  2380   0.894E-01    0.577E-01
DAV:   8    -0.335089215855E+03    0.68860E-02   -0.17070E-02  2360   0.808E-01    0.214E-01
DAV:   9    -0.335093303334E+03   -0.40875E-02   -0.11246E-02  2480   0.435E-01    0.401E-01
DAV:  10    -0.335089771998E+03    0.35313E-02   -0.56285E-03  2380   0.439E-01    0.108E-01
DAV:  11    -0.335090295164E+03   -0.52317E-03   -0.19804E-03  2400   0.152E-01    0.438E-02
DAV:  12    -0.335090477731E+03   -0.18257E-03   -0.27156E-04  2520   0.670E-02    0.790E-02
DAV:  13    -0.335090334140E+03    0.14359E-03   -0.21239E-04  2560   0.105E-01    0.141E-02
DAV:  14    -0.335090380837E+03   -0.46697E-04   -0.13752E-04  2240   0.434E-02    0.322E-02
DAV:  15    -0.335090394653E+03   -0.13817E-04   -0.38896E-05  2280   0.320E-02    0.461E-02
DAV:  16    -0.335090362196E+03    0.32457E-04   -0.13790E-05  1900   0.277E-02    0.316E-02
DAV:  17    -0.335090354958E+03    0.72383E-05   -0.48568E-05  2160   0.341E-02    0.112E-02
DAV:  18    -0.335090361818E+03   -0.68601E-05   -0.21438E-05  1900   0.195E-02    0.144E-02
DAV:  19    -0.335090361091E+03    0.72723E-06   -0.13601E-06  1180   0.809E-03
   1 F= -.33509036E+03 E0= -.33509036E+03  d E =-.477744E-36

 k-point     1 :       0.0000    0.0000    0.0000
  band No.  band energies     occupation 
    158      -1.2183      2.00000
    159      -1.1059      2.00000
    160      -0.8434      2.00000
    161       1.3304      0.00000
    162       1.3350      0.00000
    163       2.4211      0.00000
```

| eV | r²SCAN+rVV10 | HSE06 |
| --- | --- | --- |
| Slab (2×2×1): vacuum level | 3.984 | 3.998 |
| Slab: highest filled level | −3.973 | −4.442 |
| Slab: their difference | 7.957 | 8.440 |
| Crystal (3×2×1): highest filled level | −0.409 | −0.843 |
| Crystal: lowest empty level | 1.082 | 1.330 |
| Crystal: gap on that mesh | 1.491 | 2.173 |

HSE06 changes the ionisation energy by 8.440 − 7.957 = +0.483 eV, and the gap by +0.682 eV, to 2.18. The electron affinity therefore changes by −0.199 eV. These changes are applied to every face, which assumes that the thin slab's levels respond as the crystal's do. As a test, the thin slab's own gap goes from 1.892 to 2.580 eV, a change that differs from the crystal's by 0.006 eV. That is taken as the error of the shift, though it tests the gap and not the valence top alone.

### The alignment

| Face | Ionisation energy, r²SCAN+rVV10 (eV) | Electron affinity (eV) | Ionisation energy, shifted by HSE06 (eV) | Electron affinity (eV) |
| --- | --- | --- | --- | --- |
| (100) | 7.52 | 6.03 | 8.01 | 5.83 |
| (1 0 −1) | 7.45 | 5.95 | 7.93 | 5.75 |
| (010) | 7.71 | 6.21 | 8.19 | 6.01 |

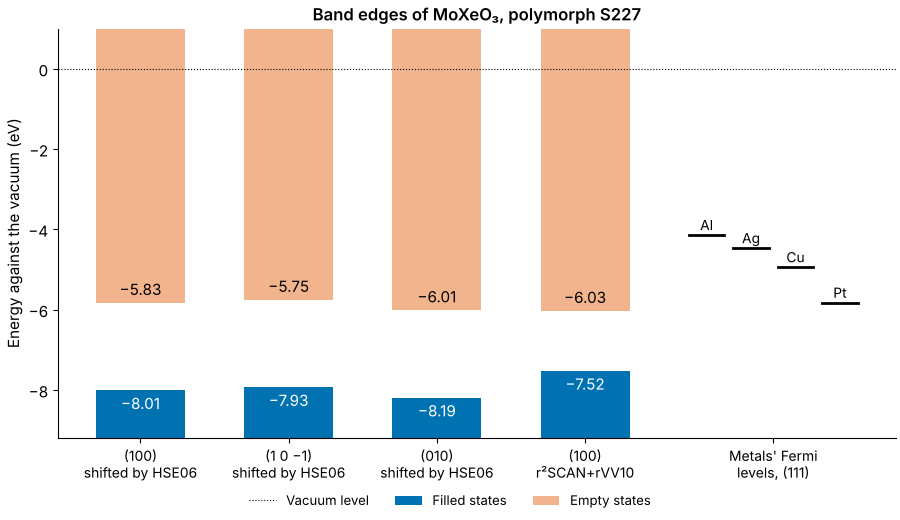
The band edges against the vacuum, face by face, beside the Fermi levels of metals as calculated in r²SCAN+rVV10.

In r²SCAN+rVV10 the (100) slab has no state as much as 0.15 eV inside the crystal's gap, on its k-mesh.

By the Schottky–Mott rule a metal of work function Φ has a barrier of Φ less the affinity for electrons, and of the ionisation energy less Φ for holes. A negative barrier means that carriers spill in. Real interfaces have states of their own, which draw the barriers toward a common value. The metals' work functions come from (111) slabs, calculated in r²SCAN+rVV10 by the same method. For each, the Fermi level and the planar average were:

```
Al, 9 layers, 20×20×1 mesh

 E-fermi :   4.0038     XC(G=0):  -7.6679     alpha+bet : -9.9940

−14.64 8.146; −13.14 8.146; −11.64 8.032; −10.14 3.371; −8.64 −3.695; −7.14 −11.490; −5.64 3.044; −4.14 −6.661; −2.64 −9.401; −1.14 3.188; 0.36 −9.142; 1.86 −6.858; 3.36 3.047; 4.86 −11.383; 6.36 −4.547; 7.86 2.814; 9.36 −13.411; 10.86 7.278; 12.36 8.130; 13.86 8.147; 15.36 8.145
```

So Al has 8.146 − (4.004) = 4.14 eV.

```
Ag, 9 layers, 20×20×1 mesh

 E-fermi :   3.0705     XC(G=0):  -8.9833     alpha+bet : -6.3007

−15.12 7.538; −13.62 7.537; −12.12 7.489; −10.62 5.384; −9.12 −10.134; −7.62 −4.396; −6.12 2.654; −4.62 −13.264; −3.12 0.235; −1.62 −0.237; −0.12 −13.071; 1.38 2.918; 2.88 −5.026; 4.38 −9.917; 5.88 3.656; 7.38 −9.875; 8.88 −4.741; 10.38 3.585; 11.88 7.450; 13.38 7.536; 14.88 7.538
```

So Ag has 7.538 − (3.070) = 4.47 eV.

```
Cu, 10 layers, 22×22×1 mesh

 E-fermi :   1.7365     XC(G=0):  -9.4817     alpha+bet : -7.3724

−14.81 6.679; −13.31 6.674; −11.81 6.627; −10.31 4.255; −8.81 −5.879; −7.31 −8.695; −5.81 −1.137; −4.31 0.255; −2.81 −7.567; −1.31 −7.301; 0.19 0.661; 1.69 −1.623; 3.19 −9.003; 4.69 −5.147; 6.19 1.355; 7.69 −3.765; 9.19 −9.046; 10.69 5.743; 12.19 6.656; 13.69 6.675; 15.19 6.680
```

So Cu has 6.679 − (1.736) = 4.94 eV.

```
Pt, 9 layers, 20×20×1 mesh

 E-fermi :   4.3449     XC(G=0): -10.1580     alpha+bet : -9.2344

−14.69 10.172; −13.19 10.170; −11.69 10.127; −10.19 6.765; −8.69 −10.223; −7.19 −10.721; −5.69 3.965; −4.19 −12.144; −2.69 −10.215; −1.19 3.995; 0.31 −12.902; 1.81 −9.117; 3.31 3.831; 4.81 −13.684; 6.31 −8.427; 7.81 4.113; 9.31 −14.334; 10.81 9.616; 12.31 10.164; 13.81 10.171; 15.31 10.172
```

So Pt has 10.172 − (4.345) = 5.83 eV.

The barriers are those on (100) in the HSE06-shifted levels, whose ionisation energy is 8.01 eV and affinity 5.83 eV. Another face's differ as its edges do.

| Metal | Φ on (111) (eV) | Barrier for electrons (eV) | Barrier for holes (eV) |
| --- | --- | --- | --- |
| Al | 4.14 | −1.68 | 3.87 |
| Ag | 4.47 | −1.36 | 3.54 |
| Cu | 4.94 | −0.88 | 3.06 |
| Pt | 5.83 | 0.00 | 2.18 |



### Result

On (100), the lowest of the faces that give band edges in DFT, the ionisation energy is 8.01 ± 0.01 eV and the electron affinity 5.83 ± 0.01 eV in the HSE06-shifted levels, with a gap of 2.18 eV. The error in eV is 0.002 for the inner cores' scatter, 0.006 for the last step of the relaxation, 0.000 for the mesh and 0.006 for the hybrid's shift, which combine as √(0.002² + 0.006² + 0.000² + 0.006²) = 0.009, and leaves out the functional's own. In r²SCAN+rVV10 they are 7.52 and 6.03 eV, which shows how much the functional matters. In the HSE06-shifted levels they are 7.93 and 5.75 eV on (1 0 −1) and 8.19 and 6.01 eV on (010).

By the Schottky–Mott rule, which ignores the interface's own states, the barrier for electrons from Al is none, and that for holes from Pt is 2.18 eV. Water's redox levels weren't simulated, so nothing is claimed about splitting it.

### Limits

The faces are clean and in vacuum. Water, adsorbates or another termination add dipoles, which would move these levels. Spin–orbit coupling is left out, and would move an edge that lies on a heavy element.
